# Simulated properties of Sn5PbCO4, polymorph F2

The nominal charges in Sn5PbCO4 are Sn +2, Pb +2, C -4 and O -2. A structure search gave the polymorphs and their orderings their names. “The learned potential” is the interatomic potential of that search. These logs supplement a report on the compound, whose other calculations supply the inputs that aren't derived here.

F2-15, an ordering of polymorph F2, as relaxed in r²SCAN+rVV10 with no U, in fractional coordinates:
P1; a 7.723, b 8.540, c 14.485, α 82.0, β 81.0, γ 89.9
Sn 0.532 0.306 0.638
Sn 0.185 0.827 0.139
Sn 0.671 0.875 0.154
Sn 0.037 0.485 0.852
Sn 0.508 0.391 0.873
Sn 0.299 0.077 0.564
Sn 0.575 0.838 0.453
Sn 0.798 0.069 0.560
Sn 0.520 0.818 0.666
Sn 0.355 0.603 0.371
Sn 0.969 0.414 0.158
Sn 0.433 0.516 0.129
Sn 0.248 0.084 0.870
Sn 0.750 0.018 0.855
Sn 0.085 0.833 0.454
Sn 0.014 0.303 0.644
Sn 0.084 0.328 0.432
Sn 0.589 0.321 0.427
Sn 0.293 0.582 0.585
Sn 0.793 0.588 0.578
Pb 0.870 0.081 0.335
Pb 0.855 0.616 0.355
Pb 0.359 0.093 0.335
Pb 0.016 0.819 0.677
C 0.272 0.684 0.946
C 0.298 0.218 0.054
C 0.813 0.151 0.010
C 0.860 0.646 0.011
O 0.231 0.102 0.023
O 0.374 0.579 0.981
O 0.453 0.274 0.021
O 0.854 0.224 0.924
O 0.212 0.278 0.124
O 0.214 0.801 0.989
O 0.244 0.336 0.869
O 0.454 0.777 0.121
O 0.961 0.519 0.007
O 0.736 0.010 0.013
O 0.802 0.710 0.941
O 0.230 0.673 0.865
O 0.831 0.688 0.095
O 0.840 0.197 0.083
O 0.517 0.131 0.859
O 0.171 0.577 0.163
Sn has 0 to 4 O at 2.03–2.51 Å (uncounted ones from 2.55); C–O contacts of 1.23–1.34 Å.
By those neighbours, the Sn polyhedra share corners and edges with one another and form isolated groups and chains; no two Pb share an anion. All the bonds between cations and anions together form isolated groups and chains.

F2-1, one ordering of polymorph F2, as relaxed in r²SCAN+rVV10 with no U, in fractional coordinates:
P1; a 7.720, b 8.566, c 14.467, α 81.6, β 80.0, γ 89.9
Sn 0.503 0.292 0.637
Sn 0.193 0.827 0.141
Sn 0.679 0.874 0.156
Sn 0.048 0.489 0.852
Sn 0.519 0.396 0.872
Sn 0.833 0.606 0.366
Sn 0.277 0.070 0.558
Sn 0.563 0.833 0.453
Sn 0.782 0.068 0.557
Sn 0.345 0.600 0.370
Sn 0.974 0.420 0.162
Sn 0.443 0.518 0.127
Sn 0.260 0.090 0.871
Sn 0.766 0.029 0.854
Sn 0.066 0.823 0.449
Sn 0.997 0.298 0.644
Sn 0.067 0.325 0.429
Sn 0.576 0.318 0.424
Sn 0.273 0.575 0.583
Sn 0.771 0.576 0.581
Pb 0.858 0.079 0.331
Pb 0.350 0.088 0.333
Pb 0.491 0.810 0.678
Pb 0.992 0.811 0.674
C 0.285 0.689 0.945
C 0.303 0.221 0.055
C 0.819 0.156 0.012
C 0.871 0.648 0.012
O 0.239 0.105 0.023
O 0.386 0.584 0.979
O 0.459 0.280 0.020
O 0.862 0.230 0.925
O 0.216 0.277 0.126
O 0.226 0.804 0.988
O 0.255 0.341 0.869
O 0.463 0.777 0.122
O 0.972 0.522 0.007
O 0.745 0.014 0.013
O 0.813 0.712 0.942
O 0.244 0.679 0.864
O 0.843 0.690 0.096
O 0.842 0.202 0.085
O 0.530 0.138 0.857
O 0.180 0.578 0.162
Sn has 0 to 4 O at 2.04–2.51 Å (uncounted ones from 2.60); Pb has 0 or 1 O at 3.08 Å; C–O contacts of 1.23–1.34 Å.
By those neighbours, the Sn polyhedra share corners and edges with one another and form isolated groups and chains; no two Pb share an anion. All the bonds between cations and anions together form isolated groups and chains.

A calculation below may use another cell or other axes, or relax the structure again.

## Charges and bonding of Sn5PbCO4 in polymorph F2

Values are weighted means over 2 orderings of this polymorph, ordering F2-15 (P1) (59%) and ordering F2-1 (P1) (38%), which together stand for 96% of its weight at 300 K. Each one's share includes the orderings that it stands for, which have no DFT of their own.

Bader's analysis divides space at the surfaces across which the electron density has no gradient, so that each nucleus has a basin. The basins were found in the density of all electrons, rebuilt from the projector-augmented waves, with the weights of Yu and Trinkle in critic2. The smooth valence density was then added up in them, since a grid can't resolve the cusps at the nuclei.

### Ordering F2-15 (P1)

The cell has 44 atoms, and these vectors in Å, which fix the axes x, y and z and all fractional coordinates: a₁ = (7.7227, 0.0016, -0.0039); a₂ = (0.0161, 8.5396, 0.0007); a₃ = (2.2782, 2.0090, 14.1633). The density is that of r²SCAN+rVV10 in VASP at 600 eV, on a 5×4×3 mesh of k-points, and is tabulated on a grid of 120×128×216 points.

```
       N       E                     dE             d eps       ncg     rms          rms(c)
DAV:   1    -0.878729849673E+03   -0.87873E+03   -0.17858E+01 31288   0.811E+01    0.629E+00
DAV:   2    -0.875511416394E+03    0.32184E+01   -0.20341E+01 32688   0.442E+01    0.272E+00
DAV:   3    -0.875572776691E+03   -0.61360E-01   -0.31515E+00 32816   0.222E+01    0.189E+00
DAV:   4    -0.875590157851E+03   -0.17381E-01   -0.10438E+00 32632   0.158E+01    0.104E+00
DAV:   5    -0.875612244653E+03   -0.22087E-01   -0.27997E-01 31720   0.668E+00    0.630E-01
DAV:   6    -0.875616475134E+03   -0.42305E-02   -0.72927E-02 31224   0.443E+00    0.314E-01
DAV:   7    -0.875616547492E+03   -0.72358E-04   -0.23953E-02 30824   0.233E+00    0.154E-01
DAV:   8    -0.875617022955E+03   -0.47546E-03   -0.10430E-02 31568   0.138E+00    0.144E-01
DAV:   9    -0.875617036240E+03   -0.13285E-04   -0.27158E-03 30416   0.586E-01    0.111E-01
DAV:  10    -0.875616514526E+03    0.52171E-03   -0.47735E-04 25960   0.309E-01    0.448E-02
DAV:  11    -0.875616370258E+03    0.14427E-03   -0.62756E-04 24608   0.241E-01    0.304E-02
DAV:  12    -0.875616346947E+03    0.23311E-04   -0.18868E-04 24552   0.125E-01    0.264E-02
DAV:  13    -0.875616333999E+03    0.12948E-04   -0.89447E-06 12368   0.568E-02
   1 F= -.87561633E+03 E0= -.87559452E+03  d E =-.436210E-01
```

This is critic2's table, with the atoms in order of atomic number. Volumes are in bohr³, each of 0.14818 Å³. The last column has the valence electrons in each basin, and the columns cp, ncp and mult, which label the sites, aren't used. Nor are Pop and Lap, the sums of the whole density and its Laplacian, which the cusps spoil.

```
* Integrated atomic properties
# Integrable properties 1 to 4
# Id   cp   ncp   Name  Z   mult     Volume            Pop             Lap          electrons
  1    1    1      C    6   --   2.21398768E+01  3.65777183E+00 -4.90565950E-02  1.66872634E+00
  2    2    2      C    6   --   2.20862339E+01  3.66634777E+00  2.99205533E-02  1.66734878E+00
  3    3    3      C    6   --   2.17707738E+01  3.67567076E+00 -3.89891257E-02  1.68401920E+00
  4    4    4      C    6   --   2.20175106E+01  3.69386568E+00 -2.59704472E-02  1.70000402E+00
  5    5    5      O    8   --   9.66033777E+01  9.35543936E+00 -2.19124421E+00  7.28601720E+00
  6    6    6      O    8   --   9.47632979E+01  9.34848204E+00  1.27429168E+00  7.28175426E+00
  7    7    7      O    8   --   9.72640602E+01  9.25221435E+00 -7.50500312E-02  7.27592776E+00
  8    8    8      O    8   --   9.72740407E+01  9.24367945E+00 -2.80048952E-01  7.28844970E+00
  9    9    9      O    8   --   1.01930429E+02  9.26670702E+00 -4.17747691E-01  7.30137895E+00
  10   10   10     O    8   --   9.78494313E+01  9.23358344E+00 -1.48186620E+00  7.28241381E+00
  11   11   11     O    8   --   9.81466752E+01  9.32421023E+00  3.29941871E-01  7.32340904E+00
  12   12   12     O    8   --   1.08145061E+02  9.29346147E+00 -1.69687126E+00  7.32420598E+00
  13   13   13     O    8   --   8.85557174E+01  9.20334665E+00  4.01130220E-01  7.24581663E+00
  14   14   14     O    8   --   9.54350121E+01  9.24387751E+00 -3.51348607E-01  7.25062262E+00
  15   15   15     O    8   --   1.22370670E+02  9.29955024E+00  8.99278233E-02  7.27830497E+00
  16   16   16     O    8   --   1.04087531E+02  9.29893322E+00 -3.75846549E-01  7.30196586E+00
  17   17   17     O    8   --   9.43580381E+01  9.29947048E+00  7.01662845E-01  7.30975204E+00
  18   18   18     O    8   --   1.15932997E+02  9.33120914E+00  2.46019431E-02  7.29418147E+00
  19   19   19     O    8   --   1.04906880E+02  9.31340785E+00 -8.63202158E-01  7.32567502E+00
  20   20   20     O    8   --   9.36307819E+01  9.32478539E+00  1.41756833E+00  7.32554048E+00
  21   21   21     Sn   50  --   2.02371529E+02  5.21051547E+01 -2.18798037E+00  1.39673099E+01
  22   22   22     Sn   50  --   1.69422424E+02  5.03357277E+01  1.21247463E+00  1.26007072E+01
  23   23   23     Sn   50  --   1.71289934E+02  4.70327583E+01 -1.23900903E-01  1.26418598E+01
  24   24   24     Sn   50  --   1.53756130E+02  4.74098674E+01 -2.86094347E-01  1.25749331E+01
  25   25   25     Sn   50  --   1.72921988E+02  4.72071355E+01  2.91850886E+00  1.25885570E+01
  26   26   26     Sn   50  --   1.85984139E+02  4.97755444E+01  3.87222909E-01  1.40612011E+01
  27   27   27     Sn   50  --   1.81169387E+02  4.99778340E+01  1.88989559E+00  1.40995485E+01
  28   28   28     Sn   50  --   1.82233222E+02  5.05344434E+01 -1.11051858E+00  1.41010341E+01
  29   29   29     Sn   50  --   2.31277650E+02  4.82947137E+01 -1.77151863E-02  1.39210519E+01
  30   30   30     Sn   50  --   2.10649620E+02  4.84902450E+01  2.70360989E-01  1.40130962E+01
  31   31   31     Sn   50  --   1.51203273E+02  4.83924593E+01  8.60253145E-01  1.25402336E+01
  32   32   32     Sn   50  --   1.74533680E+02  5.16067559E+01  5.58694614E-01  1.26030253E+01
  33   33   33     Sn   50  --   1.70851396E+02  4.89144871E+01  1.05378920E+00  1.25982284E+01
  34   34   34     Sn   50  --   1.75861023E+02  4.72563811E+01  7.74585425E-01  1.26412337E+01
  35   35   35     Sn   50  --   1.84627629E+02  4.84256200E+01 -2.91238403E+00  1.41058557E+01
  36   36   36     Sn   50  --   2.14191183E+02  4.87896935E+01 -9.56665355E-01  1.40138104E+01
  37   37   37     Sn   50  --   1.97156125E+02  4.92741989E+01 -1.41639657E-01  1.40730408E+01
  38   38   38     Sn   50  --   2.00984412E+02  4.89200361E+01  2.44513214E+00  1.40783120E+01
  39   39   39     Sn   50  --   1.94168060E+02  4.82426451E+01  1.14091209E-01  1.40643704E+01
  40   40   40     Sn   50  --   1.96902511E+02  5.18799484E+01 -8.49660590E-01  1.40673321E+01
  41   41   41     Pb   82  --   2.17803441E+02  7.47134961E+01 -1.04627260E+00  1.57760395E+01
  42   42   42     Pb   82  --   2.11260237E+02  7.74011659E+01 -4.52243010E-01  1.58673018E+01
  43   43   43     Pb   82  --   2.39837362E+02  7.93506120E+01  1.41148368E+00  1.58427160E+01
  44   44   44     Pb   82  --   2.13951725E+02  8.58269428E+01 -2.33221199E-01  1.57436899E+01
------------------------------------------------------------------------------------------------
  Sum                            6.30367648E+03  1.46348388E+03 -3.03748693E-12  4.56000003E+02
```

critic2 took 11.0 s, reading the grids included, with 16 threads (Intel(R) Xeon(R) Processor).

The basins hold 456.000 of the cell's 456 valence electrons, and fill 934.11 of its 934.11 Å³. An atom's charge is the valence count that the calculation gives it, less the electrons N in its basin. Its radius is that of a sphere of the basin's volume.

| Site | Atoms | Fractional position | Valence | N | Charge (e) | Volume (Å³) | Radius (Å) |
| --- | --- | --- | --- | --- | --- | --- | --- |
| Sn1 | 1 | 0.532 0.306 0.638 | 14 | 13.967 | +0.033 | 29.99 | 1.93 |
| Sn2 | 1 | 0.185 0.827 0.139 | 14 | 12.601 | +1.399 | 25.11 | 1.82 |
| Sn3 | 1 | 0.671 0.875 0.154 | 14 | 12.642 | +1.358 | 25.38 | 1.82 |
| Sn4 | 1 | 0.037 0.485 0.852 | 14 | 12.575 | +1.425 | 22.78 | 1.76 |
| Sn5 | 1 | 0.508 0.391 0.873 | 14 | 12.589 | +1.411 | 25.62 | 1.83 |
| Sn6 | 1 | 0.299 0.077 0.564 | 14 | 14.061 | -0.061 | 27.56 | 1.87 |
| Sn7 | 1 | 0.575 0.838 0.453 | 14 | 14.100 | -0.100 | 26.85 | 1.86 |
| Sn8 | 1 | 0.798 0.069 0.560 | 14 | 14.101 | -0.101 | 27.00 | 1.86 |
| Sn9 | 1 | 0.520 0.818 0.666 | 14 | 13.921 | +0.079 | 34.27 | 2.02 |
| Sn10 | 1 | 0.355 0.603 0.371 | 14 | 14.013 | -0.013 | 31.22 | 1.95 |
| Sn11 | 1 | 0.969 0.414 0.158 | 14 | 12.540 | +1.460 | 22.41 | 1.75 |
| Sn12 | 1 | 0.433 0.516 0.129 | 14 | 12.603 | +1.397 | 25.86 | 1.83 |
| Sn13 | 1 | 0.248 0.084 0.870 | 14 | 12.598 | +1.402 | 25.32 | 1.82 |
| Sn14 | 1 | 0.750 0.018 0.855 | 14 | 12.641 | +1.359 | 26.06 | 1.84 |
| Sn15 | 1 | 0.085 0.833 0.454 | 14 | 14.106 | -0.106 | 27.36 | 1.87 |
| Sn16 | 1 | 0.014 0.303 0.644 | 14 | 14.014 | -0.014 | 31.74 | 1.96 |
| Sn17 | 1 | 0.084 0.328 0.432 | 14 | 14.073 | -0.073 | 29.22 | 1.91 |
| Sn18 | 1 | 0.589 0.321 0.427 | 14 | 14.078 | -0.078 | 29.78 | 1.92 |
| Sn19 | 1 | 0.293 0.582 0.585 | 14 | 14.064 | -0.064 | 28.77 | 1.90 |
| Sn20 | 1 | 0.793 0.588 0.578 | 14 | 14.067 | -0.067 | 29.18 | 1.91 |
| Pb1 | 1 | 0.870 0.081 0.335 | 16 | 15.776 | +0.224 | 32.28 | 1.98 |
| Pb2 | 1 | 0.855 0.616 0.355 | 16 | 15.867 | +0.133 | 31.31 | 1.96 |
| Pb3 | 1 | 0.359 0.093 0.335 | 16 | 15.843 | +0.157 | 35.54 | 2.04 |
| Pb4 | 1 | 0.016 0.819 0.677 | 16 | 15.744 | +0.256 | 31.70 | 1.96 |
| C1 | 1 | 0.272 0.684 0.946 | 4 | 1.669 | +2.331 | 3.28 | 0.92 |
| C2 | 1 | 0.298 0.218 0.054 | 4 | 1.667 | +2.333 | 3.27 | 0.92 |
| C3 | 1 | 0.813 0.151 0.010 | 4 | 1.684 | +2.316 | 3.23 | 0.92 |
| C4 | 1 | 0.860 0.646 0.011 | 4 | 1.700 | +2.300 | 3.26 | 0.92 |
| O1 | 1 | 0.231 0.102 0.023 | 6 | 7.286 | -1.286 | 14.32 | 1.51 |
| O2 | 1 | 0.374 0.579 0.981 | 6 | 7.282 | -1.282 | 14.04 | 1.50 |
| O3 | 1 | 0.453 0.274 0.021 | 6 | 7.276 | -1.276 | 14.41 | 1.51 |
| O4 | 1 | 0.854 0.224 0.924 | 6 | 7.288 | -1.288 | 14.41 | 1.51 |
| O5 | 1 | 0.212 0.278 0.124 | 6 | 7.301 | -1.301 | 15.10 | 1.53 |
| O6 | 1 | 0.214 0.801 0.989 | 6 | 7.282 | -1.282 | 14.50 | 1.51 |
| O7 | 1 | 0.244 0.336 0.869 | 6 | 7.323 | -1.323 | 14.54 | 1.51 |
| O8 | 1 | 0.454 0.777 0.121 | 6 | 7.324 | -1.324 | 16.03 | 1.56 |
| O9 | 1 | 0.961 0.519 0.007 | 6 | 7.246 | -1.246 | 13.12 | 1.46 |
| O10 | 1 | 0.736 0.010 0.013 | 6 | 7.251 | -1.251 | 14.14 | 1.50 |
| O11 | 1 | 0.802 0.710 0.941 | 6 | 7.278 | -1.278 | 18.13 | 1.63 |
| O12 | 1 | 0.230 0.673 0.865 | 6 | 7.302 | -1.302 | 15.42 | 1.54 |
| O13 | 1 | 0.831 0.688 0.095 | 6 | 7.310 | -1.310 | 13.98 | 1.49 |
| O14 | 1 | 0.840 0.197 0.083 | 6 | 7.294 | -1.294 | 17.18 | 1.60 |
| O15 | 1 | 0.517 0.131 0.859 | 6 | 7.326 | -1.326 | 15.55 | 1.55 |
| O16 | 1 | 0.171 0.577 0.163 | 6 | 7.325 | -1.325 | 13.87 | 1.49 |

For an error bar the charges were found again in r²SCAN with lighter settings: 500 eV, a 3×3×2 mesh, a grid of 96×108×180 points and no rVV10.

```
* Integrated atomic properties
# Integrable properties 1 to 4
# Id   cp   ncp   Name  Z   mult     Volume            Pop             Lap          electrons
  1    1    1      C    6   --   2.23158987E+01  3.70939173E+00  2.16918322E-01  1.67785658E+00
  2    2    2      C    6   --   2.22271806E+01  3.64797758E+00  3.40543213E-02  1.67713805E+00
  3    3    3      C    6   --   2.17840325E+01  3.71594861E+00  2.06882582E-01  1.69456167E+00
  4    4    4      C    6   --   2.20609778E+01  3.70070852E+00 -1.19691719E-02  1.70588820E+00
  5    5    5      O    8   --   9.71243640E+01  9.43371102E+00  9.19435687E-01  7.28538486E+00
  6    6    6      O    8   --   9.45254723E+01  9.21240209E+00 -3.23468499E-01  7.27888514E+00
  7    7    7      O    8   --   9.71065238E+01  9.19007086E+00  6.79690110E-01  7.27158757E+00
  8    8    8      O    8   --   9.72257155E+01  9.29190497E+00 -4.09566327E-01  7.28534866E+00
  9    9    9      O    8   --   1.02013678E+02  9.25572732E+00  3.08128648E-02  7.29862013E+00
  10   10   10     O    8   --   9.79575309E+01  9.21513853E+00  8.13152107E-01  7.27997517E+00
  11   11   11     O    8   --   9.80851140E+01  9.24333103E+00  1.33072629E+00  7.32354607E+00
  12   12   12     O    8   --   1.07898686E+02  9.29377755E+00 -4.48654307E-01  7.32278708E+00
  13   13   13     O    8   --   8.87289140E+01  9.28694396E+00 -2.51658385E-01  7.24750854E+00
  14   14   14     O    8   --   9.56444281E+01  9.24457944E+00  2.13304432E+01  7.25037538E+00
  15   15   15     O    8   --   1.22324861E+02  9.25007716E+00  7.76200115E-01  7.27342391E+00
  16   16   16     O    8   --   1.04225779E+02  9.27496093E+00 -6.61774565E-01  7.29950068E+00
  17   17   17     O    8   --   9.43132617E+01  9.30990010E+00  5.87982359E-01  7.30833710E+00
  18   18   18     O    8   --   1.15735570E+02  9.26755653E+00  7.51487145E-02  7.28738362E+00
  19   19   19     O    8   --   1.04412968E+02  9.26585293E+00  1.82308364E+00  7.32441039E+00
  20   20   20     O    8   --   9.35487822E+01  9.26191657E+00 -4.19052789E-01  7.32627719E+00
  21   21   21     Sn   50  --   2.02488302E+02  6.83777148E+01  8.63757359E+00  1.39673476E+01
  22   22   22     Sn   50  --   1.69461786E+02  4.74801330E+01  8.25765568E-01  1.26002796E+01
  23   23   23     Sn   50  --   1.71356678E+02  4.58594290E+01  2.17385395E+00  1.26401583E+01
  24   24   24     Sn   50  --   1.53919296E+02  4.57493819E+01  3.17575170E-01  1.25765887E+01
  25   25   25     Sn   50  --   1.73072751E+02  4.90360915E+01 -1.00418823E+01  1.25886769E+01
  26   26   26     Sn   50  --   1.85952513E+02  4.76086605E+01 -1.34833712E-01  1.40642100E+01
  27   27   27     Sn   50  --   1.81120017E+02  4.73986465E+01  2.02875345E+00  1.41027484E+01
  28   28   28     Sn   50  --   1.82274056E+02  4.73779527E+01  3.48573375E+00  1.41044331E+01
  29   29   29     Sn   50  --   2.30878527E+02  5.01017731E+01 -1.19287868E+00  1.39123057E+01
  30   30   30     Sn   50  --   2.10895905E+02  5.74793943E+01 -4.33175693E+00  1.40148015E+01
  31   31   31     Sn   50  --   1.51326770E+02  4.68285346E+01  2.18076629E-01  1.25419040E+01
  32   32   32     Sn   50  --   1.74561101E+02  4.67743020E+01 -2.79815180E-01  1.26030277E+01
  33   33   33     Sn   50  --   1.70856712E+02  4.75780396E+01  1.09409291E+01  1.25984147E+01
  34   34   34     Sn   50  --   1.75717895E+02  1.15556868E+02 -3.58660803E+01  1.26392660E+01
  35   35   35     Sn   50  --   1.84618513E+02  5.12483286E+01 -8.72765888E-01  1.41112553E+01
  36   36   36     Sn   50  --   2.14305705E+02  4.84812686E+01 -5.07514495E+00  1.40113169E+01
  37   37   37     Sn   50  --   1.97375786E+02  4.90554161E+01  3.31929198E-01  1.40812931E+01
  38   38   38     Sn   50  --   2.00920854E+02  4.77204942E+01  2.79902421E+00  1.40802104E+01
  39   39   39     Sn   50  --   1.94158308E+02  4.93753109E+01  2.16245497E+00  1.40661087E+01
  40   40   40     Sn   50  --   1.97054161E+02  4.89065410E+01  1.11296896E-01  1.40719167E+01
  41   41   41     Pb   82  --   2.17475487E+02  7.50009739E+01 -4.13550814E+00  1.57659278E+01
  42   42   42     Pb   82  --   2.11218995E+02  7.79784668E+01  1.03715502E+00  1.58624700E+01
  43   43   43     Pb   82  --   2.39640236E+02  7.49134096E+01  1.34465884E-01  1.58386159E+01
  44   44   44     Pb   82  --   2.13766386E+02  7.47739673E+01  4.27692480E-01  1.57379180E+01
------------------------------------------------------------------------------------------------
  Sum                            6.30367648E+03  1.52373298E+03 -3.28669869E-11  4.55999991E+02
```

critic2 took 4.5 s, reading the grids included, with 16 threads (AMD EPYC).

The error bar is the size of the change in each element's mean. It covers the settings, but neither the functional nor the choice of how to divide space.

| Element | First run (e) | Lighter settings (e) | ± |
| --- | --- | --- | --- |
| Sn | +0.532 | +0.531 | 0.001 |
| Pb | +0.193 | +0.199 | 0.006 |
| C | +2.320 | +2.311 | 0.009 |
| O | -1.293 | -1.291 | 0.002 |

Hirshfeld's rule divides space otherwise. It shares the density at each point among the atoms in proportion to their free, neutral densities, and usually gives smaller charges. Here it was applied to the smooth valence density of the first run.

```
* Integrated atomic properties
# Integrable properties 1 to 4
# Id   cp   ncp   Name  Z   mult     Volume            Pop             Lap          electrons
  1    1    1      C    6   --   6.77311321E+01  5.75197239E+00  3.56611158E+00  3.77610160E+00
  2    2    2      C    6   --   6.75716477E+01  5.75734865E+00  3.54633439E+00  3.77145757E+00
  3    3    3      C    6   --   6.86213280E+01  5.76186014E+00  3.50509620E+00  3.78311060E+00
  4    4    4      C    6   --   6.66629968E+01  5.76688555E+00  3.46645852E+00  3.78593661E+00
  5    5    5      O    8   --   6.19536645E+01  8.30249299E+00 -2.35238326E+00  6.22684500E+00
  6    6    6      O    8   --   5.99886913E+01  8.29024806E+00 -2.41874819E+00  6.21746222E+00
  7    7    7      O    8   --   6.32408559E+01  8.21771844E+00 -2.29678899E+00  6.23524629E+00
  8    8    8      O    8   --   6.18114204E+01  8.19315499E+00 -2.38801034E+00  6.23253542E+00
  9    9    9      O    8   --   6.35184011E+01  8.20655398E+00 -2.37935361E+00  6.23516432E+00
  10   10   10     O    8   --   6.18632435E+01  8.18400653E+00 -2.33613119E+00  6.22662490E+00
  11   11   11     O    8   --   5.74428181E+01  8.36777380E+00 -2.49335145E+00  6.36028566E+00
  12   12   12     O    8   --   6.15357928E+01  8.34382152E+00 -2.43783105E+00  6.36799800E+00
  13   13   13     O    8   --   5.70926664E+01  8.17218579E+00 -2.44732327E+00  6.20877966E+00
  14   14   14     O    8   --   6.01009262E+01  8.20673719E+00 -2.45094657E+00  6.20708579E+00
  15   15   15     O    8   --   7.79443395E+01  8.28150495E+00 -2.02964020E+00  6.25440866E+00
  16   16   16     O    8   --   6.69150499E+01  8.25973669E+00 -2.27083134E+00  6.25678185E+00
  17   17   17     O    8   --   5.93644619E+01  8.22741889E+00 -2.46427761E+00  6.23175068E+00
  18   18   18     O    8   --   7.36875927E+01  8.28845666E+00 -2.11150209E+00  6.24527158E+00
  19   19   19     O    8   --   5.97552824E+01  8.36347850E+00 -2.45847739E+00  6.36928500E+00
  20   20   20     O    8   --   5.67356838E+01  8.37213662E+00 -2.49108487E+00  6.36622087E+00
  21   21   21     Sn   50  --   2.03534333E+02  5.21380790E+01  1.02884107E-01  1.40002197E+01
  22   22   22     Sn   50  --   2.17325603E+02  5.13483136E+01  2.92550414E+00  1.36194702E+01
  23   23   23     Sn   50  --   2.27154340E+02  4.79802714E+01  2.68544176E+00  1.35955194E+01
  24   24   24     Sn   50  --   2.10374781E+02  4.84144437E+01  2.94147719E+00  1.35849947E+01
  25   25   25     Sn   50  --   2.19132847E+02  4.82198775E+01  2.94206845E+00  1.36069480E+01
  26   26   26     Sn   50  --   1.84039862E+02  4.97293436E+01  3.42171789E-02  1.40141775E+01
  27   27   27     Sn   50  --   1.78991573E+02  4.99131812E+01  5.70690152E-02  1.40334851E+01
  28   28   28     Sn   50  --   1.79424756E+02  5.04632065E+01  2.21450437E-02  1.40288647E+01
  29   29   29     Sn   50  --   2.30463011E+02  4.83507169E+01  1.40337501E-01  1.39769989E+01
  30   30   30     Sn   50  --   2.07782582E+02  4.84887290E+01  7.01383035E-02  1.40114770E+01
  31   31   31     Sn   50  --   2.08038166E+02  4.94275794E+01  3.11826725E+00  1.35809379E+01
  32   32   32     Sn   50  --   2.19243059E+02  5.26161676E+01  2.96864863E+00  1.36180579E+01
  33   33   33     Sn   50  --   2.21810975E+02  4.99134434E+01  2.86385157E+00  1.36031735E+01
  34   34   34     Sn   50  --   2.35108157E+02  4.81721670E+01  2.56261819E+00  1.35624681E+01
  35   35   35     Sn   50  --   1.81383596E+02  4.83580442E+01  8.24059984E-02  1.40364285E+01
  36   36   36     Sn   50  --   2.10589488E+02  4.87898789E+01  2.92094784E-02  1.40139622E+01
  37   37   37     Sn   50  --   1.92099084E+02  4.92213818E+01  6.98068722E-02  1.40190201E+01
  38   38   38     Sn   50  --   1.97040846E+02  4.88706113E+01  6.35550947E-02  1.40276225E+01
  39   39   39     Sn   50  --   1.90179749E+02  4.81918798E+01  1.92808901E-02  1.40131507E+01
  40   40   40     Sn   50  --   1.93795015E+02  5.18315542E+01  3.27670348E-02  1.40180659E+01
  41   41   41     Pb   82  --   2.31127288E+02  7.48475863E+01  2.80827667E-02  1.59124014E+01
  42   42   42     Pb   82  --   2.17482061E+02  7.74741796E+01 -4.65588509E-02  1.59428880E+01
  43   43   43     Pb   82  --   2.45028174E+02  7.94295050E+01 -1.17386886E-02  1.59238037E+01
  44   44   44     Pb   82  --   2.28989138E+02  8.59782469E+01  4.12018078E-02  1.58975148E+01
------------------------------------------------------------------------------------------------
  Sum                            6.30367648E+03  1.46348388E+03 -1.56720865E-10  4.56000003E+02
```

critic2 took 22.6 s, reading the grids included, with 16 threads (Intel(R) Xeon(R) Processor).

| Element | Valence | Mean N | Hirshfeld charge (e) | Bader charge (e) |
| --- | --- | --- | --- | --- |
| Sn | 14 | 13.848 | +0.152 | +0.532 |
| Pb | 16 | 15.919 | +0.081 | +0.193 |
| C | 4 | 3.779 | +0.221 | +2.320 |
| O | 6 | 6.265 | -0.265 | -1.293 |

The nominal charges are oxidation states that were assumed with the composition, and not calculated, so they need not be this structure's. Against them the mean Bader charges are Sn +0.53 for +2 (27%), Pb +0.19 for +2 (10%), C +2.32 for -4 (the opposite sign) and O -1.29 for -2 (65%).

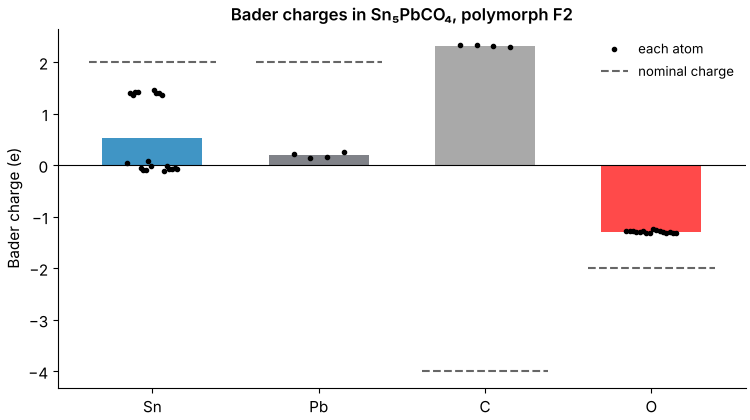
Ordering F2-15 (P1). The Bader charge of each atom (dots) and each element's mean (bars), with the assumed nominal charges (dashed).

Neighbours are pairs with no third atom in the sphere that they span, and within 1.2 times either atom's nearest distance, with each distance scaled by the two covalent radii. A contact with under a fifth of the density of the densest one between the same elements is left out, as is one whose line dips twice. Along each pair's straight line the density of all electrons was interpolated, and its least value found. That lies close to the bond critical point of an unbent bond. It is low where closed shells touch, and higher where electrons are shared. Its place divides the distance into two radii.

| Pair | Distance (Å) | In the cell | Least density (e/Å³) | First radius (Å) | Second radius (Å) |
| --- | --- | --- | --- | --- | --- |
| C3–O14 | 1.231 | 1 | 2.745 | 0.41 | 0.82 |
| C4–O11 | 1.232 | 1 | 2.749 | 0.41 | 0.83 |
| C1–O12 | 1.282 | 1 | 2.464 | 0.42 | 0.86 |
| C2–O1 | 1.284 | 1 | 2.437 | 0.42 | 0.86 |
| C2–O3 | 1.286 | 1 | 2.431 | 0.42 | 0.86 |
| C1–O6 | 1.287 | 1 | 2.411 | 0.42 | 0.86 |
| C2–O5 | 1.291 | 1 | 2.385 | 0.43 | 0.86 |
| C1–O2 | 1.293 | 1 | 2.371 | 0.43 | 0.87 |
| C3–O4 | 1.301 | 1 | 2.362 | 0.44 | 0.86 |
| C4–O13 | 1.307 | 1 | 2.306 | 0.44 | 0.86 |
| C4–O9 | 1.340 | 1 | 2.156 | 0.46 | 0.88 |
| C3–O10 | 1.341 | 1 | 2.152 | 0.46 | 0.89 |
| Sn3–O8 | 2.034 | 1 | 0.710 | 1.04 | 1.00 |
| Sn14–O15 | 2.039 | 1 | 0.698 | 1.04 | 1.00 |
| Sn4–O7 | 2.068 | 1 | 0.657 | 1.05 | 1.01 |
| Sn12–O16 | 2.087 | 1 | 0.640 | 1.06 | 1.02 |
| Sn13–O15 | 2.091 | 1 | 0.620 | 1.07 | 1.02 |
| Sn2–O8 | 2.098 | 1 | 0.612 | 1.07 | 1.03 |
| Sn5–O7 | 2.100 | 1 | 0.615 | 1.07 | 1.03 |
| Sn11–O16 | 2.103 | 1 | 0.610 | 1.07 | 1.03 |
| Sn2–O16 | 2.119 | 1 | 0.589 | 1.08 | 1.04 |
| Sn13–O7 | 2.145 | 1 | 0.556 | 1.09 | 1.05 |
| Sn3–O10 | 2.194 | 1 | 0.494 | 1.12 | 1.08 |
| Sn2–O6 | 2.200 | 1 | 0.473 | 1.12 | 1.08 |
| Sn3–O13 | 2.201 | 1 | 0.472 | 1.12 | 1.08 |
| Sn5–O3 | 2.215 | 1 | 0.457 | 1.13 | 1.09 |
| Sn13–O1 | 2.217 | 1 | 0.456 | 1.13 | 1.09 |
| Sn12–O8 | 2.221 | 1 | 0.471 | 1.13 | 1.09 |
| Sn11–O5 | 2.231 | 1 | 0.424 | 1.14 | 1.09 |
| Sn4–O12 | 2.245 | 1 | 0.428 | 1.14 | 1.10 |
| Sn12–O2 | 2.249 | 1 | 0.424 | 1.15 | 1.10 |
| Sn5–O15 | 2.256 | 1 | 0.438 | 1.15 | 1.11 |
| Sn11–O9 | 2.257 | 1 | 0.436 | 1.15 | 1.11 |
| Sn14–O10 | 2.257 | 1 | 0.432 | 1.15 | 1.11 |
| Sn4–O9 | 2.293 | 1 | 0.403 | 1.15 | 1.15 |
| Sn14–O4 | 2.339 | 1 | 0.372 | 1.17 | 1.17 |
| Sn5–O2 | 2.513 | 1 | 0.251 | 1.28 | 1.23 |
| Sn1–Sn18 | 3.003 | 1 | 0.260 | 1.47 | 1.53 |
| Sn16–Sn17 | 3.015 | 1 | 0.256 | 1.48 | 1.54 |
| Sn10–Sn19 | 3.036 | 1 | 0.248 | 1.49 | 1.55 |
| Sn7–Sn9 | 3.039 | 1 | 0.238 | 1.55 | 1.49 |
| Sn1–Sn6 | 3.070 | 1 | 0.226 | 1.53 | 1.53 |
| Sn1–Sn8 | 3.074 | 1 | 0.224 | 1.54 | 1.54 |
| Sn1–Sn19 | 3.078 | 1 | 0.226 | 1.54 | 1.54 |
| Sn10–Sn15 | 3.078 | 1 | 0.224 | 1.54 | 1.54 |
| Sn1–Sn20 | 3.081 | 1 | 0.225 | 1.54 | 1.54 |
| Sn10–Sn17 | 3.094 | 1 | 0.224 | 1.55 | 1.55 |
| Sn10–Sn7 | 3.095 | 1 | 0.217 | 1.52 | 1.58 |
| Sn16–Sn8 | 3.099 | 1 | 0.216 | 1.52 | 1.58 |
| Sn16–Sn20 | 3.099 | 1 | 0.222 | 1.52 | 1.58 |
| Sn10–Sn18 | 3.102 | 1 | 0.218 | 1.55 | 1.55 |
| Sn8–Sn9 | 3.107 | 1 | 0.216 | 1.58 | 1.52 |
| Sn16–Sn6 | 3.124 | 1 | 0.208 | 1.53 | 1.59 |
| Sn20–Sn9 | 3.127 | 1 | 0.212 | 1.59 | 1.53 |
| Sn19–Sn9 | 3.138 | 1 | 0.209 | 1.57 | 1.57 |
| Sn6–Sn9 | 3.141 | 1 | 0.207 | 1.60 | 1.54 |
| Sn16–Sn19 | 3.149 | 1 | 0.206 | 1.57 | 1.57 |
| Sn15–Sn20 | 3.224 | 1 | 0.183 | 1.61 | 1.61 |
| Sn15–Sn19 | 3.247 | 1 | 0.178 | 1.62 | 1.62 |
| Sn20–Sn7 | 3.250 | 1 | 0.176 | 1.62 | 1.62 |
| Sn18–Sn6 | 3.276 | 1 | 0.172 | 1.64 | 1.64 |
| Sn18–Sn8 | 3.277 | 1 | 0.171 | 1.64 | 1.64 |
| Sn19–Sn7 | 3.280 | 1 | 0.169 | 1.64 | 1.64 |
| Sn17–Sn8 | 3.283 | 1 | 0.168 | 1.64 | 1.64 |
| Sn17–Sn6 | 3.291 | 1 | 0.166 | 1.65 | 1.65 |
| Sn7–Sn8 | 3.316 | 1 | 0.162 | 1.66 | 1.66 |
| Sn6–Sn7 | 3.333 | 1 | 0.158 | 1.67 | 1.67 |
| Sn15–Sn8 | 3.338 | 1 | 0.158 | 1.67 | 1.67 |
| Sn15–Sn6 | 3.367 | 1 | 0.152 | 1.68 | 1.68 |
| Sn1–Sn5 | 3.548 | 1 | 0.096 | 1.84 | 1.70 |
| Sn16–Sn4 | 3.594 | 1 | 0.099 | 1.80 | 1.80 |
| Sn20–Pb2 | 3.162 | 1 | 0.212 | 1.58 | 1.58 |
| Sn7–Pb2 | 3.169 | 1 | 0.199 | 1.58 | 1.58 |
| Sn15–Pb4 | 3.171 | 1 | 0.199 | 1.59 | 1.59 |
| Sn15–Pb1 | 3.184 | 1 | 0.196 | 1.59 | 1.59 |
| Sn18–Pb3 | 3.187 | 1 | 0.200 | 1.59 | 1.59 |
| Sn8–Pb4 | 3.192 | 1 | 0.194 | 1.60 | 1.60 |
| Sn15–Pb3 | 3.193 | 1 | 0.194 | 1.60 | 1.60 |
| Sn7–Pb1 | 3.195 | 1 | 0.195 | 1.60 | 1.60 |
| Sn15–Pb2 | 3.195 | 1 | 0.191 | 1.60 | 1.60 |
| Sn6–Pb4 | 3.198 | 1 | 0.192 | 1.60 | 1.60 |
| Sn17–Pb2 | 3.199 | 1 | 0.195 | 1.60 | 1.60 |
| Sn7–Pb3 | 3.200 | 1 | 0.193 | 1.60 | 1.60 |
| Sn8–Pb1 | 3.203 | 1 | 0.192 | 1.60 | 1.60 |
| Sn18–Pb2 | 3.206 | 1 | 0.191 | 1.60 | 1.60 |
| Sn19–Pb4 | 3.206 | 1 | 0.193 | 1.60 | 1.60 |
| Sn17–Pb3 | 3.215 | 1 | 0.191 | 1.61 | 1.61 |
| Sn18–Pb1 | 3.240 | 1 | 0.182 | 1.62 | 1.62 |
| Sn20–Pb4 | 3.240 | 1 | 0.183 | 1.62 | 1.62 |
| Sn6–Pb3 | 3.248 | 1 | 0.181 | 1.62 | 1.62 |
| Sn17–Pb1 | 3.270 | 1 | 0.175 | 1.64 | 1.64 |
| Sn11–Pb2 | 3.529 | 1 | 0.099 | 1.73 | 1.80 |
| Sn11–Pb1 | 3.552 | 1 | 0.105 | 1.78 | 1.78 |
| Sn4–Pb4 | 3.559 | 1 | 0.099 | 1.78 | 1.78 |
| Sn14–Pb4 | 3.650 | 1 | 0.090 | 1.86 | 1.79 |
| Pb1–Pb3 | 3.783 | 1 | 0.082 | 1.89 | 1.89 |

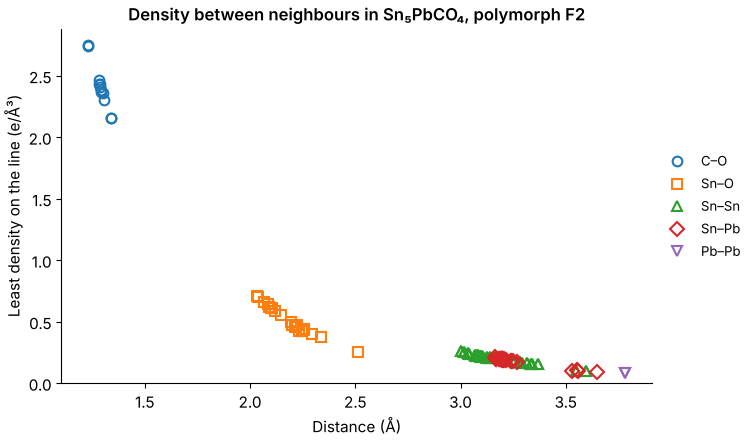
Ordering F2-15 (P1). The least electron density on the straight line between each pair of neighbours, against their distance.

This is the density in e/Å³ along the densest contact of each pair of elements, against the share of the way from the first atom to the second.

| Share | C–O, 1.23 Å | Sn–O, 2.03 Å | Sn–Sn, 3.00 Å | Sn–Pb, 3.16 Å | Pb–Pb, 3.78 Å |
| --- | --- | --- | --- | --- | --- |
| 0.15 | 16.2 | 33 | 17.1 | 14.8 | 9.11 |
| 0.20 | 5.94 | 21.7 | 6.06 | 4.76 | 2.71 |
| 0.25 | 3.37 | 11.9 | 2.03 | 1.57 | 0.942 |
| 0.30 | 2.8 | 5.64 | 0.827 | 0.669 | 0.409 |
| 0.35 | 2.76 | 2.65 | 0.452 | 0.386 | 0.211 |
| 0.40 | 2.86 | 1.37 | 0.319 | 0.275 | 0.128 |
| 0.45 | 3.04 | 0.864 | 0.27 | 0.226 | 0.0917 |
| 0.50 | 3.27 | 0.714 | 0.261 | 0.212 | 0.0815 |
| 0.55 | 3.6 | 0.756 | 0.28 | 0.229 | 0.092 |
| 0.60 | 4.01 | 0.95 | 0.338 | 0.296 | 0.128 |
| 0.65 | 4.56 | 1.33 | 0.476 | 0.47 | 0.211 |
| 0.70 | 5.21 | 1.97 | 0.848 | 0.918 | 0.408 |
| 0.75 | 6.01 | 2.96 | 2.04 | 2.19 | 0.941 |
| 0.80 | 7.58 | 4.4 | 6.04 | 6 | 2.71 |
| 0.85 | 15 | 6.22 | 17.1 | 16.3 | 9.11 |

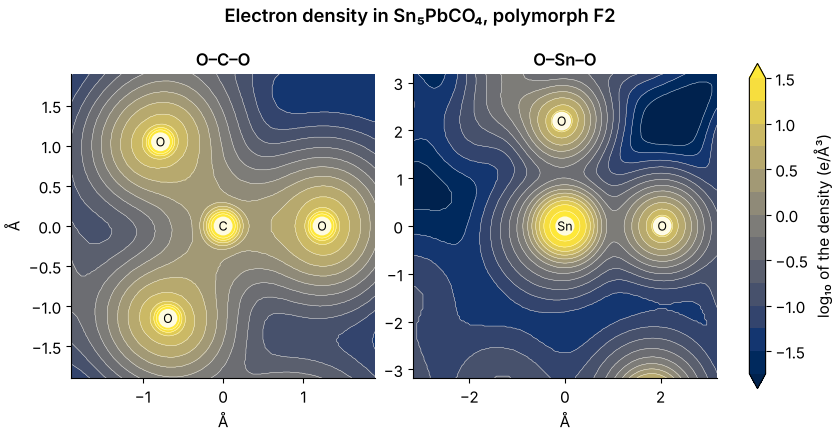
Ordering F2-15 (P1). The density of all electrons in planes through O–C–O and O–Sn–O, with contours a quarter of a decade apart. Atoms within 0.35 Å of a plane are labelled.

The electron localisation function, ELF, is near 1 where electrons pair, 0.5 in a uniform gas, and near 0 between closed shells. It was found from the smooth valence orbitals on a grid of 48×54×90 points, so it is only qualitative near a nucleus, and means nothing inside the cores. These are its values along the same lines.

| Share | C–O | Sn–O | Sn–Sn | Sn–Pb | Pb–Pb |
| --- | --- | --- | --- | --- | --- |
| 0.25 | 0.49 | 0.03 | 0.24 | 0.29 | 0.42 |
| 0.30 | 0.69 | 0.10 | 0.32 | 0.35 | 0.40 |
| 0.35 | 0.81 | 0.18 | 0.31 | 0.36 | 0.33 |
| 0.40 | 0.86 | 0.24 | 0.34 | 0.42 | 0.26 |
| 0.45 | 0.87 | 0.25 | 0.46 | 0.47 | 0.17 |
| 0.50 | 0.86 | 0.28 | 0.54 | 0.42 | 0.14 |
| 0.55 | 0.84 | 0.41 | 0.52 | 0.34 | 0.17 |
| 0.60 | 0.80 | 0.61 | 0.41 | 0.29 | 0.26 |
| 0.65 | 0.73 | 0.77 | 0.36 | 0.35 | 0.33 |
| 0.70 | 0.64 | 0.82 | 0.35 | 0.39 | 0.40 |
| 0.75 | 0.51 | 0.81 | 0.26 | 0.28 | 0.42 |

| Pair | Mean ELF where the density is least |
| --- | --- |
| C–O | 0.78 |
| Sn–O | 0.23 |
| Sn–Sn | 0.43 |
| Sn–Pb | 0.34 |
| Pb–Pb | 0.14 |

Its maxima above 0.6 that lie over 0.45 Å from every nucleus mark bonding pairs, lone pairs, or the closed outer shell of an anion or a cation. One this close to a heavy atom can lie inside its core. In a void with almost no density the function is unreliable. Those over 0.5 Å beyond the nearest atom's covalent radius aren't listed. This is the highest beside each site.

| Nearest site | ELF | Fractional position | Distance (Å) | Next nearest | Its distance (Å) |
| --- | --- | --- | --- | --- | --- |
| O1 | 0.90 | 0.167 0.074 0.044 | 0.58 | C2 | 1.63 |
| O6 | 0.90 | 0.167 0.833 0.967 | 0.57 | C1 | 1.55 |
| O12 | 0.90 | 0.188 0.722 0.856 | 0.55 | C1 | 1.55 |
| O11 | 0.90 | 0.812 0.667 0.911 | 0.60 | C4 | 1.54 |
| O14 | 0.90 | 0.812 0.148 0.122 | 0.66 | C3 | 1.62 |
| O3 | 0.90 | 0.479 0.315 0.044 | 0.58 | C2 | 1.61 |
| O13 | 0.90 | 0.875 0.648 0.122 | 0.62 | C4 | 1.63 |
| O5 | 0.90 | 0.250 0.333 0.133 | 0.60 | C2 | 1.61 |
| O2 | 0.89 | 0.396 0.537 0.956 | 0.56 | C1 | 1.58 |
| O4 | 0.89 | 0.896 0.278 0.922 | 0.56 | C3 | 1.60 |
| O10 | 0.88 | 0.708 0.000 0.978 | 0.59 | C3 | 1.68 |
| O9 | 0.88 | 0.938 0.481 0.978 | 0.61 | C4 | 1.63 |
| C1 | 0.88 | 0.250 0.741 0.967 | 0.61 | O6 | 0.68 |
| C2 | 0.88 | 0.250 0.241 0.089 | 0.63 | O5 | 0.67 |
| C3 | 0.87 | 0.771 0.093 0.011 | 0.59 | O10 | 0.75 |
| C4 | 0.87 | 0.917 0.593 0.011 | 0.63 | O9 | 0.72 |
| O8 | 0.87 | 0.479 0.796 0.078 | 0.62 | Sn3 | 2.15 |
| O16 | 0.86 | 0.167 0.574 0.200 | 0.53 | Sn2 | 2.21 |
| O15 | 0.86 | 0.500 0.130 0.822 | 0.57 | Sn13 | 1.98 |
| O7 | 0.86 | 0.229 0.333 0.911 | 0.60 | Sn4 | 2.17 |
| Sn12 | 0.86 | 0.562 0.407 0.178 | 1.55 | O3 | 2.92 |
| Sn5 | 0.85 | 0.646 0.519 0.822 | 1.55 | O11 | 2.92 |
| Sn2 | 0.82 | 0.062 0.944 0.178 | 1.48 | O1 | 2.61 |
| Sn13 | 0.82 | 0.146 0.981 0.822 | 1.49 | O12 | 2.72 |
| Sn11 | 0.78 | 0.792 0.370 0.211 | 1.48 | O14 | 2.51 |
| Sn4 | 0.77 | 0.896 0.537 0.800 | 1.45 | O11 | 2.69 |
| Sn3 | 0.72 | 0.729 0.926 0.233 | 1.41 | Pb1 | 2.48 |
| Sn9 | 0.70 | 0.521 0.833 0.767 | 1.48 | O12 | 2.72 |
| Sn14 | 0.69 | 0.917 0.963 0.822 | 1.40 | Pb4 | 2.60 |
| Sn16 | 0.68 | 0.979 0.241 0.744 | 1.45 | O4 | 2.62 |
| Sn10 | 0.62 | 0.375 0.722 0.289 | 1.44 | O8 | 2.39 |

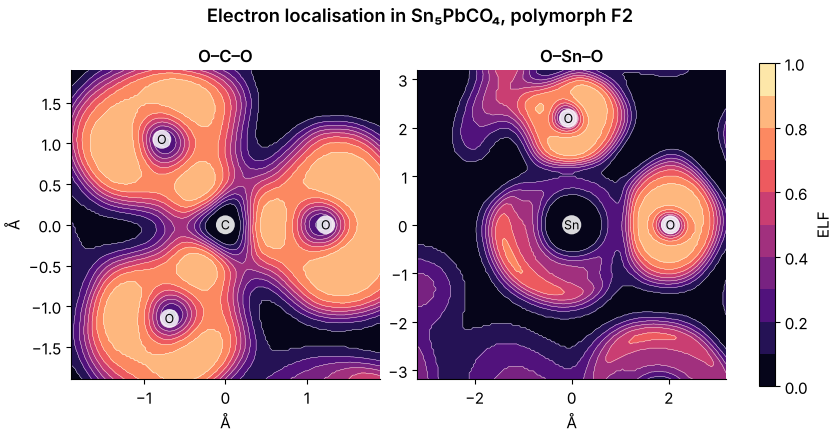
Ordering F2-15 (P1). The electron localisation function of the valence electrons in planes through O–C–O and O–Sn–O. Atoms within 0.35 Å of a plane are labelled, and values inside their cores mean nothing. Any specks or ragged edges where the density is low are numerical noise.

VASP averages an electron's electrostatic energy in the smooth density over a small sphere round each nucleus. Between atoms of one element, a lower energy tends to bind the core electrons more tightly. It isn't a core level, which also feels exchange and correlation, and the true shape of the atom's own shells inside its sphere. So calculated core levels can split by more or less. These are VASP's values in eV, with the atoms in order of atomic number.

```
 average (electrostatic) potential at core
       1-121.8367       2-121.9163       3-121.9193       4-121.9298       5-121.4579
       6-121.5848       7-121.3199       8-121.6922       9-121.5110      10-121.4585
      11-120.5208      12-120.4014      13-122.0228      14-122.0815      15-121.0682
      16-121.1429      17-121.7839      18-121.1545      19-120.4001      20-120.3298
      21 -81.9426      22 -82.1580      23 -82.5113      24 -82.4666      25 -82.2393
      26 -82.1670      27 -82.1207      28 -82.1173      29 -82.0360      30 -81.9519
      31 -82.4632      32 -82.1670      33 -82.2184      34 -82.6367      35 -82.1238
      36 -82.0108      37 -82.0854      38 -82.0487      39 -82.0715      40 -82.0728
      41 -57.4531      42 -57.3686      43 -57.4505      44 -57.4743
```

| Site | Energy at the core (eV) | Below the element's mean (eV) | Madelung potential of the Bader charges (V) | Of the nominal charges (V) |
| --- | --- | --- | --- | --- |
| Sn1 | -81.943 | -0.24 | +0.12 | +46.33 |
| Sn2 | -82.158 | -0.02 | -16.02 | -77.98 |
| Sn3 | -82.511 | +0.33 | -13.72 | -69.19 |
| Sn4 | -82.467 | +0.29 | -14.49 | -74.36 |
| Sn5 | -82.239 | +0.06 | -15.87 | -80.45 |
| Sn6 | -82.167 | -0.01 | +1.42 | +66.38 |
| Sn7 | -82.121 | -0.06 | +2.01 | +67.97 |
| Sn8 | -82.117 | -0.06 | +1.94 | +67.73 |
| Sn9 | -82.036 | -0.14 | +0.06 | +34.98 |
| Sn10 | -81.952 | -0.23 | +0.63 | +45.86 |
| Sn11 | -82.463 | +0.28 | -15.42 | -75.69 |
| Sn12 | -82.167 | -0.01 | -15.99 | -84.22 |
| Sn13 | -82.218 | +0.04 | -15.76 | -77.74 |
| Sn14 | -82.637 | +0.46 | -13.48 | -67.73 |
| Sn15 | -82.124 | -0.06 | +2.02 | +67.63 |
| Sn16 | -82.011 | -0.17 | +1.28 | +44.81 |
| Sn17 | -82.085 | -0.10 | +1.36 | +62.17 |
| Sn18 | -82.049 | -0.13 | +1.74 | +62.01 |
| Sn19 | -82.072 | -0.11 | +1.16 | +61.16 |
| Sn20 | -82.073 | -0.11 | +1.64 | +63.58 |
| Pb1 | -57.453 | +0.02 | +0.22 | +31.73 |
| Pb2 | -57.369 | -0.07 | +0.35 | +39.73 |
| Pb3 | -57.450 | +0.01 | +0.07 | +30.94 |
| Pb4 | -57.474 | +0.04 | -0.16 | +31.15 |
| C1 | -121.837 | -0.06 | -37.42 | -90.88 |
| C2 | -121.916 | +0.02 | -37.66 | -90.85 |
| C3 | -121.919 | +0.02 | -35.94 | -91.76 |
| C4 | -121.930 | +0.03 | -35.42 | -94.17 |
| O1 | -121.458 | +0.21 | +15.41 | -100.65 |
| O2 | -121.585 | +0.34 | +15.19 | -101.94 |
| O3 | -121.320 | +0.07 | +15.49 | -102.42 |
| O4 | -121.692 | +0.45 | +17.39 | -84.10 |
| O5 | -121.511 | +0.27 | +16.68 | -77.11 |
| O6 | -121.459 | +0.21 | +15.50 | -102.36 |
| O7 | -120.521 | -0.72 | +11.45 | -41.63 |
| O8 | -120.401 | -0.84 | +10.86 | -42.62 |
| O9 | -122.023 | +0.78 | +16.13 | -105.66 |
| O10 | -122.082 | +0.84 | +15.80 | -95.25 |
| O11 | -121.068 | -0.18 | +17.56 | -93.16 |
| O12 | -121.143 | -0.10 | +17.45 | -69.41 |
| O13 | -121.784 | +0.54 | +17.76 | -81.56 |
| O14 | -121.154 | -0.09 | +18.02 | -91.79 |
| O15 | -120.400 | -0.85 | +11.35 | -30.10 |
| O16 | -120.330 | -0.92 | +11.28 | -30.30 |

The Madelung potentials are Ewald sums over point charges at the other nuclei. A higher one binds electrons more tightly, but it leaves out the atom's own charge and the shapes of its neighbours, so it need not follow small shifts. Their energy, E = ½ Σ qV, is -9.37 eV per atom with the Bader charges and 50.05 with the nominal ones.

### Ordering F2-1 (P1)

The cell has 44 atoms, and these vectors in Å, which fix the axes x, y and z and all fractional coordinates: a₁ = (7.7201, 0.0014, -0.0071); a₂ = (0.0084, 8.5663, -0.0056); a₃ = (2.5314, 2.1292, 14.0834). The density is that of r²SCAN+rVV10 in VASP at 600 eV, on a 5×4×3 mesh of k-points, and is tabulated on a grid of 120×128×216 points.

```
       N       E                     dE             d eps       ncg     rms          rms(c)
DAV:   1    -0.879074901285E+03   -0.87907E+03   -0.18715E+01 31376   0.784E+01    0.728E+00
DAV:   2    -0.875574879229E+03    0.35000E+01   -0.28386E+01 32576   0.482E+01    0.305E+00
DAV:   3    -0.875676325017E+03   -0.10145E+00   -0.35072E+00 32704   0.223E+01    0.210E+00
DAV:   4    -0.875670247014E+03    0.60780E-02   -0.11195E+00 32520   0.153E+01    0.106E+00
DAV:   5    -0.875702395072E+03   -0.32148E-01   -0.38759E-01 31448   0.764E+00    0.713E-01
DAV:   6    -0.875707476855E+03   -0.50818E-02   -0.76022E-02 30160   0.450E+00    0.392E-01
DAV:   7    -0.875707933977E+03   -0.45712E-03   -0.27625E-02 31744   0.246E+00    0.145E-01
DAV:   8    -0.875708406522E+03   -0.47254E-03   -0.10327E-02 30864   0.136E+00    0.155E-01
DAV:   9    -0.875708401454E+03    0.50675E-05   -0.24038E-03 31824   0.531E-01    0.121E-01
DAV:  10    -0.875707878178E+03    0.52328E-03   -0.48999E-04 28424   0.347E-01    0.459E-02
DAV:  11    -0.875707693635E+03    0.18454E-03   -0.63942E-04 23160   0.231E-01    0.336E-02
DAV:  12    -0.875707668016E+03    0.25618E-04   -0.16523E-04 23800   0.125E-01    0.260E-02
DAV:  13    -0.875707641726E+03    0.26291E-04   -0.84955E-06 12360   0.601E-02    0.198E-02
DAV:  14    -0.875707628774E+03    0.12952E-04   -0.74282E-05 17632   0.110E-01
   1 F= -.87570763E+03 E0= -.87569027E+03  d E =-.347240E-01
```

This is critic2's table, with the atoms in order of atomic number. Volumes are in bohr³, each of 0.14818 Å³. The last column has the valence electrons in each basin, and the columns cp, ncp and mult, which label the sites, aren't used. Nor are Pop and Lap, the sums of the whole density and its Laplacian, which the cusps spoil.

```
* Integrated atomic properties
# Integrable properties 1 to 4
# Id   cp   ncp   Name  Z   mult     Volume            Pop             Lap          electrons
  1    1    1      C    6   --   2.21026116E+01  3.68069277E+00  1.17690077E-02  1.67028111E+00
  2    2    2      C    6   --   2.21635366E+01  3.66726021E+00 -1.62056046E-01  1.66915332E+00
  3    3    3      C    6   --   2.18926558E+01  3.68934881E+00 -1.93821073E-03  1.69059896E+00
  4    4    4      C    6   --   2.19466235E+01  3.69408572E+00  4.41329776E-03  1.70123889E+00
  5    5    5      O    8   --   9.74775131E+01  9.26630241E+00 -1.86884546E+00  7.28394789E+00
  6    6    6      O    8   --   9.48294595E+01  9.25047250E+00  2.10796019E-01  7.28198932E+00
  7    7    7      O    8   --   9.64494752E+01  9.28341031E+00 -1.97221835E-01  7.27570108E+00
  8    8    8      O    8   --   9.66084531E+01  9.25398050E+00 -3.20144255E-02  7.28608534E+00
  9    9    9      O    8   --   1.02208713E+02  9.27888152E+00 -2.38303179E-01  7.30280318E+00
  10   10   10     O    8   --   9.83734354E+01  9.27684690E+00 -1.33718764E-01  7.28157545E+00
  11   11   11     O    8   --   9.78083793E+01  9.28463858E+00 -6.12461929E-02  7.32442190E+00
  12   12   12     O    8   --   1.07875696E+02  9.28003091E+00 -1.04479982E+00  7.32419764E+00
  13   13   13     O    8   --   8.84842497E+01  9.21536371E+00  1.23726725E+00  7.24603144E+00
  14   14   14     O    8   --   9.66414841E+01  9.24831458E+00 -1.16902627E-01  7.24959443E+00
  15   15   15     O    8   --   1.22536807E+02  9.25203604E+00 -1.10661605E-01  7.27760861E+00
  16   16   16     O    8   --   1.01842766E+02  9.28904186E+00 -1.41444422E-01  7.30478677E+00
  17   17   17     O    8   --   9.39707845E+01  9.33266597E+00  1.39684378E-01  7.30884673E+00
  18   18   18     O    8   --   1.16370899E+02  9.29160753E+00  7.19822090E-03  7.29079676E+00
  19   19   19     O    8   --   1.05220685E+02  9.30955966E+00 -1.16284792E+00  7.32767224E+00
  20   20   20     O    8   --   9.33003741E+01  9.34606998E+00  1.69093560E-01  7.32295976E+00
  21   21   21     Sn   50  --   2.01739628E+02  4.79489810E+01  8.16060293E-02  1.39734315E+01
  22   22   22     Sn   50  --   1.68893013E+02  4.70287962E+01 -9.08545196E-01  1.25994953E+01
  23   23   23     Sn   50  --   1.69247229E+02  4.69637560E+01  2.75311697E-01  1.26414296E+01
  24   24   24     Sn   50  --   1.53008658E+02  4.71412847E+01 -6.45419472E-01  1.25736294E+01
  25   25   25     Sn   50  --   1.71801401E+02  4.68093323E+01  1.22057537E+00  1.25888190E+01
  26   26   26     Sn   50  --   2.07874766E+02  4.86855088E+01  1.39856744E+00  1.39951740E+01
  27   27   27     Sn   50  --   1.86628919E+02  4.85849623E+01  1.92398421E+00  1.40754090E+01
  28   28   28     Sn   50  --   1.82458860E+02  4.84104400E+01 -3.04452632E-01  1.40982574E+01
  29   29   29     Sn   50  --   1.85026093E+02  4.94594786E+01 -6.07950736E-01  1.41128463E+01
  30   30   30     Sn   50  --   2.06643074E+02  4.93865945E+01 -1.09049227E+00  1.39863786E+01
  31   31   31     Sn   50  --   1.49778267E+02  5.53533206E+01 -7.26928054E-02  1.25459885E+01
  32   32   32     Sn   50  --   1.73406749E+02  4.69431541E+01 -8.86161872E-01  1.25987727E+01
  33   33   33     Sn   50  --   1.70786575E+02  4.71553300E+01  2.92868019E+00  1.26058009E+01
  34   34   34     Sn   50  --   1.76823705E+02  4.68508563E+01 -1.32443647E-01  1.26605805E+01
  35   35   35     Sn   50  --   1.85074660E+02  5.14609960E+01 -1.26603058E+00  1.40885963E+01
  36   36   36     Sn   50  --   2.14501006E+02  4.90737643E+01 -7.59947437E-01  1.40240675E+01
  37   37   37     Sn   50  --   1.95856107E+02  4.84848022E+01  2.59297680E+00  1.40625826E+01
  38   38   38     Sn   50  --   1.99188577E+02  4.83078004E+01 -3.61356338E-01  1.40695108E+01
  39   39   39     Sn   50  --   1.93709760E+02  4.85222240E+01  4.87825713E-01  1.40828549E+01
  40   40   40     Sn   50  --   1.96690395E+02  4.80927179E+01  4.74940081E-01  1.40673839E+01
  41   41   41     Pb   82  --   2.14663944E+02  8.00553741E+01  2.64529650E+00  1.57472489E+01
  42   42   42     Pb   82  --   2.37218672E+02  9.18028618E+01 -4.17269131E+00  1.58298299E+01
  43   43   43     Pb   82  --   2.29515929E+02  7.94117108E+01  1.43230378E+00  1.57617435E+01
  44   44   44     Pb   82  --   2.18262898E+02  8.20188875E+01 -7.62104748E-01  1.57898800E+01
------------------------------------------------------------------------------------------------
  Sum                            6.28690349E+03  1.46714354E+03 -5.02453634E-12  4.56000002E+02
```

critic2 took 6.7 s, reading the grids included, with 16 threads (AMD EPYC).

The basins hold 456.000 of the cell's 456 valence electrons, and fill 931.62 of its 931.62 Å³. An atom's charge is the valence count that the calculation gives it, less the electrons N in its basin. Its radius is that of a sphere of the basin's volume.

| Site | Atoms | Fractional position | Valence | N | Charge (e) | Volume (Å³) | Radius (Å) |
| --- | --- | --- | --- | --- | --- | --- | --- |
| Sn1 | 1 | 0.503 0.292 0.637 | 14 | 13.973 | +0.027 | 29.89 | 1.93 |
| Sn2 | 1 | 0.193 0.827 0.141 | 14 | 12.600 | +1.400 | 25.03 | 1.81 |
| Sn3 | 1 | 0.679 0.874 0.156 | 14 | 12.641 | +1.359 | 25.08 | 1.82 |
| Sn4 | 1 | 0.048 0.489 0.852 | 14 | 12.574 | +1.426 | 22.67 | 1.76 |
| Sn5 | 1 | 0.519 0.396 0.872 | 14 | 12.589 | +1.411 | 25.46 | 1.82 |
| Sn6 | 1 | 0.833 0.606 0.366 | 14 | 13.995 | +0.005 | 30.80 | 1.94 |
| Sn7 | 1 | 0.277 0.070 0.558 | 14 | 14.075 | -0.075 | 27.66 | 1.88 |
| Sn8 | 1 | 0.563 0.833 0.453 | 14 | 14.098 | -0.098 | 27.04 | 1.86 |
| Sn9 | 1 | 0.782 0.068 0.557 | 14 | 14.113 | -0.113 | 27.42 | 1.87 |
| Sn10 | 1 | 0.345 0.600 0.370 | 14 | 13.986 | +0.014 | 30.62 | 1.94 |
| Sn11 | 1 | 0.974 0.420 0.162 | 14 | 12.546 | +1.454 | 22.19 | 1.74 |
| Sn12 | 1 | 0.443 0.518 0.127 | 14 | 12.599 | +1.401 | 25.70 | 1.83 |
| Sn13 | 1 | 0.260 0.090 0.871 | 14 | 12.606 | +1.394 | 25.31 | 1.82 |
| Sn14 | 1 | 0.766 0.029 0.854 | 14 | 12.661 | +1.339 | 26.20 | 1.84 |
| Sn15 | 1 | 0.066 0.823 0.449 | 14 | 14.089 | -0.089 | 27.43 | 1.87 |
| Sn16 | 1 | 0.997 0.298 0.644 | 14 | 14.024 | -0.024 | 31.79 | 1.97 |
| Sn17 | 1 | 0.067 0.325 0.429 | 14 | 14.063 | -0.063 | 29.02 | 1.91 |
| Sn18 | 1 | 0.576 0.318 0.424 | 14 | 14.069 | -0.069 | 29.52 | 1.92 |
| Sn19 | 1 | 0.273 0.575 0.583 | 14 | 14.083 | -0.083 | 28.70 | 1.90 |
| Sn20 | 1 | 0.771 0.576 0.581 | 14 | 14.067 | -0.067 | 29.15 | 1.91 |
| Pb1 | 1 | 0.858 0.079 0.331 | 16 | 15.747 | +0.253 | 31.81 | 1.97 |
| Pb2 | 1 | 0.350 0.088 0.333 | 16 | 15.830 | +0.170 | 35.15 | 2.03 |
| Pb3 | 1 | 0.491 0.810 0.678 | 16 | 15.762 | +0.238 | 34.01 | 2.01 |
| Pb4 | 1 | 0.992 0.811 0.674 | 16 | 15.790 | +0.210 | 32.34 | 1.98 |
| C1 | 1 | 0.285 0.689 0.945 | 4 | 1.670 | +2.330 | 3.28 | 0.92 |
| C2 | 1 | 0.303 0.221 0.055 | 4 | 1.669 | +2.331 | 3.28 | 0.92 |
| C3 | 1 | 0.819 0.156 0.012 | 4 | 1.691 | +2.309 | 3.24 | 0.92 |
| C4 | 1 | 0.871 0.648 0.012 | 4 | 1.701 | +2.299 | 3.25 | 0.92 |
| O1 | 1 | 0.239 0.105 0.023 | 6 | 7.284 | -1.284 | 14.44 | 1.51 |
| O2 | 1 | 0.386 0.584 0.979 | 6 | 7.282 | -1.282 | 14.05 | 1.50 |
| O3 | 1 | 0.459 0.280 0.020 | 6 | 7.276 | -1.276 | 14.29 | 1.51 |
| O4 | 1 | 0.862 0.230 0.925 | 6 | 7.286 | -1.286 | 14.32 | 1.51 |
| O5 | 1 | 0.216 0.277 0.126 | 6 | 7.303 | -1.303 | 15.15 | 1.53 |
| O6 | 1 | 0.226 0.804 0.988 | 6 | 7.282 | -1.282 | 14.58 | 1.52 |
| O7 | 1 | 0.255 0.341 0.869 | 6 | 7.324 | -1.324 | 14.49 | 1.51 |
| O8 | 1 | 0.463 0.777 0.122 | 6 | 7.324 | -1.324 | 15.99 | 1.56 |
| O9 | 1 | 0.972 0.522 0.007 | 6 | 7.246 | -1.246 | 13.11 | 1.46 |
| O10 | 1 | 0.745 0.014 0.013 | 6 | 7.250 | -1.250 | 14.32 | 1.51 |
| O11 | 1 | 0.813 0.712 0.942 | 6 | 7.278 | -1.278 | 18.16 | 1.63 |
| O12 | 1 | 0.244 0.679 0.864 | 6 | 7.305 | -1.305 | 15.09 | 1.53 |
| O13 | 1 | 0.843 0.690 0.096 | 6 | 7.309 | -1.309 | 13.93 | 1.49 |
| O14 | 1 | 0.842 0.202 0.085 | 6 | 7.291 | -1.291 | 17.24 | 1.60 |
| O15 | 1 | 0.530 0.138 0.857 | 6 | 7.328 | -1.328 | 15.59 | 1.55 |
| O16 | 1 | 0.180 0.578 0.162 | 6 | 7.323 | -1.323 | 13.83 | 1.49 |

For an error bar the charges were found again in r²SCAN with lighter settings: 500 eV, a 3×3×2 mesh, a grid of 96×108×180 points and no rVV10.

```
* Integrated atomic properties
# Integrable properties 1 to 4
# Id   cp   ncp   Name  Z   mult     Volume            Pop             Lap          electrons
  1    1    1      C    6   --   2.22569145E+01  3.66184889E+00  6.27688393E-02  1.68026467E+00
  2    2    2      C    6   --   2.22892341E+01  3.74938514E+00  9.58774361E-02  1.67888240E+00
  3    3    3      C    6   --   2.19158708E+01  3.70038837E+00  1.00546268E-01  1.69991127E+00
  4    4    4      C    6   --   2.19598706E+01  3.73123906E+00 -7.46176776E-03  1.70906779E+00
  5    5    5      O    8   --   9.78985255E+01  9.29822780E+00  6.26121420E-01  7.28291386E+00
  6    6    6      O    8   --   9.47458721E+01  9.35207647E+00 -2.78898617E-01  7.27881321E+00
  7    7    7      O    8   --   9.62936594E+01  9.29377413E+00 -6.28713051E-01  7.27132739E+00
  8    8    8      O    8   --   9.65205720E+01  9.24066973E+00 -4.61621584E-01  7.28282186E+00
  9    9    9      O    8   --   1.02304457E+02  9.31412008E+00  7.79667326E-02  7.29980198E+00
  10   10   10     O    8   --   9.85208942E+01  9.35401903E+00  4.65222588E-01  7.27933824E+00
  11   11   11     O    8   --   9.77522420E+01  9.26203782E+00 -7.18707634E-02  7.32463096E+00
  12   12   12     O    8   --   1.07592848E+02  9.33300426E+00  9.08839384E-01  7.32245510E+00
  13   13   13     O    8   --   8.86755850E+01  9.16885011E+00 -4.29447450E-01  7.24682525E+00
  14   14   14     O    8   --   9.69082487E+01  9.14667864E+00  1.38558009E+00  7.24931568E+00
  15   15   15     O    8   --   1.22353386E+02  9.27110191E+00  2.24809331E-01  7.27240686E+00
  16   16   16     O    8   --   1.01952855E+02  9.20925871E+00 -4.88670243E-01  7.30132312E+00
  17   17   17     O    8   --   9.39062867E+01  9.25787438E+00 -6.49213828E-02  7.30631414E+00
  18   18   18     O    8   --   1.16274678E+02  9.28586187E+00 -4.87412126E-02  7.28604554E+00
  19   19   19     O    8   --   1.04737839E+02  9.38843672E+00 -1.32252960E+00  7.32611215E+00
  20   20   20     O    8   --   9.31828489E+01  9.26787628E+00 -2.07735179E+00  7.32329846E+00
  21   21   21     Sn   50  --   2.01645720E+02  4.70304022E+01 -2.83803454E+00  1.39686473E+01
  22   22   22     Sn   50  --   1.68873475E+02  4.57445147E+01  1.69318666E+00  1.25995354E+01
  23   23   23     Sn   50  --   1.69292866E+02  4.70487414E+01 -8.81902321E-01  1.26401301E+01
  24   24   24     Sn   50  --   1.53162726E+02  4.62774576E+01  3.22738107E-01  1.25748737E+01
  25   25   25     Sn   50  --   1.71827824E+02  4.80751351E+01  1.89995600E+00  1.25890813E+01
  26   26   26     Sn   50  --   2.07979200E+02  4.87776782E+01  1.74946627E-02  1.39936249E+01
  27   27   27     Sn   50  --   1.86575316E+02  4.67542862E+01  1.58287623E+00  1.40791972E+01
  28   28   28     Sn   50  --   1.82464595E+02  4.95971130E+01 -2.72982122E-01  1.41031875E+01
  29   29   29     Sn   50  --   1.84997215E+02  4.86106498E+01 -5.54868293E-01  1.41161303E+01
  30   30   30     Sn   50  --   2.06700523E+02  4.91331523E+01 -1.08347398E+00  1.39841846E+01
  31   31   31     Sn   50  --   1.49906027E+02  4.59539369E+01  5.78053628E-01  1.25477568E+01
  32   32   32     Sn   50  --   1.73468615E+02  4.73194809E+01 -2.37890775E-01  1.25990734E+01
  33   33   33     Sn   50  --   1.70813698E+02  4.73934211E+01  2.26751813E+00  1.26062899E+01
  34   34   34     Sn   50  --   1.76849239E+02  4.70627976E+01 -2.81409406E+00  1.26594138E+01
  35   35   35     Sn   50  --   1.85097735E+02  4.86969608E+01 -7.44554882E-01  1.40939676E+01
  36   36   36     Sn   50  --   2.14793622E+02  4.95665674E+01 -6.18225293E-01  1.40272351E+01
  37   37   37     Sn   50  --   1.96004925E+02  4.80195511E+01  7.90167147E-01  1.40688929E+01
  38   38   38     Sn   50  --   1.99198339E+02  4.77719856E+01 -4.24664675E-01  1.40729210E+01
  39   39   39     Sn   50  --   1.93692191E+02  5.59384281E+01  1.10572114E+00  1.40848549E+01
  40   40   40     Sn   50  --   1.96804096E+02  4.90830684E+01  1.14401133E+00  1.40724104E+01
  41   41   41     Pb   82  --   2.14400642E+02  7.46717275E+01  2.04084556E-01  1.57381913E+01
  42   42   42     Pb   82  --   2.36889225E+02  7.46082474E+01  4.54233080E-02  1.58219041E+01
  43   43   43     Pb   82  --   2.29323993E+02  7.71646309E+01 -5.16086243E-01  1.57537722E+01
  44   44   44     Pb   82  --   2.18098991E+02  7.47856185E+01  1.26804165E+00  1.57828620E+01
------------------------------------------------------------------------------------------------
  Sum                            6.28690349E+03  1.42837228E+03  2.44204656E-12  4.56000007E+02
```

critic2 took 6.7 s, reading the grids included, with 16 threads (AMD EPYC).

The error bar is the size of the change in each element's mean. It covers the settings, but neither the functional nor the choice of how to divide space.

| Element | First run (e) | Lighter settings (e) | ± |
| --- | --- | --- | --- |
| Sn | +0.527 | +0.526 | 0.002 |
| Pb | +0.218 | +0.226 | 0.008 |
| C | +2.317 | +2.308 | 0.009 |
| O | -1.293 | -1.291 | 0.002 |

Hirshfeld's rule divides space otherwise. It shares the density at each point among the atoms in proportion to their free, neutral densities, and usually gives smaller charges. Here it was applied to the smooth valence density of the first run.

```
* Integrated atomic properties
# Integrable properties 1 to 4
# Id   cp   ncp   Name  Z   mult     Volume            Pop             Lap          electrons
  1    1    1      C    6   --   6.72874408E+01  5.77362598E+00  3.55188530E+00  3.77638678E+00
  2    2    2      C    6   --   6.77930739E+01  5.75682322E+00  3.54081358E+00  3.77180812E+00
  3    3    3      C    6   --   6.89491261E+01  5.77010666E+00  3.50151956E+00  3.78421582E+00
  4    4    4      C    6   --   6.64229715E+01  5.76765394E+00  3.46298451E+00  3.78767368E+00
  5    5    5      O    8   --   6.23538067E+01  8.21633429E+00 -2.33484827E+00  6.22775232E+00
  6    6    6      O    8   --   5.99815834E+01  8.19132414E+00 -2.40568122E+00  6.21674117E+00
  7    7    7      O    8   --   6.27137300E+01  8.24855671E+00 -2.31434921E+00  6.23468083E+00
  8    8    8      O    8   --   6.14121560E+01  8.20567189E+00 -2.40181732E+00  6.23238105E+00
  9    9    9      O    8   --   6.38906066E+01  8.22064544E+00 -2.36584789E+00  6.23862700E+00
  10   10   10     O    8   --   6.21695357E+01  8.22761460E+00 -2.33715494E+00  6.22615223E+00
  11   11   11     O    8   --   5.73074347E+01  8.32693879E+00 -2.49130416E+00  6.36000280E+00
  12   12   12     O    8   --   6.14676899E+01  8.33026612E+00 -2.43795646E+00  6.36792416E+00
  13   13   13     O    8   --   5.72061971E+01  8.18450049E+00 -2.44459068E+00  6.20930816E+00
  14   14   14     O    8   --   6.06639331E+01  8.21356804E+00 -2.45026354E+00  6.20851733E+00
  15   15   15     O    8   --   7.83146769E+01  8.23615781E+00 -2.01121926E+00  6.25587054E+00
  16   16   16     O    8   --   6.52078421E+01  8.24787402E+00 -2.29324428E+00  6.25775893E+00
  17   17   17     O    8   --   5.91257854E+01  8.25957956E+00 -2.47616408E+00  6.22978949E+00
  18   18   18     O    8   --   7.42794695E+01  8.25383762E+00 -2.08124876E+00  6.24689241E+00
  19   19   19     O    8   --   5.98188690E+01  8.35756171E+00 -2.46137859E+00  6.36929102E+00
  20   20   20     O    8   --   5.65410408E+01  8.39263949E+00 -2.49411896E+00  6.36269768E+00
  21   21   21     Sn   50  --   2.02516559E+02  4.79783033E+01  1.13244726E-01  1.40027335E+01
  22   22   22     Sn   50  --   2.17465240E+02  4.80391151E+01  2.90865111E+00  1.36159255E+01
  23   23   23     Sn   50  --   2.25630474E+02  4.79127973E+01  2.67325169E+00  1.35965971E+01
  24   24   24     Sn   50  --   2.09408885E+02  4.81460902E+01  2.94780481E+00  1.35839639E+01
  25   25   25     Sn   50  --   2.16465397E+02  4.78235086E+01  2.95011028E+00  1.36087364E+01
  26   26   26     Sn   50  --   2.06534533E+02  4.86982391E+01  6.32657473E-02  1.40078674E+01
  27   27   27     Sn   50  --   1.84143651E+02  4.85333940E+01  6.02213782E-02  1.40225487E+01
  28   28   28     Sn   50  --   1.80067623E+02  4.83444018E+01  5.15337789E-02  1.40308623E+01
  29   29   29     Sn   50  --   1.81151554E+02  4.93808129E+01  4.49441946E-02  1.40328755E+01
  30   30   30     Sn   50  --   2.05467870E+02  4.94017904E+01  8.05466000E-02  1.40015508E+01
  31   31   31     Sn   50  --   2.06969711E+02  5.63819667E+01  3.05582385E+00  1.35802112E+01
  32   32   32     Sn   50  --   2.18191864E+02  4.79527600E+01  2.97382150E+00  1.36139962E+01
  33   33   33     Sn   50  --   2.20601749E+02  4.81524701E+01  2.85327066E+00  1.36088997E+01
  34   34   34     Sn   50  --   2.34573472E+02  4.77602647E+01  2.53720161E+00  1.35753927E+01
  35   35   35     Sn   50  --   1.82473896E+02  5.14011981E+01  5.34899032E-02  1.40274628E+01
  36   36   36     Sn   50  --   2.10270077E+02  4.90638975E+01  2.08435725E-02  1.40141753E+01
  37   37   37     Sn   50  --   1.91205677E+02  4.84340906E+01  4.14424269E-02  1.40111510E+01
  38   38   38     Sn   50  --   1.95816034E+02  4.82618910E+01  3.59942647E-02  1.40227546E+01
  39   39   39     Sn   50  --   1.89247788E+02  4.84632208E+01  3.87514121E-02  1.40229995E+01
  40   40   40     Sn   50  --   1.93837834E+02  4.80462963E+01  3.49245501E-02  1.40201481E+01
  41   41   41     Pb   82  --   2.29530032E+02  8.02068368E+01  5.05154568E-02  1.59010240E+01
  42   42   42     Pb   82  --   2.43077977E+02  9.18910425E+01  1.21596635E-02  1.59201581E+01
  43   43   43     Pb   82  --   2.39018497E+02  7.95444689E+01  1.29003721E-01  1.58967017E+01
  44   44   44     Pb   82  --   2.30330122E+02  8.21434075E+01  1.31678027E-02  1.59167943E+01
------------------------------------------------------------------------------------------------
  Sum                            6.28690349E+03  1.46714354E+03 -6.03832637E-10  4.56000002E+02
```

critic2 took 11.3 s, reading the grids included, with 16 threads (AMD EPYC).

| Element | Valence | Mean N | Hirshfeld charge (e) | Bader charge (e) |
| --- | --- | --- | --- | --- |
| Sn | 14 | 13.850 | +0.150 | +0.527 |
| Pb | 16 | 15.909 | +0.091 | +0.218 |
| C | 4 | 3.780 | +0.220 | +2.317 |
| O | 6 | 6.265 | -0.265 | -1.293 |

The nominal charges are oxidation states that were assumed with the composition, and not calculated, so they need not be this structure's. Against them the mean Bader charges are Sn +0.53 for +2 (26%), Pb +0.22 for +2 (11%), C +2.32 for -4 (the opposite sign) and O -1.29 for -2 (65%).

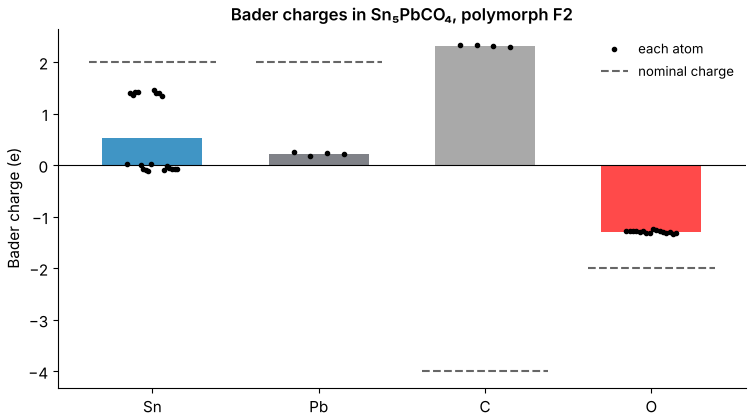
Ordering F2-1 (P1). The Bader charge of each atom (dots) and each element's mean (bars), with the assumed nominal charges (dashed).

Neighbours are pairs with no third atom in the sphere that they span, and within 1.2 times either atom's nearest distance, with each distance scaled by the two covalent radii. A contact with under a fifth of the density of the densest one between the same elements is left out, as is one whose line dips twice. Along each pair's straight line the density of all electrons was interpolated, and its least value found. That lies close to the bond critical point of an unbent bond. It is low where closed shells touch, and higher where electrons are shared. Its place divides the distance into two radii.

| Pair | Distance (Å) | In the cell | Least density (e/Å³) | First radius (Å) | Second radius (Å) |
| --- | --- | --- | --- | --- | --- |
| C3–O14 | 1.229 | 1 | 2.759 | 0.41 | 0.82 |
| C4–O11 | 1.231 | 1 | 2.757 | 0.41 | 0.82 |
| C1–O6 | 1.284 | 1 | 2.424 | 0.42 | 0.86 |
| C2–O1 | 1.285 | 1 | 2.427 | 0.42 | 0.86 |
| C1–O12 | 1.286 | 1 | 2.441 | 0.42 | 0.86 |
| C2–O5 | 1.287 | 1 | 2.411 | 0.42 | 0.86 |
| C2–O3 | 1.290 | 1 | 2.410 | 0.43 | 0.86 |
| C1–O2 | 1.292 | 1 | 2.379 | 0.43 | 0.87 |
| C3–O4 | 1.306 | 1 | 2.336 | 0.44 | 0.86 |
| C4–O13 | 1.309 | 1 | 2.297 | 0.45 | 0.86 |
| C4–O9 | 1.338 | 1 | 2.165 | 0.45 | 0.88 |
| C3–O10 | 1.341 | 1 | 2.155 | 0.46 | 0.89 |
| Sn3–O8 | 2.036 | 1 | 0.708 | 1.04 | 1.00 |
| Sn14–O15 | 2.043 | 1 | 0.692 | 1.04 | 1.00 |
| Sn4–O7 | 2.066 | 1 | 0.659 | 1.05 | 1.01 |
| Sn11–O16 | 2.086 | 1 | 0.633 | 1.06 | 1.02 |
| Sn12–O16 | 2.086 | 1 | 0.640 | 1.06 | 1.02 |
| Sn13–O15 | 2.098 | 1 | 0.610 | 1.07 | 1.03 |
| Sn5–O7 | 2.101 | 1 | 0.614 | 1.07 | 1.03 |
| Sn2–O8 | 2.103 | 1 | 0.606 | 1.07 | 1.03 |
| Sn2–O16 | 2.114 | 1 | 0.595 | 1.08 | 1.04 |
| Sn13–O7 | 2.143 | 1 | 0.557 | 1.09 | 1.05 |
| Sn3–O10 | 2.199 | 1 | 0.488 | 1.12 | 1.08 |
| Sn3–O13 | 2.199 | 1 | 0.475 | 1.12 | 1.08 |
| Sn5–O3 | 2.205 | 1 | 0.468 | 1.12 | 1.08 |
| Sn13–O1 | 2.208 | 1 | 0.467 | 1.13 | 1.08 |
| Sn2–O6 | 2.212 | 1 | 0.460 | 1.13 | 1.08 |
| Sn12–O8 | 2.215 | 1 | 0.477 | 1.13 | 1.09 |
| Sn5–O15 | 2.244 | 1 | 0.449 | 1.14 | 1.10 |
| Sn12–O2 | 2.252 | 1 | 0.421 | 1.15 | 1.10 |
| Sn11–O5 | 2.259 | 1 | 0.397 | 1.15 | 1.11 |
| Sn14–O10 | 2.263 | 1 | 0.427 | 1.15 | 1.11 |
| Sn4–O12 | 2.266 | 1 | 0.409 | 1.16 | 1.11 |
| Sn4–O9 | 2.276 | 1 | 0.418 | 1.16 | 1.12 |
| Sn11–O9 | 2.280 | 1 | 0.415 | 1.16 | 1.12 |
| Sn14–O4 | 2.320 | 1 | 0.388 | 1.16 | 1.16 |
| Sn5–O2 | 2.506 | 1 | 0.254 | 1.28 | 1.23 |
| Sn10–Sn19 | 3.004 | 1 | 0.260 | 1.47 | 1.53 |
| Sn1–Sn18 | 3.009 | 1 | 0.259 | 1.47 | 1.53 |
| Sn16–Sn17 | 3.034 | 1 | 0.249 | 1.49 | 1.55 |
| Sn20–Sn6 | 3.043 | 1 | 0.246 | 1.55 | 1.49 |
| Sn10–Sn15 | 3.050 | 1 | 0.234 | 1.52 | 1.52 |
| Sn1–Sn7 | 3.051 | 1 | 0.233 | 1.53 | 1.53 |
| Sn1–Sn9 | 3.067 | 1 | 0.227 | 1.53 | 1.53 |
| Sn16–Sn20 | 3.075 | 1 | 0.231 | 1.51 | 1.57 |
| Sn1–Sn19 | 3.091 | 1 | 0.220 | 1.55 | 1.55 |
| Sn6–Sn8 | 3.092 | 1 | 0.219 | 1.52 | 1.58 |
| Sn15–Sn6 | 3.092 | 1 | 0.218 | 1.55 | 1.55 |
| Sn18–Sn6 | 3.092 | 1 | 0.223 | 1.55 | 1.55 |
| Sn10–Sn18 | 3.093 | 1 | 0.220 | 1.55 | 1.55 |
| Sn10–Sn17 | 3.106 | 1 | 0.219 | 1.52 | 1.58 |
| Sn1–Sn20 | 3.110 | 1 | 0.215 | 1.55 | 1.55 |
| Sn16–Sn9 | 3.110 | 1 | 0.212 | 1.52 | 1.59 |
| Sn10–Sn8 | 3.111 | 1 | 0.211 | 1.52 | 1.59 |
| Sn16–Sn19 | 3.115 | 1 | 0.217 | 1.56 | 1.56 |
| Sn16–Sn7 | 3.131 | 1 | 0.205 | 1.53 | 1.60 |
| Sn17–Sn6 | 3.132 | 1 | 0.211 | 1.57 | 1.57 |
| Sn17–Sn9 | 3.241 | 1 | 0.179 | 1.62 | 1.62 |
| Sn15–Sn20 | 3.263 | 1 | 0.173 | 1.63 | 1.63 |
| Sn15–Sn19 | 3.264 | 1 | 0.175 | 1.63 | 1.63 |
| Sn18–Sn9 | 3.265 | 1 | 0.173 | 1.63 | 1.63 |
| Sn20–Sn8 | 3.270 | 1 | 0.171 | 1.64 | 1.64 |
| Sn17–Sn7 | 3.277 | 1 | 0.168 | 1.64 | 1.64 |
| Sn19–Sn8 | 3.277 | 1 | 0.170 | 1.64 | 1.64 |
| Sn18–Sn7 | 3.299 | 1 | 0.166 | 1.65 | 1.65 |
| Sn8–Sn9 | 3.306 | 1 | 0.165 | 1.65 | 1.65 |
| Sn7–Sn8 | 3.314 | 1 | 0.161 | 1.66 | 1.66 |
| Sn15–Sn9 | 3.383 | 1 | 0.148 | 1.69 | 1.69 |
| Sn15–Sn7 | 3.389 | 1 | 0.146 | 1.69 | 1.69 |
| Sn11–Sn6 | 3.557 | 1 | 0.100 | 1.74 | 1.81 |
| Sn8–Pb3 | 3.171 | 1 | 0.201 | 1.59 | 1.59 |
| Sn15–Pb1 | 3.190 | 1 | 0.194 | 1.59 | 1.59 |
| Sn7–Pb4 | 3.191 | 1 | 0.196 | 1.60 | 1.60 |
| Sn7–Pb2 | 3.192 | 1 | 0.196 | 1.60 | 1.60 |
| Sn15–Pb4 | 3.196 | 1 | 0.192 | 1.60 | 1.60 |
| Sn9–Pb1 | 3.199 | 1 | 0.191 | 1.60 | 1.60 |
| Sn9–Pb4 | 3.200 | 1 | 0.192 | 1.60 | 1.60 |
| Sn18–Pb2 | 3.201 | 1 | 0.196 | 1.60 | 1.60 |
| Sn8–Pb1 | 3.207 | 1 | 0.191 | 1.60 | 1.60 |
| Sn19–Pb4 | 3.212 | 1 | 0.191 | 1.61 | 1.61 |
| Sn8–Pb2 | 3.221 | 1 | 0.187 | 1.61 | 1.61 |
| Sn15–Pb2 | 3.221 | 1 | 0.186 | 1.61 | 1.61 |
| Sn20–Pb3 | 3.225 | 1 | 0.189 | 1.61 | 1.61 |
| Sn19–Pb3 | 3.226 | 1 | 0.189 | 1.61 | 1.61 |
| Sn20–Pb4 | 3.229 | 1 | 0.186 | 1.61 | 1.61 |
| Sn18–Pb1 | 3.237 | 1 | 0.184 | 1.62 | 1.62 |
| Sn9–Pb3 | 3.239 | 1 | 0.179 | 1.62 | 1.62 |
| Sn7–Pb3 | 3.244 | 1 | 0.180 | 1.62 | 1.62 |
| Sn17–Pb2 | 3.258 | 1 | 0.179 | 1.63 | 1.63 |
| Sn17–Pb1 | 3.276 | 1 | 0.174 | 1.64 | 1.64 |
| Sn11–Pb1 | 3.533 | 1 | 0.108 | 1.77 | 1.77 |
| Sn4–Pb4 | 3.565 | 1 | 0.101 | 1.78 | 1.78 |
| Sn14–Pb4 | 3.624 | 1 | 0.095 | 1.85 | 1.78 |
| Sn3–Pb1 | 3.738 | 1 | 0.079 | 1.91 | 1.83 |
| Pb1–Pb2 | 3.799 | 1 | 0.079 | 1.90 | 1.90 |
| Pb3–Pb4 | 3.860 | 2 | 0.075 | 1.93 | 1.93 |
| Pb1–Pb2 | 3.923 | 1 | 0.070 | 1.96 | 1.96 |

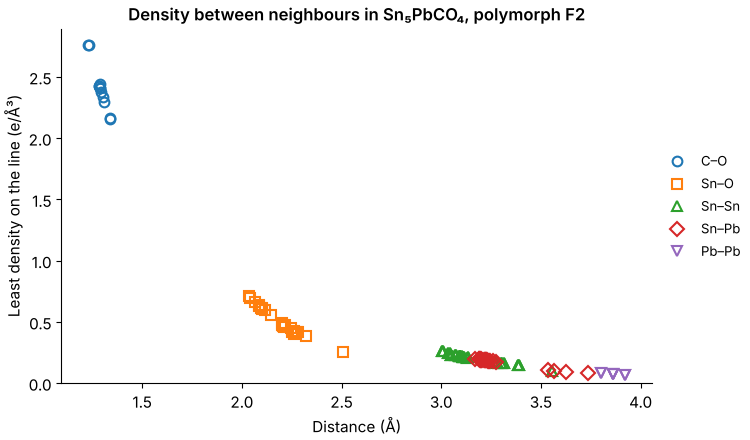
Ordering F2-1 (P1). The least electron density on the straight line between each pair of neighbours, against their distance.

This is the density in e/Å³ along the densest contact of each pair of elements, against the share of the way from the first atom to the second.

| Share | C–O, 1.23 Å | Sn–O, 2.04 Å | Sn–Sn, 3.00 Å | Sn–Pb, 3.17 Å | Pb–Pb, 3.80 Å |
| --- | --- | --- | --- | --- | --- |
| 0.15 | 16.3 | 33 | 17.1 | 14.6 | 8.97 |
| 0.20 | 6 | 21.6 | 6.04 | 4.7 | 2.66 |
| 0.25 | 3.39 | 11.8 | 2.03 | 1.54 | 0.923 |
| 0.30 | 2.81 | 5.62 | 0.823 | 0.659 | 0.4 |
| 0.35 | 2.77 | 2.64 | 0.45 | 0.379 | 0.207 |
| 0.40 | 2.88 | 1.37 | 0.318 | 0.267 | 0.125 |
| 0.45 | 3.06 | 0.862 | 0.269 | 0.217 | 0.0895 |
| 0.50 | 3.3 | 0.713 | 0.26 | 0.201 | 0.0794 |
| 0.55 | 3.63 | 0.755 | 0.279 | 0.216 | 0.0895 |
| 0.60 | 4.04 | 0.948 | 0.337 | 0.282 | 0.125 |
| 0.65 | 4.58 | 1.33 | 0.475 | 0.454 | 0.206 |
| 0.70 | 5.24 | 1.96 | 0.846 | 0.899 | 0.4 |
| 0.75 | 6.03 | 2.96 | 2.03 | 2.16 | 0.922 |
| 0.80 | 7.65 | 4.39 | 6.02 | 5.93 | 2.66 |
| 0.85 | 15 | 6.21 | 17.1 | 16.1 | 8.97 |

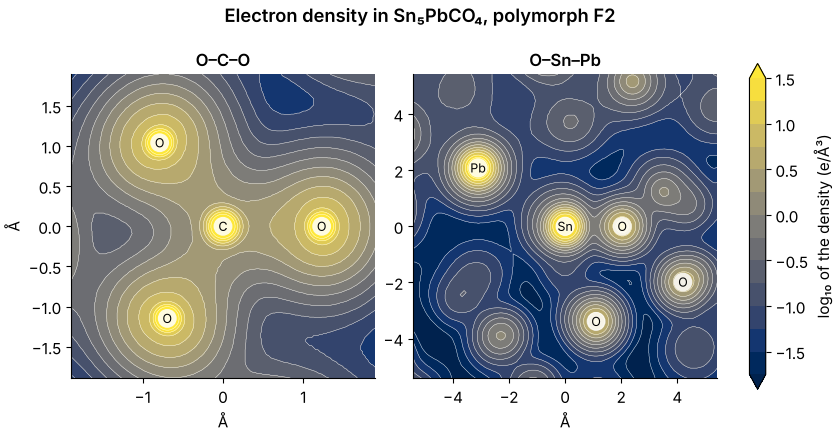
Ordering F2-1 (P1). The density of all electrons in planes through O–C–O and O–Sn–Pb, with contours a quarter of a decade apart. Atoms within 0.35 Å of a plane are labelled.

The electron localisation function, ELF, is near 1 where electrons pair, 0.5 in a uniform gas, and near 0 between closed shells. It was found from the smooth valence orbitals on a grid of 48×54×90 points, so it is only qualitative near a nucleus, and means nothing inside the cores. These are its values along the same lines.

| Share | C–O | Sn–O | Sn–Sn | Sn–Pb | Pb–Pb |
| --- | --- | --- | --- | --- | --- |
| 0.25 | 0.50 | 0.03 | 0.24 | 0.29 | 0.43 |
| 0.30 | 0.70 | 0.10 | 0.32 | 0.35 | 0.40 |
| 0.35 | 0.81 | 0.18 | 0.31 | 0.35 | 0.33 |
| 0.40 | 0.86 | 0.23 | 0.34 | 0.40 | 0.26 |
| 0.45 | 0.87 | 0.25 | 0.46 | 0.43 | 0.17 |
| 0.50 | 0.86 | 0.28 | 0.54 | 0.37 | 0.14 |
| 0.55 | 0.84 | 0.41 | 0.52 | 0.29 | 0.17 |
| 0.60 | 0.80 | 0.61 | 0.42 | 0.26 | 0.26 |
| 0.65 | 0.73 | 0.77 | 0.36 | 0.33 | 0.33 |
| 0.70 | 0.64 | 0.83 | 0.35 | 0.39 | 0.40 |
| 0.75 | 0.52 | 0.81 | 0.26 | 0.28 | 0.43 |

| Pair | Mean ELF where the density is least |
| --- | --- |
| C–O | 0.78 |
| Sn–O | 0.23 |
| Sn–Sn | 0.44 |
| Sn–Pb | 0.34 |
| Pb–Pb | 0.13 |

Its maxima above 0.6 that lie over 0.45 Å from every nucleus mark bonding pairs, lone pairs, or the closed outer shell of an anion or a cation. One this close to a heavy atom can lie inside its core. In a void with almost no density the function is unreliable. Those over 0.5 Å beyond the nearest atom's covalent radius aren't listed. This is the highest beside each site.

| Nearest site | ELF | Fractional position | Distance (Å) | Next nearest | Its distance (Å) |
| --- | --- | --- | --- | --- | --- |
| O1 | 0.91 | 0.167 0.093 0.044 | 0.59 | C2 | 1.57 |
| O12 | 0.90 | 0.208 0.741 0.844 | 0.65 | C1 | 1.67 |
| O6 | 0.90 | 0.188 0.852 0.967 | 0.59 | C1 | 1.63 |
| O14 | 0.90 | 0.812 0.167 0.122 | 0.58 | C3 | 1.61 |
| O11 | 0.90 | 0.771 0.778 0.944 | 0.65 | C4 | 1.65 |
| O3 | 0.90 | 0.479 0.333 0.044 | 0.65 | C2 | 1.64 |
| O13 | 0.90 | 0.875 0.648 0.122 | 0.57 | C4 | 1.61 |
| O5 | 0.90 | 0.250 0.333 0.133 | 0.58 | C2 | 1.59 |
| O2 | 0.90 | 0.396 0.537 0.956 | 0.57 | C1 | 1.56 |
| O4 | 0.89 | 0.896 0.296 0.922 | 0.62 | C3 | 1.66 |
| O10 | 0.88 | 0.729 0.000 0.978 | 0.58 | C3 | 1.68 |
| O9 | 0.88 | 0.000 0.500 0.044 | 0.61 | C4 | 1.68 |
| C1 | 0.88 | 0.250 0.741 0.967 | 0.61 | O6 | 0.68 |
| C4 | 0.88 | 0.917 0.593 0.011 | 0.59 | O9 | 0.75 |
| C2 | 0.87 | 0.271 0.167 0.044 | 0.58 | O1 | 0.71 |
| C3 | 0.87 | 0.771 0.093 0.011 | 0.66 | O10 | 0.70 |
| O8 | 0.87 | 0.479 0.796 0.078 | 0.63 | Sn3 | 2.22 |
| O15 | 0.86 | 0.542 0.148 0.811 | 0.65 | Sn14 | 2.15 |
| O16 | 0.86 | 0.167 0.593 0.200 | 0.57 | Sn2 | 2.06 |
| O7 | 0.86 | 0.229 0.333 0.911 | 0.60 | Sn4 | 2.13 |
| Sn12 | 0.86 | 0.583 0.407 0.167 | 1.56 | O3 | 2.83 |
| Sn5 | 0.85 | 0.667 0.519 0.822 | 1.55 | O11 | 2.92 |
| Sn13 | 0.83 | 0.146 0.000 0.822 | 1.49 | O12 | 2.86 |
| Sn2 | 0.82 | 0.062 0.944 0.178 | 1.51 | O1 | 2.61 |
| Sn11 | 0.77 | 0.792 0.370 0.211 | 1.49 | O14 | 2.46 |
| Sn4 | 0.77 | 0.917 0.519 0.789 | 1.48 | Pb4 | 2.80 |
| Sn3 | 0.70 | 0.667 0.963 0.233 | 1.43 | Pb1 | 2.52 |
| Sn14 | 0.70 | 0.917 0.944 0.822 | 1.42 | O11 | 2.47 |
| Sn16 | 0.67 | 0.979 0.241 0.744 | 1.44 | O4 | 2.60 |
| Sn6 | 0.66 | 0.833 0.667 0.267 | 1.45 | O13 | 2.43 |
| Sn10 | 0.61 | 0.375 0.722 0.289 | 1.44 | O8 | 2.37 |

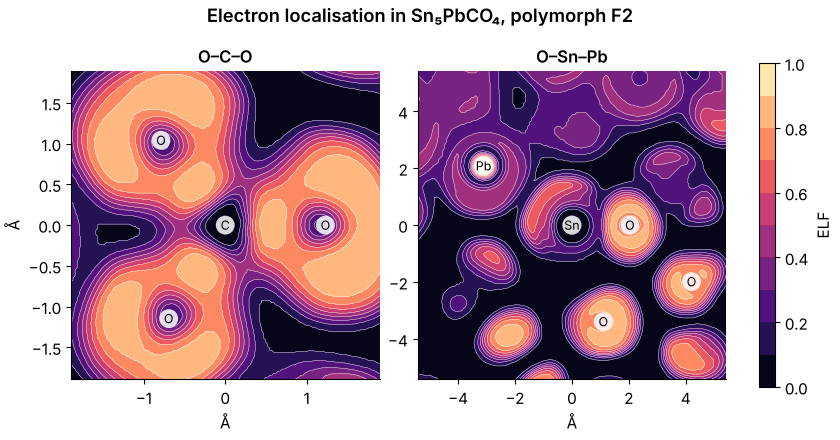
Ordering F2-1 (P1). The electron localisation function of the valence electrons in planes through O–C–O and O–Sn–Pb. Atoms within 0.35 Å of a plane are labelled, and values inside their cores mean nothing. Any specks or ragged edges where the density is low are numerical noise.

VASP averages an electron's electrostatic energy in the smooth density over a small sphere round each nucleus. Between atoms of one element, a lower energy tends to bind the core electrons more tightly. It isn't a core level, which also feels exchange and correlation, and the true shape of the atom's own shells inside its sphere. So calculated core levels can split by more or less. These are VASP's values in eV, with the atoms in order of atomic number.

```
 average (electrostatic) potential at core
       1-121.8427       2-121.8579       3-121.8514       4-121.8796       5-121.4134
       6-121.5852       7-121.2914       8-121.6722       9-121.3959      10-121.4473
      11-120.5155      12-120.3526      13-121.9726      14-122.0127      15-121.0146
      16-121.1752      17-121.7660      18-121.0631      19-120.3894      20-120.3265
      21 -81.9174      22 -82.1302      23 -82.4550      24 -82.4525      25 -82.2317
      26 -81.9502      27 -82.1342      28 -82.1099      29 -82.1036      30 -81.9477
      31 -82.4153      32 -82.1440      33 -82.2152      34 -82.5901      35 -82.1101
      36 -82.0036      37 -82.0824      38 -82.0282      39 -82.0452      40 -82.0541
      41 -57.4517      42 -57.4261      43 -57.4336      44 -57.4161
```

| Site | Energy at the core (eV) | Below the element's mean (eV) | Madelung potential of the Bader charges (V) | Of the nominal charges (V) |
| --- | --- | --- | --- | --- |
| Sn1 | -81.917 | -0.24 | +0.15 | +45.86 |
| Sn2 | -82.130 | -0.03 | -16.02 | -76.40 |
| Sn3 | -82.455 | +0.30 | -13.73 | -67.77 |
| Sn4 | -82.453 | +0.30 | -14.52 | -74.13 |
| Sn5 | -82.232 | +0.08 | -15.89 | -79.41 |
| Sn6 | -81.950 | -0.21 | +1.01 | +43.70 |
| Sn7 | -82.134 | -0.02 | +1.70 | +66.02 |
| Sn8 | -82.110 | -0.05 | +2.07 | +66.92 |
| Sn9 | -82.104 | -0.05 | +2.09 | +66.84 |
| Sn10 | -81.948 | -0.21 | +0.34 | +45.04 |
| Sn11 | -82.415 | +0.26 | -15.36 | -73.03 |
| Sn12 | -82.144 | -0.01 | -16.07 | -83.95 |
| Sn13 | -82.215 | +0.06 | -15.66 | -76.94 |
| Sn14 | -82.590 | +0.43 | -13.29 | -66.58 |
| Sn15 | -82.110 | -0.05 | +1.86 | +65.95 |
| Sn16 | -82.004 | -0.15 | +1.33 | +44.40 |
| Sn17 | -82.082 | -0.07 | +1.20 | +60.90 |
| Sn18 | -82.028 | -0.13 | +1.62 | +60.66 |
| Sn19 | -82.045 | -0.11 | +1.44 | +60.67 |
| Sn20 | -82.054 | -0.10 | +1.61 | +61.97 |
| Pb1 | -57.452 | +0.02 | +0.02 | +29.63 |
| Pb2 | -57.426 | -0.01 | -0.01 | +29.17 |
| Pb3 | -57.434 | 0.00 | -0.87 | +27.97 |
| Pb4 | -57.416 | -0.02 | +0.28 | +31.77 |
| C1 | -121.843 | -0.02 | -37.38 | -89.63 |
| C2 | -121.858 | 0.00 | -37.65 | -89.65 |
| C3 | -121.851 | -0.01 | -35.87 | -90.47 |
| C4 | -121.880 | +0.02 | -35.42 | -93.07 |
| O1 | -121.413 | +0.20 | +15.37 | -99.26 |
| O2 | -121.585 | +0.37 | +15.21 | -100.66 |
| O3 | -121.291 | +0.08 | +15.43 | -101.23 |
| O4 | -121.672 | +0.46 | +17.27 | -83.12 |
| O5 | -121.396 | +0.18 | +16.67 | -75.67 |
| O6 | -121.447 | +0.24 | +15.50 | -101.16 |
| O7 | -120.516 | -0.70 | +11.47 | -40.88 |
| O8 | -120.353 | -0.86 | +10.85 | -41.27 |
| O9 | -121.973 | +0.76 | +16.07 | -104.75 |
| O10 | -122.013 | +0.80 | +15.76 | -93.81 |
| O11 | -121.015 | -0.20 | +17.50 | -92.35 |
| O12 | -121.175 | -0.04 | +17.48 | -68.11 |
| O13 | -121.766 | +0.55 | +17.71 | -80.29 |
| O14 | -121.063 | -0.15 | +17.93 | -90.37 |
| O15 | -120.389 | -0.82 | +11.39 | -28.76 |
| O16 | -120.326 | -0.89 | +11.22 | -29.84 |

The Madelung potentials are Ewald sums over point charges at the other nuclei. A higher one binds electrons more tightly, but it leaves out the atom's own charge and the shapes of its neighbours, so it need not follow small shifts. Their energy, E = ½ Σ qV, is -9.35 eV per atom with the Bader charges and 49.24 with the nominal ones.

### Means over the orderings

The weights are scaled to add to one: 0.608 and 0.392. The spread is the weighted standard deviation.

| Element | Bader charge (e) | Spread between orderings (e) | Volume (Å³) |
| --- | --- | --- | --- |
| Sn | +0.530 | 0.002 | 27.48 |
| Pb | +0.202 | 0.012 | 32.95 |
| C | +2.319 | 0.001 | 3.26 |
| O | -1.293 | 0.000 | 14.92 |

| Pair | Distance (Å) | Least density (e/Å³) | Orderings that have it |
| --- | --- | --- | --- |
| C–O | 1.290 | 2.414 | F2-15 (P1) and F2-1 (P1) |
| Sn–O | 2.191 | 0.509 | F2-15 (P1) and F2-1 (P1) |
| Sn–Sn | 3.182 | 0.198 | F2-15 (P1) and F2-1 (P1) |
| Sn–Pb | 3.272 | 0.175 | F2-15 (P1) and F2-1 (P1) |
| Pb–Pb | 3.813 | 0.079 | F2-15 (P1) and F2-1 (P1) |

## Thermal expansion and heat capacity of polymorph F2

The phonons here are calculated in the learned interatomic potential that was used for the structure search.

A harmonic crystal doesn't expand. A real one does because its frequencies change with strain, so that straining it can lower the phonons' free energy at the cost of some elastic energy. Two routes are taken. The first expands to first order about the static structure, which gives every direction. The second finds the least of the free energy over several volumes, which also gives the bulk modulus against temperature, but it keeps the static shape of the cell at each volume. Neither includes the change of frequency that the phonons' own amplitudes bring.

Polymorph F2 is an ensemble of orderings. The values are for ordering F2-15 (P1, 44 atoms) and ordering F2-1 (P1, 44 atoms), which stand for 59% and 38% of its weight at 300 K, each for itself and for any uncalculated orderings that are assigned to it. Its values are their averages with those weights, scaled to add up to one, at every temperature, and a spread is their weighted standard deviation. Each is a periodic ordering, so disorder within a crystal isn't included.

### Ordering F2-15

The ordering (P1, 44 atoms) was taken from DFT and relaxed again in the learned potential, since phonons need a structure at rest in the forces that are used. Its volume went from 21.230 to 21.038 Å³ per atom, a change of −0.9%, and the furthest that an atom moved within the cell was 0.546 Å. The conventional cell is then a = 7.624, b = 8.535 and c = 14.466 Å, with α = 82.4°, β = 82.9° and γ = 88.7°.

The force constants come from moving each of the 44 atoms of the primitive cell by ±0.02 Å along three axes, in a supercell of 2024 atoms whose shortest repeat is 36.0 Å. On a mesh of 10×8×4 wave vectors, which avoids Γ, the frequencies reach 49.95 THz and average 9.18 THz. As interpolated, the lowest is imaginary, at 0.14i THz, and the 0.06% of the modes that are imaginary or under 0.1 THz are left out of every sum.

The softest interpolated modes were calculated again in supercells that hold their wave vectors, which are given in the conventional cell's reciprocal axes.

| q | Atoms in the supercell | Lowest mode as interpolated (THz) | Calculated directly (THz) |
| --- | --- | --- | --- |
| (0, 1/2, 1/2) | 88 | 0.22i | 0.18i |

The mesh's modes are spread as follows, per atom of the crystal. Each mode is divided among the elements by their shares of its kinetic energy.

| Frequency (THz) | All | C | O | Sn | Pb |
| --- | --- | --- | --- | --- | --- |
| 0.00 to 1.67 | 0.5864 | 0.0046 | 0.0300 | 0.3621 | 0.1896 |
| 1.67 to 3.33 | 0.7672 | 0.0110 | 0.0824 | 0.6029 | 0.0709 |
| 3.33 to 5.00 | 0.3864 | 0.0082 | 0.1037 | 0.2623 | 0.0121 |
| 5.00 to 6.66 | 0.2364 | 0.0115 | 0.1403 | 0.0845 | 0.0001 |
| 6.66 to 8.33 | 0.1555 | 0.0102 | 0.1163 | 0.0290 | 0.0000 |
| 8.33 to 9.99 | 0.1399 | 0.0078 | 0.1217 | 0.0104 | 0.0000 |
| 9.99 to 11.66 | 0.0455 | 0.0003 | 0.0415 | 0.0037 | 0.0000 |
| 13.32 to 14.99 | 0.0408 | 0.0002 | 0.0380 | 0.0026 | 0.0000 |
| 14.99 to 16.65 | 0.0402 | 0.0002 | 0.0377 | 0.0023 | 0.0000 |
| 16.65 to 18.32 | 0.0099 | 0.0000 | 0.0093 | 0.0006 | 0.0000 |
| 18.32 to 19.98 | 0.0455 | 0.0004 | 0.0432 | 0.0018 | 0.0000 |
| 19.98 to 21.65 | 0.1364 | 0.0095 | 0.1266 | 0.0003 | 0.0000 |
| 21.65 to 23.31 | 0.0455 | 0.0030 | 0.0423 | 0.0001 | 0.0000 |
| 23.31 to 24.98 | 0.0455 | 0.0357 | 0.0097 | 0.0000 | 0.0000 |
| 24.98 to 26.64 | 0.0455 | 0.0350 | 0.0104 | 0.0000 | 0.0000 |
| 29.97 to 31.64 | 0.0455 | 0.0034 | 0.0420 | 0.0000 | 0.0000 |
| 31.64 to 33.30 | 0.0455 | 0.0000 | 0.0454 | 0.0000 | 0.0000 |
| 36.63 to 38.30 | 0.0341 | 0.0242 | 0.0099 | 0.0000 | 0.0000 |
| 38.30 to 39.96 | 0.0114 | 0.0082 | 0.0032 | 0.0000 | 0.0000 |
| 41.63 to 43.30 | 0.0682 | 0.0508 | 0.0173 | 0.0001 | 0.0000 |
| 43.30 to 44.96 | 0.0227 | 0.0168 | 0.0059 | 0.0000 | 0.0000 |
| 48.29 to 49.96 | 0.0455 | 0.0315 | 0.0140 | 0.0000 | 0.0000 |

#### Heat capacity and entropy

With x = hν/kT, a mode adds k·x²eˣ/(eˣ − 1)² to the heat capacity, k[x/(eˣ − 1) − ln(1 − e⁻ˣ)] to the entropy, and hν/2 + kT ln(1 − e⁻ˣ) to the free energy. These are averaged over the mesh, and given per atom. The mean square frequency is 218.65 THz², which corresponds to a Debye temperature of (h/k)·√(5⟨ν²⟩/3) = 916 K.

| T (K) | Free energy (meV) | Energy (meV) | Entropy (k) | Cv (k) | Cv (J/(g K)) |
| --- | --- | --- | --- | --- | --- |
| 0 | 56.97 | 56.97 | 0.0000 | 0.0000 | 0.0000 |
| 30 | 56.55 | 57.74 | 0.4599 | 0.7216 | 0.0753 |
| 40 | 56.05 | 58.47 | 0.7032 | 0.9734 | 0.1015 |
| 50 | 55.34 | 59.40 | 0.9432 | 1.1789 | 0.1230 |
| 75 | 52.70 | 62.36 | 1.4958 | 1.5414 | 0.1608 |
| 100 | 48.95 | 65.95 | 1.9729 | 1.7706 | 0.1847 |
| 125 | 44.24 | 69.94 | 2.3858 | 1.9271 | 0.2010 |
| 150 | 38.70 | 74.22 | 2.7479 | 2.0427 | 0.2131 |
| 200 | 25.50 | 83.41 | 3.3600 | 2.2104 | 0.2306 |
| 250 | 9.90 | 93.21 | 3.8670 | 2.3335 | 0.2434 |
| 300 | −7.72 | 103.48 | 4.3014 | 2.4308 | 0.2536 |
| 350 | −27.09 | 114.13 | 4.6822 | 2.5101 | 0.2618 |
| 400 | −48.01 | 125.09 | 5.0218 | 2.5757 | 0.2687 |
| 450 | −70.32 | 136.31 | 5.3285 | 2.6305 | 0.2744 |
| 500 | −93.89 | 147.74 | 5.6081 | 2.6765 | 0.2792 |
| 600 | −144.40 | 171.13 | 6.1027 | 2.7481 | 0.2867 |
| 700 | −198.88 | 195.05 | 6.5304 | 2.7998 | 0.2921 |
| 800 | −256.80 | 219.35 | 6.9069 | 2.8379 | 0.2960 |
| 900 | −317.80 | 243.93 | 7.2429 | 2.8666 | 0.2990 |
| 1000 | −381.54 | 268.73 | 7.5461 | 2.8884 | 0.3013 |

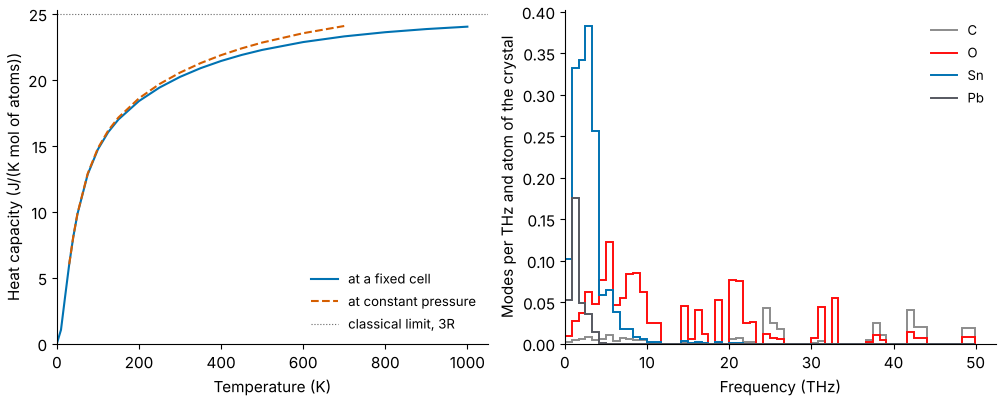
The lattice's heat capacity in ordering F2-15 (left), and the density of the phonons from which it comes, divided among the elements by their shares of each mode's kinetic energy (right). The curve at constant pressure ends before the strain from warming passes 1.7% in the mean or 3% in one direction.

#### Stiffness

The cell was strained by ±0.6% in each of the six Voigt directions, with shears as engineering strains, and its atoms were relaxed each time. x, y and z are the Cartesian axes in which the conventional cell's unit vectors are a = (1.000, 0.011, −0.017), b = (0.013, 1.000, −0.005), c = (0.140, 0.135, 0.981). Stresses are in GPa, and positive in tension.

| Strain | xx | yy | zz | yz | xz | xy | Energy (meV/atom) | Largest shift (Å) |
| --- | --- | --- | --- | --- | --- | --- | --- | --- |
| +xx | 0.266 | 0.206 | 0.041 | 0.001 | −0.003 | −0.014 | 0.106 | 0.018 |
| −xx | −0.279 | −0.212 | −0.040 | −0.001 | 0.004 | 0.017 | 0.109 | 0.016 |
| +yy | 0.206 | 0.281 | 0.070 | 0.003 | −0.006 | 0.012 | 0.113 | 0.020 |
| −yy | −0.212 | −0.294 | −0.073 | −0.004 | 0.006 | −0.012 | 0.115 | 0.020 |
| +zz | 0.038 | 0.068 | 0.162 | 0.004 | 0.005 | 0.006 | 0.066 | 0.023 |
| −zz | −0.041 | −0.073 | −0.170 | −0.004 | −0.001 | −0.006 | 0.068 | 0.023 |
| +yz | 0.002 | 0.003 | 0.004 | 0.059 | 0.002 | −0.002 | 0.025 | 0.014 |
| −yz | −0.002 | −0.004 | −0.005 | −0.059 | −0.001 | 0.001 | 0.025 | 0.015 |
| +xz | −0.004 | −0.006 | 0.002 | 0.001 | 0.014 | 0.009 | 0.008 | 0.020 |
| −xz | 0.005 | 0.006 | −0.002 | −0.002 | −0.012 | −0.009 | 0.005 | 0.024 |
| +xy | −0.017 | 0.013 | 0.007 | −0.002 | 0.010 | 0.059 | 0.023 | 0.026 |
| −xy | 0.015 | −0.012 | −0.006 | 0.001 | −0.009 | −0.059 | 0.023 | 0.025 |

Each column of the stiffness is the difference between two such stresses over 0.012. So C₁₁ = (0.266 − (−0.279))/0.012 = 45.4 GPa. Making the matrix symmetric and giving it the relaxed structure's symmetry changes no entry by more than 0.1 GPa.

| C (GPa) | xx | yy | zz | yz | xz | xy |
| --- | --- | --- | --- | --- | --- | --- |
| xx | 45.4 | 34.8 | 6.7 | 0.2 | −0.6 | −2.6 |
| yy | 34.8 | 47.9 | 11.8 | 0.6 | −1.0 | 2.0 |
| zz | 6.7 | 11.8 | 27.6 | 0.7 | 0.5 | 1.1 |
| yz | 0.2 | 0.6 | 0.7 | 9.8 | 0.2 | −0.2 |
| xz | −0.6 | −1.0 | 0.5 | 0.2 | 2.2 | 1.5 |
| xy | −2.6 | 2.0 | 1.1 | −0.2 | 1.5 | 9.8 |

Its least eigenvalue is 1.7 GPa, so it resists every strain. Its inverse is the compliance S, and one over the sum of S's upper left nine entries is the static bulk modulus under even pressure, 20.2 GPa.

#### Grüneisen parameters

The force constants were calculated again in each of the twelve strained cells. A mode with eigenvector e and angular frequency ω then has γᵢ = −⟨e|∂D/∂εᵢ|e⟩/(2ω²) = −∂ln ω/∂εᵢ, where D is the dynamical matrix, and its volume parameter is the mean of γ along x, y and z. The optical modes at Γ are these. Modes within 0.005 THz share their mean. No separate long-range electric term is added to the phonons, so the splitting of longitudinal from transverse optical modes is missing at Γ and rough near it.

| Mode | THz | Mostly | γ xx | γ yy | γ zz | γ volume |
| --- | --- | --- | --- | --- | --- | --- |
| 4 | 0.33 | Sn 70% | −3.42 | 4.80 | 8.10 | 3.16 |
| 5 | 0.56 | Sn 65% | 0.80 | 0.56 | 4.99 | 2.12 |
| 6 | 0.63 | Sn 83% | 0.57 | 1.79 | 4.65 | 2.34 |
| 7 | 0.80 | Pb 63% | −0.15 | 9.35 | 2.19 | 3.80 |
| 8 | 0.82 | Pb 63% | −0.37 | 4.09 | 1.89 | 1.87 |
| 9 | 0.86 | Pb 59% | 1.83 | 6.15 | 1.64 | 3.20 |
| 10 | 0.87 | Sn 77% | 0.60 | 2.75 | −0.32 | 1.01 |
| 11 | 0.95 | Pb 51% | 0.51 | 1.53 | 1.38 | 1.14 |
| 12 | 1.00 | Sn 54% | 1.27 | 2.41 | 3.30 | 2.33 |
| 13 | 1.08 | Sn 59% | 0.86 | 3.26 | 1.51 | 1.87 |
| 14 | 1.14 | Pb 56% | 0.75 | 1.77 | 0.75 | 1.09 |
| 15 | 1.19 | Sn 70% | 2.09 | 0.93 | 1.21 | 1.41 |
| 16 | 1.23 | Sn 64% | 1.46 | 2.44 | 1.00 | 1.63 |
| 17 | 1.28 | Sn 54% | 1.35 | 1.21 | 1.99 | 1.52 |
| 18 | 1.31 | Sn 60% | 1.94 | 1.52 | 0.49 | 1.32 |
| 19 | 1.32 | Sn 71% | 1.99 | 0.73 | 1.77 | 1.49 |
| 20 | 1.35 | Sn 55% | 1.86 | 2.77 | 0.60 | 1.75 |
| 21 | 1.40 | Sn 70% | 1.04 | 1.59 | 1.28 | 1.30 |
| 22 | 1.48 | Sn 82% | 1.47 | 2.12 | 0.16 | 1.25 |
| 23 | 1.53 | Sn 60% | 1.28 | 2.83 | 0.74 | 1.62 |
| 24 | 1.54 | Sn 71% | 2.10 | 0.84 | 0.49 | 1.14 |
| 25 | 1.59 | Sn 68% | 1.34 | 1.80 | 0.09 | 1.08 |
| 26 | 1.65 | Sn 57% | 1.47 | 2.35 | 0.41 | 1.41 |
| 27 | 1.66 | Sn 74% | 0.35 | 1.41 | 0.71 | 0.82 |
| 28 | 1.71 | Sn 66% | 0.98 | 1.83 | 0.70 | 1.17 |
| 29 | 1.77 | Sn 75% | 0.88 | 2.02 | 0.20 | 1.04 |
| 30 | 1.84 | Sn 80% | 1.24 | 2.35 | 0.22 | 1.27 |
| 31 | 1.88 | Sn 76% | 0.90 | 1.96 | −0.17 | 0.90 |
| 32 | 1.91 | Sn 82% | 1.30 | 1.59 | 0.76 | 1.22 |
| 33 | 2.05 | Sn 91% | 1.06 | 2.26 | 0.32 | 1.21 |
| 34 | 2.06 | Sn 97% | 1.50 | 3.02 | 0.36 | 1.63 |
| 35 | 2.13 | Sn 77% | 1.00 | 1.06 | 0.84 | 0.97 |
| 36 | 2.17 | Sn 83% | 1.38 | 1.89 | 0.22 | 1.17 |
| 37 | 2.20 | Sn 88% | 1.98 | 1.86 | 0.51 | 1.45 |
| 38 | 2.24 | Sn 92% | 2.04 | 2.07 | 0.67 | 1.59 |
| 39 | 2.29 | Sn 73% | 0.56 | 1.41 | 0.52 | 0.83 |
| 40 | 2.33 | Sn 70% | 1.27 | 1.00 | 0.04 | 0.77 |
| 41 | 2.44 | Sn 66% | 0.66 | 1.45 | 0.24 | 0.78 |
| 42 | 2.54 | Sn 80% | 0.79 | 2.13 | 0.25 | 1.06 |
| 43 | 2.57 | Sn 85% | 1.09 | 1.78 | 0.52 | 1.13 |
| 44 | 2.62 | Sn 83% | 1.09 | 2.76 | 0.33 | 1.39 |
| 45 | 2.65 | Sn 86% | 1.43 | 2.15 | 0.57 | 1.38 |
| 46 | 2.71 | Sn 89% | 1.37 | 2.60 | 0.65 | 1.54 |
| 47 | 2.76 | Sn 84% | 1.56 | 1.78 | 0.44 | 1.26 |
| 48 | 2.82 | Sn 79% | 1.40 | 1.41 | 0.13 | 0.98 |
| 49 | 2.85 | Sn 71% | 1.24 | 1.01 | −0.05 | 0.73 |
| 50 | 2.92 | Sn 76% | 2.65 | 1.99 | 0.32 | 1.65 |
| 51 | 2.93 | O 51% | 2.81 | 0.85 | 0.34 | 1.33 |
| 52 | 3.01 | Sn 82% | 1.55 | 1.49 | 0.55 | 1.20 |
| 53 | 3.09 | Sn 68% | 1.22 | 0.79 | 0.31 | 0.77 |
| 54 | 3.11 | Sn 83% | 1.81 | 1.67 | 0.40 | 1.29 |
| 55 | 3.15 | Sn 86% | 1.75 | 1.87 | 0.17 | 1.27 |
| 56 | 3.21 | Sn 55% | 1.28 | 1.86 | −0.23 | 0.97 |
| 57 | 3.26 | Sn 93% | 1.27 | 1.74 | 0.63 | 1.21 |
| 58 | 3.28 | Sn 87% | 2.56 | 2.02 | 0.35 | 1.64 |
| 59 | 3.32 | Sn 57% | 1.34 | 0.84 | −0.19 | 0.66 |
| 60 | 3.36 | Sn 95% | 2.14 | 2.20 | 0.64 | 1.66 |
| 61 | 3.41 | Sn 91% | 2.06 | 2.08 | 0.67 | 1.60 |
| 62 | 3.48 | Sn 88% | 1.23 | 1.21 | 0.68 | 1.04 |
| 63 | 3.50 | Sn 59% | 1.81 | 0.43 | 0.23 | 0.82 |
| 64 | 3.56 | Sn 78% | 1.28 | 1.25 | 0.72 | 1.08 |
| 65 | 3.63 | Sn 64% | 0.48 | 0.34 | 0.09 | 0.31 |
| 66 | 3.80 | Sn 64% | 1.05 | 1.14 | 0.31 | 0.83 |
| 67 | 3.84 | Sn 92% | −0.02 | 0.25 | 0.37 | 0.20 |
| 68 | 3.90 | Sn 59% | 0.60 | 0.10 | 0.34 | 0.35 |
| 69 | 3.96 | Sn 92% | 0.53 | 0.73 | 0.92 | 0.73 |
| 70 | 4.07 | Sn 96% | 0.58 | 0.91 | 0.46 | 0.65 |
| 71 | 4.11 | Sn 94% | 0.45 | 0.68 | 0.77 | 0.63 |
| 72 | 4.20 | Sn 70% | 0.44 | 0.04 | 0.06 | 0.18 |
| 73 | 4.29 | Sn 56% | 0.09 | 0.31 | −0.22 | 0.06 |
| 74 | 4.44 | O 58% | 1.65 | 1.08 | 0.11 | 0.95 |
| 75 | 4.57 | O 58% | 0.32 | 1.09 | −0.21 | 0.40 |
| 76 | 4.80 | O 68% | 1.41 | 0.44 | −0.48 | 0.46 |
| 77 | 4.92 | O 63% | 0.59 | −0.14 | 0.00 | 0.15 |
| 78 | 5.04 | Sn 49% | 0.61 | −0.05 | −0.33 | 0.07 |
| 79 | 5.17 | O 54% | 0.62 | 0.06 | −0.07 | 0.20 |
| 80 | 5.30 | O 52% | 0.50 | 0.12 | −0.41 | 0.07 |
| 81 | 5.35 | O 71% | 0.36 | 0.86 | −0.16 | 0.35 |
| 82 | 5.50 | O 74% | 0.94 | 1.66 | −0.30 | 0.77 |
| 83 | 5.66 | O 57% | 0.39 | 1.03 | −0.13 | 0.43 |
| 84 | 5.82 | O 72% | −0.19 | 0.37 | −0.39 | −0.07 |
| 85 | 5.93 | Sn 52% | 0.14 | 0.11 | −0.42 | −0.06 |
| 86 | 6.10 | Sn 62% | 0.26 | 0.06 | −0.31 | 0.00 |
| 87 | 6.48 | O 74% | 0.24 | 0.39 | −0.58 | 0.02 |
| 88 | 6.67 | O 73% | −0.46 | −0.30 | −0.72 | −0.49 |
| 89 | 7.14 | O 62% | −0.26 | −0.19 | −0.51 | −0.32 |
| 90 | 7.41 | O 75% | −0.06 | 0.11 | 0.04 | 0.03 |
| 91 | 7.66 | O 73% | 0.06 | 0.24 | 0.07 | 0.12 |
| 92 | 7.90 | O 76% | −0.08 | −0.28 | −0.16 | −0.17 |
| 93 | 8.08 | O 86% | 0.04 | 0.52 | −0.31 | 0.08 |
| 94 | 8.30 | O 77% | 0.07 | 0.41 | 0.43 | 0.30 |
| 95 | 8.53 | O 87% | −0.07 | 0.10 | 0.29 | 0.10 |
| 96 | 8.93 | O 91% | −0.16 | 0.25 | 0.21 | 0.10 |
| 97 | 9.05 | O 85% | −0.14 | −0.20 | 0.17 | −0.05 |
| 98 | 9.14 | O 90% | 0.03 | −0.09 | 0.22 | 0.05 |
| 99 | 9.33 | O 86% | 0.03 | −0.36 | −0.25 | −0.19 |
| 100 | 9.67 | O 84% | −0.37 | −0.48 | −0.48 | −0.45 |
| 101 | 10.66 | O 90% | −0.04 | −0.62 | −0.22 | −0.29 |
| 102 | 11.45 | O 92% | 0.49 | −0.38 | 0.07 | 0.06 |
| 103 | 14.45 | O 93% | 0.37 | 0.52 | −0.07 | 0.27 |
| 104 | 14.81 | O 93% | 0.38 | 0.12 | −0.31 | 0.06 |
| 105 | 15.85 | O 94% | 0.41 | 0.11 | 0.15 | 0.22 |
| 106 | 16.29 | O 94% | 0.38 | 0.20 | 0.11 | 0.23 |
| 107 | 18.40 | O 96% | 0.37 | 0.14 | −0.01 | 0.17 |
| 108 | 18.65 | O 95% | 0.44 | 0.18 | −0.07 | 0.18 |
| 109 | 20.27 | O 95% | −0.06 | −0.03 | −0.01 | −0.03 |
| 110 | 20.56 | O 93% | 0.03 | 0.19 | −0.05 | 0.05 |
| 111 | 20.66 | O 93% | 0.07 | 0.09 | 0.00 | 0.06 |
| 112 | 20.84 | O 91% | 0.02 | 0.16 | −0.08 | 0.04 |
| 113 | 21.06 | O 94% | −0.03 | 0.17 | 0.02 | 0.05 |
| 114 | 21.61 | O 91% | 0.05 | 0.20 | 0.11 | 0.12 |
| 115 | 22.28 | O 92% | 0.12 | 0.07 | 0.05 | 0.08 |
| 116 | 22.95 | O 94% | 0.11 | 0.25 | 0.03 | 0.13 |
| 117 | 24.34 | C 79% | −0.05 | 0.01 | −0.02 | −0.02 |
| 118 | 24.41 | C 78% | −0.07 | 0.05 | −0.04 | −0.02 |
| 119 | 25.31 | C 78% | −0.03 | −0.10 | −0.09 | −0.07 |
| 120 | 25.81 | C 76% | −0.02 | −0.02 | −0.03 | −0.02 |
| 121 | 30.80 | O 91% | 0.40 | 0.55 | 0.12 | 0.35 |
| 122 | 31.13 | O 94% | 0.27 | 0.35 | 0.05 | 0.23 |
| 123 | 32.93 | O 100% | 0.00 | 0.08 | 0.01 | 0.03 |
| 124 | 33.05 | O 100% | −0.01 | 0.08 | −0.02 | 0.02 |
| 125 | 37.41 | C 70% | 0.31 | 0.45 | 0.06 | 0.27 |
| 126 | 38.40 | C 72% | 0.32 | 0.48 | 0.03 | 0.27 |
| 127 | 41.76 | C 75% | 0.02 | 0.14 | −0.10 | 0.02 |
| 128 | 42.13 | C 75% | −0.04 | 0.03 | 0.04 | 0.01 |
| 129 | 42.57 | C 75% | 0.01 | 0.18 | −0.07 | 0.04 |
| 130 | 43.45 | C 74% | −0.02 | 0.25 | −0.12 | 0.04 |
| 131 | 48.59 | C 69% | −0.21 | −0.35 | −0.04 | −0.20 |
| 132 | 49.84 | C 70% | −0.21 | −0.29 | −0.14 | −0.21 |

Over the whole mesh, with the branches numbered by frequency at each wave vector:

| Branch | Range (THz) | Mean γ | Its standard deviation | Heat capacity at 300 K (k) | Mostly |
| --- | --- | --- | --- | --- | --- |
| 1 | 0.14i to 0.57 | 1.99 | 2.52 | 0.925 | Sn 66% |
| 2 | 0.16 to 0.62 | 2.02 | 0.60 | 0.999 | Sn 63% |
| 3 | 0.29 to 0.70 | 1.93 | 0.53 | 0.999 | Sn 63% |
| 4 | 0.37 to 0.77 | 1.89 | 0.52 | 0.999 | Sn 60% |
| 5 | 0.55 to 0.82 | 1.91 | 0.60 | 0.999 | Sn 62% |
| 6 | 0.60 to 0.88 | 1.88 | 0.46 | 0.999 | Sn 60% |
| 7 | 0.75 to 0.94 | 1.78 | 0.45 | 0.998 | Sn 56% |
| 8 | 0.82 to 0.98 | 1.74 | 0.39 | 0.998 | Sn 52% |
| 9 | 0.85 to 1.01 | 1.68 | 0.39 | 0.998 | Sn 49% |
| 10 | 0.88 to 1.03 | 1.67 | 0.34 | 0.998 | Sn 50% |
| 11 | 0.93 to 1.07 | 1.71 | 0.29 | 0.998 | Sn 55% |
| 12 | 0.98 to 1.11 | 1.63 | 0.34 | 0.998 | Sn 55% |
| 13 | 1.05 to 1.16 | 1.50 | 0.22 | 0.997 | Sn 55% |
| 14 | 1.10 to 1.19 | 1.49 | 0.27 | 0.997 | Sn 56% |
| 15 | 1.13 to 1.24 | 1.46 | 0.23 | 0.997 | Sn 60% |
| 16 | 1.18 to 1.28 | 1.55 | 0.23 | 0.997 | Sn 63% |
| 17 | 1.22 to 1.32 | 1.54 | 0.26 | 0.997 | Sn 66% |
| 18 | 1.25 to 1.36 | 1.53 | 0.23 | 0.996 | Sn 67% |
| 19 | 1.29 to 1.39 | 1.45 | 0.18 | 0.996 | Sn 67% |
| 20 | 1.35 to 1.42 | 1.34 | 0.20 | 0.996 | Sn 68% |
| 21 | 1.38 to 1.47 | 1.41 | 0.18 | 0.996 | Sn 73% |
| 22 | 1.42 to 1.49 | 1.42 | 0.20 | 0.995 | Sn 72% |
| 23 | 1.47 to 1.55 | 1.39 | 0.18 | 0.995 | Sn 70% |
| 24 | 1.52 to 1.59 | 1.37 | 0.21 | 0.995 | Sn 68% |
| 25 | 1.56 to 1.64 | 1.38 | 0.20 | 0.995 | Sn 67% |
| 26 | 1.61 to 1.72 | 1.40 | 0.20 | 0.994 | Sn 67% |
| 27 | 1.66 to 1.76 | 1.26 | 0.24 | 0.994 | Sn 72% |
| 28 | 1.71 to 1.79 | 1.32 | 0.19 | 0.993 | Sn 74% |
| 29 | 1.76 to 1.83 | 1.33 | 0.16 | 0.993 | Sn 78% |
| 30 | 1.81 to 1.87 | 1.22 | 0.17 | 0.993 | Sn 80% |
| 31 | 1.86 to 2.01 | 1.31 | 0.17 | 0.992 | Sn 79% |
| 32 | 1.89 to 2.08 | 1.20 | 0.13 | 0.992 | Sn 76% |
| 33 | 1.95 to 2.13 | 1.22 | 0.16 | 0.991 | Sn 81% |
| 34 | 2.03 to 2.18 | 1.26 | 0.18 | 0.991 | Sn 79% |
| 35 | 2.08 to 2.25 | 1.29 | 0.19 | 0.990 | Sn 77% |
| 36 | 2.16 to 2.30 | 1.13 | 0.18 | 0.989 | Sn 82% |
| 37 | 2.19 to 2.34 | 1.13 | 0.20 | 0.989 | Sn 83% |
| 38 | 2.25 to 2.40 | 1.16 | 0.25 | 0.988 | Sn 82% |
| 39 | 2.29 to 2.41 | 1.07 | 0.20 | 0.988 | Sn 79% |
| 40 | 2.30 to 2.46 | 1.15 | 0.19 | 0.988 | Sn 81% |
| 41 | 2.37 to 2.52 | 1.15 | 0.20 | 0.987 | Sn 80% |
| 42 | 2.42 to 2.54 | 1.19 | 0.21 | 0.987 | Sn 83% |
| 43 | 2.48 to 2.61 | 1.35 | 0.16 | 0.986 | Sn 87% |
| 44 | 2.54 to 2.66 | 1.23 | 0.23 | 0.986 | Sn 81% |
| 45 | 2.58 to 2.69 | 1.22 | 0.25 | 0.985 | Sn 79% |
| 46 | 2.62 to 2.72 | 1.49 | 0.18 | 0.985 | Sn 85% |
| 47 | 2.67 to 2.81 | 1.23 | 0.16 | 0.984 | Sn 84% |
| 48 | 2.74 to 2.83 | 1.10 | 0.23 | 0.984 | Sn 77% |
| 49 | 2.78 to 2.88 | 1.27 | 0.25 | 0.983 | Sn 83% |
| 50 | 2.82 to 2.98 | 1.43 | 0.20 | 0.982 | Sn 85% |
| 51 | 2.89 to 3.01 | 1.26 | 0.15 | 0.982 | Sn 71% |
| 52 | 2.92 to 3.05 | 1.27 | 0.15 | 0.981 | Sn 72% |
| 53 | 2.99 to 3.09 | 1.26 | 0.23 | 0.981 | Sn 77% |
| 54 | 3.02 to 3.11 | 1.12 | 0.27 | 0.980 | Sn 67% |
| 55 | 3.05 to 3.15 | 1.31 | 0.30 | 0.980 | Sn 75% |
| 56 | 3.07 to 3.22 | 1.17 | 0.22 | 0.979 | Sn 71% |
| 57 | 3.14 to 3.25 | 1.29 | 0.22 | 0.979 | Sn 73% |
| 58 | 3.20 to 3.29 | 1.26 | 0.31 | 0.978 | Sn 85% |
| 59 | 3.21 to 3.33 | 0.86 | 0.33 | 0.977 | Sn 71% |
| 60 | 3.29 to 3.37 | 1.36 | 0.28 | 0.977 | Sn 86% |
| 61 | 3.35 to 3.46 | 0.99 | 0.21 | 0.975 | Sn 80% |
| 62 | 3.38 to 3.49 | 0.93 | 0.16 | 0.975 | Sn 75% |
| 63 | 3.43 to 3.52 | 0.99 | 0.18 | 0.974 | Sn 76% |
| 64 | 3.51 to 3.59 | 0.94 | 0.18 | 0.974 | Sn 74% |
| 65 | 3.56 to 3.66 | 0.73 | 0.28 | 0.973 | Sn 72% |
| 66 | 3.77 to 3.91 | 0.48 | 0.11 | 0.969 | Sn 61% |
| 67 | 3.84 to 3.93 | 0.43 | 0.10 | 0.968 | Sn 89% |
| 68 | 3.88 to 3.95 | 0.51 | 0.08 | 0.968 | Sn 87% |
| 69 | 3.93 to 4.05 | 0.53 | 0.07 | 0.967 | Sn 83% |
| 70 | 4.00 to 4.08 | 0.54 | 0.08 | 0.966 | Sn 91% |
| 71 | 4.05 to 4.15 | 0.52 | 0.08 | 0.965 | Sn 83% |
| 72 | 4.12 to 4.26 | 0.38 | 0.11 | 0.964 | Sn 64% |
| 73 | 4.28 to 4.41 | 0.28 | 0.12 | 0.961 | Sn 50% |
| 74 | 4.45 to 4.60 | 0.64 | 0.19 | 0.957 | O 59% |
| 75 | 4.57 to 4.75 | 0.37 | 0.16 | 0.954 | O 55% |
| 76 | 4.81 to 4.92 | 0.22 | 0.14 | 0.951 | O 59% |
| 77 | 4.92 to 5.07 | 0.23 | 0.10 | 0.949 | O 63% |
| 78 | 5.01 to 5.21 | 0.24 | 0.12 | 0.946 | O 53% |
| 79 | 5.10 to 5.27 | 0.27 | 0.16 | 0.944 | O 63% |
| 80 | 5.26 to 5.35 | 0.05 | 0.12 | 0.942 | O 55% |
| 81 | 5.34 to 5.44 | 0.17 | 0.10 | 0.941 | O 63% |
| 82 | 5.45 to 5.53 | 0.60 | 0.10 | 0.938 | O 73% |
| 83 | 5.57 to 5.71 | 0.31 | 0.11 | 0.935 | O 64% |
| 84 | 5.77 to 5.85 | 0.08 | 0.09 | 0.931 | O 67% |
| 85 | 5.94 to 6.04 | −0.02 | 0.06 | 0.927 | Sn 52% |
| 86 | 6.11 to 6.23 | 0.06 | 0.05 | 0.922 | Sn 61% |
| 87 | 6.43 to 6.52 | −0.11 | 0.05 | 0.915 | O 77% |
| 88 | 6.67 to 6.86 | −0.22 | 0.11 | 0.908 | O 75% |
| 89 | 7.02 to 7.18 | −0.52 | 0.10 | 0.899 | O 65% |
| 90 | 7.39 to 7.52 | 0.04 | 0.02 | 0.890 | O 70% |
| 91 | 7.58 to 7.79 | 0.00 | 0.09 | 0.883 | O 74% |
| 92 | 7.78 to 8.00 | −0.01 | 0.10 | 0.879 | O 80% |
| 93 | 7.92 to 8.12 | 0.04 | 0.03 | 0.874 | O 82% |
| 94 | 8.20 to 8.37 | 0.22 | 0.05 | 0.866 | O 79% |
| 95 | 8.40 to 8.54 | 0.11 | 0.02 | 0.860 | O 86% |
| 96 | 8.72 to 8.94 | 0.07 | 0.03 | 0.849 | O 90% |
| 97 | 9.04 to 9.10 | −0.01 | 0.03 | 0.842 | O 86% |
| 98 | 9.13 to 9.21 | 0.00 | 0.04 | 0.838 | O 88% |
| 99 | 9.29 to 9.38 | −0.14 | 0.06 | 0.833 | O 86% |
| 100 | 9.49 to 9.90 | −0.40 | 0.02 | 0.825 | O 87% |
| 101 | 10.46 to 10.73 | −0.30 | 0.01 | 0.792 | O 90% |
| 102 | 11.26 to 11.52 | 0.05 | 0.00 | 0.764 | O 92% |
| 103 | 14.30 to 14.63 | 0.26 | 0.01 | 0.652 | O 93% |
| 104 | 14.64 to 15.12 | 0.06 | 0.02 | 0.637 | O 93% |
| 105 | 15.86 to 16.24 | 0.21 | 0.02 | 0.592 | O 94% |
| 106 | 16.30 to 16.92 | 0.23 | 0.02 | 0.574 | O 94% |
| 107 | 18.40 to 18.81 | 0.18 | 0.02 | 0.502 | O 95% |
| 108 | 18.59 to 19.07 | 0.18 | 0.01 | 0.493 | O 95% |
| 109 | 20.27 to 20.38 | −0.02 | 0.02 | 0.443 | O 95% |
| 110 | 20.51 to 20.56 | 0.04 | 0.02 | 0.436 | O 93% |
| 111 | 20.57 to 20.66 | 0.05 | 0.01 | 0.434 | O 93% |
| 112 | 20.83 to 20.85 | 0.04 | 0.00 | 0.426 | O 91% |
| 113 | 21.06 to 21.08 | 0.05 | 0.00 | 0.419 | O 94% |
| 114 | 21.60 to 21.61 | 0.12 | 0.00 | 0.402 | O 91% |
| 115 | 22.28 to 22.30 | 0.08 | 0.00 | 0.381 | O 92% |
| 116 | 22.95 to 22.98 | 0.12 | 0.00 | 0.361 | O 94% |
| 117 | 24.34 to 24.38 | −0.02 | 0.00 | 0.321 | C 79% |
| 118 | 24.40 to 24.44 | −0.02 | 0.00 | 0.320 | C 78% |
| 119 | 25.31 to 25.33 | −0.07 | 0.00 | 0.296 | C 78% |
| 120 | 25.81 to 25.82 | −0.02 | 0.00 | 0.283 | C 76% |
| 121 | 30.80 to 30.89 | 0.37 | 0.01 | 0.178 | O 91% |
| 122 | 31.08 to 31.13 | 0.21 | 0.01 | 0.173 | O 94% |
| 123 | 32.93 to 32.95 | 0.04 | 0.00 | 0.144 | O 100% |
| 124 | 33.03 to 33.05 | 0.01 | 0.00 | 0.143 | O 100% |
| 125 | 37.40 to 37.82 | 0.30 | 0.02 | 0.089 | C 70% |
| 126 | 38.12 to 38.45 | 0.26 | 0.02 | 0.082 | C 72% |
| 127 | 41.77 to 41.95 | 0.03 | 0.01 | 0.055 | C 74% |
| 128 | 42.12 to 42.21 | 0.00 | 0.01 | 0.054 | C 75% |
| 129 | 42.58 to 42.77 | 0.03 | 0.01 | 0.051 | C 74% |
| 130 | 43.39 to 43.53 | 0.03 | 0.00 | 0.046 | C 74% |
| 131 | 48.60 to 48.70 | −0.20 | 0.00 | 0.025 | C 69% |
| 132 | 49.71 to 49.95 | −0.21 | 0.00 | 0.022 | C 70% |

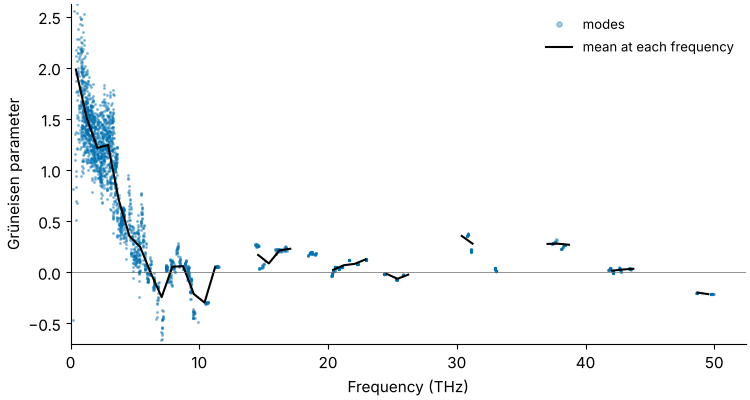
The volume Grüneisen parameters of 2,500 modes of ordering F2-15 picked at random from the mesh, of which 16 lie outside the plot. A positive one softens as the crystal swells. Modes with a negative one hold 9.2% of the heat capacity at 300 K.

#### Expansion to first order

Warming at a fixed cell builds up a thermal pressure, positive in compression, whose slope with temperature is Σ c·γᵢ/V over the modes, where c is a mode's heat capacity. Letting the cell yield turns that into α = S·Σ c·γ/V. At 300 K, Cv = 2.4308 k per atom and V = 21.038 Å³ per atom, so Cv/V = 1.5952 MPa/K.

| Direction | γ, weighted by heat capacity | Thermal pressure's slope (MPa/K) | α (10⁻⁶/K) |
| --- | --- | --- | --- |
| xx | 1.006 | 1.604 | 6.25 |
| yy | 1.210 | 1.930 | 34.92 |
| zz | 0.426 | 0.680 | 8.81 |
| yz | 0.005 | 0.007 | −3.11 |
| xz | −0.021 | −0.034 | 16.90 |
| xy | −0.078 | −0.125 | −21.92 |

The first three add up to a volume coefficient of 50.0×10⁻⁶/K, and the shears are engineering strains. The tensor's principal values are −2.6, 13.3, 39.2×10⁻⁶/K. Zero-point motion alone swells the static cell by 0.23% in volume. The heat capacity at constant pressure adds T·V·α·C·α, which is 0.0391 k per atom at 300 K.

| T (K) | γ = αBV/Cv | α along a (10⁻⁶/K) | along b | along c | α volume | Volume over the static one (%) | Cp (J/(K mol of atoms)) |
| --- | --- | --- | --- | --- | --- | --- | --- |
| 30 | 1.163 | −4.75 | 21.20 | 11.02 | 27.24 | 0.272 | 6.010 |
| 40 | 1.065 | −2.59 | 24.87 | 11.81 | 33.64 | 0.303 | 8.112 |
| 50 | 0.995 | −0.80 | 27.34 | 12.17 | 38.07 | 0.339 | 9.832 |
| 75 | 0.879 | 1.92 | 30.81 | 12.20 | 43.99 | 0.442 | 12.876 |
| 100 | 0.810 | 3.22 | 32.47 | 11.93 | 46.54 | 0.556 | 14.813 |
| 125 | 0.764 | 3.95 | 33.34 | 11.66 | 47.81 | 0.674 | 16.144 |
| 150 | 0.732 | 4.43 | 33.82 | 11.45 | 48.53 | 0.795 | 17.135 |
| 200 | 0.687 | 5.07 | 34.28 | 11.13 | 49.31 | 1.039 | 18.588 |
| 250 | 0.656 | 5.47 | 34.50 | 10.90 | 49.72 | 1.287 | 19.669 |
| 300 | 0.633 | 5.73 | 34.65 | 10.73 | 49.98 | 1.536 | 20.536 |
| 350 | 0.615 | 5.90 | 34.78 | 10.59 | 50.15 | 1.787 | 21.253 |
| 400 | 0.601 | 6.01 | 34.89 | 10.47 | 50.27 | 2.038 | 21.856 |
| 450 | 0.590 | 6.08 | 34.99 | 10.38 | 50.36 | 2.289 | 22.370 |
| 500 | 0.580 | 6.13 | 35.08 | 10.30 | 50.42 | 2.541 | 22.810 |
| 600 | 0.566 | 6.18 | 35.22 | 10.17 | 50.51 | 3.046 | 23.520 |
| 700 | 0.556 | 6.20 | 35.33 | 10.08 | 50.56 | 3.551 | 24.066 |

Under 30 K the mesh is too coarse for the few modes that count. By 800 K the strain from warming has passed 1.7% in the mean or 3% in one direction, and a theory of first order gives no value.

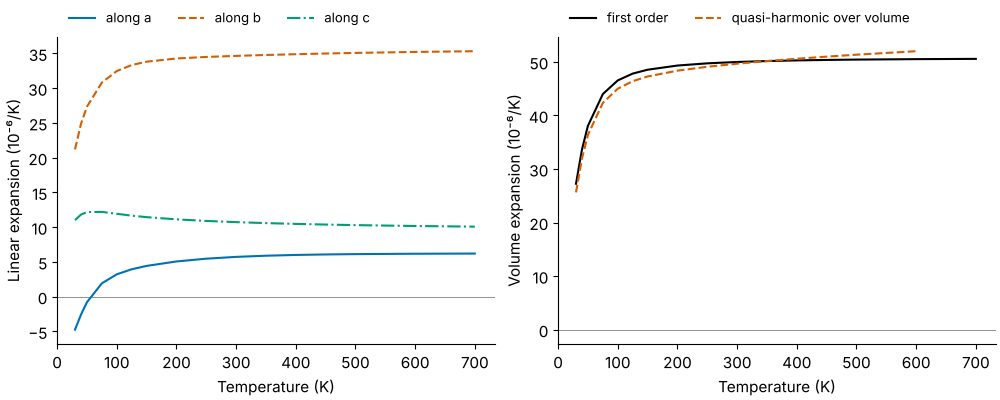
The coefficients of thermal expansion of ordering F2-15, along the conventional cell's axes to first order (left) and of its volume (right). The first-order curves end before the strain from warming passes 1.7% in the mean or 3% in one direction. The quasi-harmonic curve ends where its least free energy leaves the volumes in the fit, or at 1,000 K.

#### The quasi-harmonic approximation over volume

At each of these volumes the cell's shape and the atoms were relaxed in the static potential, and the phonons were calculated again. Energies are in meV per atom, the static one being measured from the static minimum.

| Change (%) | Volume (Å³/atom) | Static energy | Static pressure (GPa) | Lowest mode (THz) | Mean (THz) | Phonons' free energy at 0 K | 300 K | 600 K | 900 K | In the fit |
| --- | --- | --- | --- | --- | --- | --- | --- | --- | --- | --- |
| −3.5 | 20.302 | 1.80 | 0.825 | 0.11i | 9.224 | 57.22 | −6.34 | −141.69 | −313.75 | yes |
| −2.0 | 20.617 | 0.56 | 0.439 | 0.09i | 9.205 | 57.10 | −6.94 | −142.86 | −315.50 | yes |
| −1.0 | 20.828 | 0.14 | 0.210 | 0.08i | 9.194 | 57.03 | −7.35 | −143.67 | −316.70 | yes |
| 0.0 | 21.038 | 0.00 | 0.000 | 0.13i | 9.184 | 56.97 | −7.72 | −144.40 | −317.79 | yes |
| 1.0 | 21.249 | 0.13 | −0.193 | 0.15i | 9.173 | 56.91 | −8.12 | −145.17 | −318.93 | yes |
| 2.0 | 21.459 | 0.50 | −0.365 | 0.12i | 9.165 | 56.85 | −8.52 | −145.96 | −320.12 | yes |
| 3.5 | 21.775 | 1.44 | −0.591 | 0.15i | 9.155 | 56.79 | −9.00 | −146.92 | −321.54 | yes |
| 5.0 | 22.090 | 2.79 | −0.771 | 0.16i | 9.147 | 56.74 | −9.51 | −147.88 | −322.93 | no |
| 7.0 | 22.511 | 4.81 | −0.906 | 0.20i | 9.159 | 56.82 | −9.92 | −148.77 | −324.28 | no |
| 9.5 | 23.037 | 8.12 | −1.105 | 0.26i | 9.155 | 56.80 | −10.24 | −149.37 | −325.15 | no |

Modes that are imaginary or under 0.1 THz are left out of the sums, and take their entropy with them. So the fit uses the longest run of volumes round the static one in which a real lowest mode keeps a third of its frequency, the share that is left out changes by under 0.05%, the cell relaxed, and the results lie on smooth curves.

The static energy is fitted by a third-order Birch–Murnaghan curve, which gives the calculated pressures within 0.01 GPa, and the phonons' free energy by a parabola, which misses it at 300 K by at most 0.035 meV per atom. Their sum F is least at the equilibrium volume. There B = V·∂²F/∂V², α = (∂s/∂V)/B with s the entropy, and Cp = Cv + T·V·B·α².

| T (K) | Volume (Å³/atom) | B (GPa) | α volume (10⁻⁶/K) | The same to first order | Cp (J/(K mol of atoms)) |
| --- | --- | --- | --- | --- | --- |
| 0 | 21.0864 | 20.1 | 0.0 | 0.0 | 0.000 |
| 50 | 21.1074 | 19.9 | 36.4 | 38.1 | 9.835 |
| 75 | 21.1284 | 19.7 | 42.3 | 44.0 | 12.861 |
| 100 | 21.1512 | 19.5 | 45.0 | 46.5 | 14.780 |
| 125 | 21.1755 | 19.4 | 46.4 | 47.8 | 16.095 |
| 150 | 21.2005 | 19.2 | 47.3 | 48.5 | 17.070 |
| 200 | 21.2514 | 18.9 | 48.4 | 49.3 | 18.494 |
| 250 | 21.3029 | 18.6 | 49.1 | 49.7 | 19.546 |
| 300 | 21.3555 | 18.3 | 49.7 | 50.0 | 20.384 |
| 350 | 21.4089 | 18.0 | 50.1 | 50.1 | 21.073 |
| 400 | 21.4631 | 17.7 | 50.6 | 50.3 | 21.647 |
| 450 | 21.5175 | 17.4 | 51.0 | 50.4 | 22.132 |
| 500 | 21.5728 | 17.2 | 51.3 | 50.4 | 22.543 |
| 600 | 21.6843 | 16.6 | 52.0 | 50.5 | 23.194 |

By 700 K the least free energy has left the volumes in the fit, and no value is given.

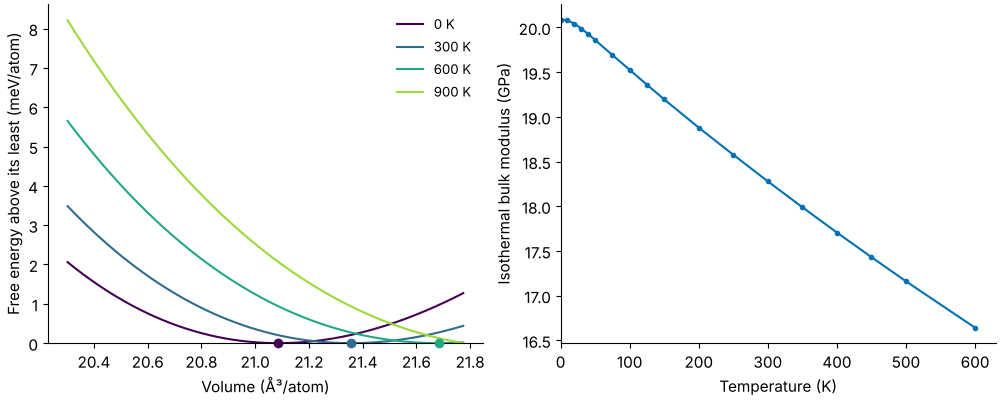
The fitted quasi-harmonic free energy of ordering F2-15 against volume, each curve measured from its own lowest value, with a dot on each minimum that lies inside the range (left). The bulk modulus is the curvature at the minimum (right).

#### Error bars

The first-order calculation was repeated with a supercell of 836 atoms, a mesh of 6×6×4 and strains of ±1.0%. Its lowest mode is 0.13i THz. At 300 K the two runs give the following.

| Run | α along a (10⁻⁶/K) | along b | along c | α volume | γ = αBV/Cv | Static B (GPa) | Cp (J/(K mol of atoms)) | Entropy (J/(K mol of atoms)) |
| --- | --- | --- | --- | --- | --- | --- | --- | --- |
| Main | 5.73 | 34.65 | 10.73 | 49.98 | 0.63 | 20.22 | 20.54 | 35.76 |
| Repeated | 8.01 | 29.28 | 16.77 | 47.26 | 0.60 | 20.19 | 20.52 | 35.80 |

The fit over volume was repeated without an outer volume.

| Fit | B (GPa) | α volume (10⁻⁶/K) |
| --- | --- | --- |
| All volumes | 18.28 | 49.65 |
| Without the smallest | 18.61 | 48.60 |
| Without the largest | 17.67 | 54.29 |

| Value | Source | Arithmetic | Change |
| --- | --- | --- | --- |
| Volume expansion, first order (10⁻⁶/K) | supercell, mesh and strain | 47.26 − 49.98 | −2.72 |
| Volume expansion, first order (10⁻⁶/K) | the two theories | 49.65 − 49.98 | −0.33 |
| Volume expansion, quasi-harmonic over volume (10⁻⁶/K) | the two theories | 49.98 − 49.65 | 0.33 |
| Volume expansion, quasi-harmonic over volume (10⁻⁶/K) | the fit's range | 54.29 − 49.65 | 4.64 |
| Grüneisen parameter, αBV/Cv | supercell, mesh and strain | 0.60 − 0.63 | −0.03 |
| Grüneisen parameter, αBV/Cv | the two theories | −0.33 × 0.0127, which is BV/Cv in 10⁶ K | 0.00 |
| Cp (J/(K mol of atoms)) | supercell, mesh and strain | 20.52 − 20.54 | −0.02 |
| Cp (J/(K mol of atoms)) | the expansion's bar | 2 × 2.74/55.16 × 0.33, which is Cp − Cv; 55.16 is the sum of the principal expansions without their signs | 0.03 |
| Vibrational entropy (J/(K mol of atoms)) | supercell, mesh and strain | 35.80 − 35.76 | 0.04 |
| Static bulk modulus (GPa) | supercell, mesh and strain | 20.19 − 20.22 | −0.03 |
| Bulk modulus, quasi-harmonic over volume (GPa) | the fit's range | 17.67 − 18.28 | −0.61 |

A value's bar is the root of the sum of the squares of its changes, and at least one in the last place that is printed.

### Ordering F2-1

The ordering (P1, 44 atoms) was taken from DFT and relaxed again in the learned potential, since phonons need a structure at rest in the forces that are used. Its volume went from 21.173 to 20.991 Å³ per atom, a change of −0.9%, and the furthest that an atom moved within the cell was 0.326 Å. The conventional cell is then a = 7.580, b = 8.594 and c = 14.641 Å, with α = 82.8°, β = 77.7° and γ = 90.6°.

The force constants come from moving each of the 44 atoms of the primitive cell by ±0.02 Å along three axes, in a supercell of 2024 atoms whose shortest repeat is 36.9 Å. On a mesh of 10×8×4 wave vectors, which avoids Γ, the frequencies reach 49.96 THz and average 9.18 THz. As interpolated, the lowest is imaginary, at 0.14i THz, and the 0.05% of the modes that are imaginary or under 0.1 THz are left out of every sum.

The softest interpolated modes were calculated again in supercells that hold their wave vectors, which are given in the conventional cell's reciprocal axes.

| q | Atoms in the supercell | Lowest mode as interpolated (THz) | Calculated directly (THz) |
| --- | --- | --- | --- |
| (−3/13, 4/13, −5/13) | 572 | 0.15i | 0.05i |
| (0, 1/2, 1/2) | 88 | 0.09i | 0.07i |

The mesh's modes are spread as follows, per atom of the crystal. Each mode is divided among the elements by their shares of its kinetic energy.

| Frequency (THz) | All | C | O | Sn | Pb |
| --- | --- | --- | --- | --- | --- |
| 0.00 to 1.67 | 0.5895 | 0.0046 | 0.0303 | 0.3623 | 0.1924 |
| 1.67 to 3.33 | 0.7597 | 0.0108 | 0.0815 | 0.5974 | 0.0699 |
| 3.33 to 5.00 | 0.3891 | 0.0083 | 0.1033 | 0.2674 | 0.0101 |
| 5.00 to 6.66 | 0.2384 | 0.0120 | 0.1429 | 0.0834 | 0.0001 |
| 6.66 to 8.33 | 0.1533 | 0.0096 | 0.1132 | 0.0304 | 0.0000 |
| 8.33 to 9.99 | 0.1422 | 0.0080 | 0.1232 | 0.0110 | 0.0000 |
| 9.99 to 11.66 | 0.0435 | 0.0003 | 0.0399 | 0.0032 | 0.0000 |
| 11.66 to 13.32 | 0.0020 | 0.0000 | 0.0018 | 0.0001 | 0.0000 |
| 13.32 to 14.99 | 0.0227 | 0.0001 | 0.0212 | 0.0015 | 0.0000 |
| 14.99 to 16.66 | 0.0563 | 0.0003 | 0.0526 | 0.0034 | 0.0000 |
| 16.66 to 18.32 | 0.0119 | 0.0000 | 0.0112 | 0.0007 | 0.0000 |
| 18.32 to 19.99 | 0.0455 | 0.0005 | 0.0432 | 0.0017 | 0.0000 |
| 19.99 to 21.65 | 0.1364 | 0.0095 | 0.1266 | 0.0003 | 0.0000 |
| 21.65 to 23.32 | 0.0455 | 0.0032 | 0.0422 | 0.0001 | 0.0000 |
| 23.32 to 24.98 | 0.0455 | 0.0357 | 0.0098 | 0.0000 | 0.0000 |
| 24.98 to 26.65 | 0.0455 | 0.0350 | 0.0105 | 0.0000 | 0.0000 |
| 29.98 to 31.64 | 0.0455 | 0.0032 | 0.0423 | 0.0000 | 0.0000 |
| 31.64 to 33.31 | 0.0455 | 0.0000 | 0.0454 | 0.0000 | 0.0000 |
| 36.64 to 38.31 | 0.0384 | 0.0276 | 0.0108 | 0.0000 | 0.0000 |
| 38.31 to 39.97 | 0.0071 | 0.0051 | 0.0020 | 0.0000 | 0.0000 |
| 41.64 to 43.30 | 0.0682 | 0.0509 | 0.0173 | 0.0001 | 0.0000 |
| 43.30 to 44.97 | 0.0227 | 0.0168 | 0.0059 | 0.0000 | 0.0000 |
| 48.30 to 49.97 | 0.0455 | 0.0314 | 0.0141 | 0.0000 | 0.0000 |

#### Heat capacity and entropy

With x = hν/kT, a mode adds k·x²eˣ/(eˣ − 1)² to the heat capacity, k[x/(eˣ − 1) − ln(1 − e⁻ˣ)] to the entropy, and hν/2 + kT ln(1 − e⁻ˣ) to the free energy. These are averaged over the mesh, and given per atom. The mean square frequency is 218.95 THz², which corresponds to a Debye temperature of (h/k)·√(5⟨ν²⟩/3) = 917 K.

| T (K) | Free energy (meV) | Energy (meV) | Entropy (k) | Cv (k) | Cv (J/(g K)) |
| --- | --- | --- | --- | --- | --- |
| 0 | 56.96 | 56.96 | 0.0000 | 0.0000 | 0.0000 |
| 30 | 56.52 | 57.73 | 0.4691 | 0.7273 | 0.0759 |
| 40 | 56.01 | 58.47 | 0.7139 | 0.9785 | 0.1021 |
| 50 | 55.29 | 59.41 | 0.9551 | 1.1834 | 0.1235 |
| 75 | 52.62 | 62.38 | 1.5092 | 1.5448 | 0.1611 |
| 100 | 48.85 | 65.97 | 1.9872 | 1.7730 | 0.1850 |
| 125 | 44.11 | 69.97 | 2.4005 | 1.9287 | 0.2012 |
| 150 | 38.54 | 74.25 | 2.7628 | 2.0437 | 0.2132 |
| 200 | 25.27 | 83.44 | 3.3751 | 2.2108 | 0.2306 |
| 250 | 9.60 | 93.24 | 3.8822 | 2.3336 | 0.2434 |
| 300 | −8.08 | 103.51 | 4.3166 | 2.4308 | 0.2536 |
| 350 | −27.52 | 114.16 | 4.6974 | 2.5101 | 0.2618 |
| 400 | −48.50 | 125.12 | 5.0370 | 2.5757 | 0.2687 |
| 450 | −70.88 | 136.34 | 5.3437 | 2.6305 | 0.2744 |
| 500 | −94.51 | 147.78 | 5.6233 | 2.6765 | 0.2792 |
| 600 | −145.15 | 171.17 | 6.1179 | 2.7481 | 0.2867 |
| 700 | −199.76 | 195.08 | 6.5457 | 2.7999 | 0.2921 |
| 800 | −257.82 | 219.38 | 6.9222 | 2.8381 | 0.2961 |
| 900 | −318.95 | 243.97 | 7.2582 | 2.8667 | 0.2990 |
| 1000 | −382.82 | 268.77 | 7.5614 | 2.8886 | 0.3013 |

#### Stiffness

The cell was strained by ±0.6% in each of the six Voigt directions, with shears as engineering strains, and its atoms were relaxed each time. x, y and z are the Cartesian axes in which the conventional cell's unit vectors are a = (1.000, −0.006, 0.024), b = (−0.004, 1.000, −0.010), c = (0.192, 0.136, 0.972). Stresses are in GPa, and positive in tension.

| Strain | xx | yy | zz | yz | xz | xy | Energy (meV/atom) | Largest shift (Å) |
| --- | --- | --- | --- | --- | --- | --- | --- | --- |
| +xx | 0.263 | 0.213 | 0.034 | 0.004 | −0.001 | 0.011 | 0.106 | 0.017 |
| −xx | −0.280 | −0.219 | −0.037 | −0.004 | 0.001 | −0.011 | 0.111 | 0.017 |
| +yy | 0.212 | 0.283 | 0.073 | 0.004 | −0.001 | 0.006 | 0.114 | 0.018 |
| −yy | −0.219 | −0.298 | −0.080 | −0.007 | 0.003 | −0.006 | 0.118 | 0.018 |
| +zz | 0.033 | 0.071 | 0.159 | −0.004 | −0.010 | −0.011 | 0.065 | 0.030 |
| −zz | −0.037 | −0.080 | −0.172 | 0.001 | 0.013 | 0.013 | 0.068 | 0.029 |
| +yz | 0.003 | 0.003 | −0.005 | 0.054 | −0.004 | −0.005 | 0.023 | 0.020 |
| −yz | −0.005 | −0.007 | 0.000 | −0.056 | 0.006 | 0.005 | 0.024 | 0.017 |
| +xz | −0.002 | −0.004 | −0.015 | −0.006 | 0.011 | 0.009 | 0.004 | 0.033 |
| −xz | 0.001 | 0.002 | 0.011 | 0.005 | −0.010 | −0.008 | 0.006 | 0.031 |
| +xy | 0.010 | 0.008 | −0.012 | −0.005 | 0.008 | 0.063 | 0.026 | 0.038 |
| −xy | −0.013 | −0.006 | 0.010 | 0.004 | −0.008 | −0.060 | 0.024 | 0.037 |

Each column of the stiffness is the difference between two such stresses over 0.012. So C₁₁ = (0.263 − (−0.280))/0.012 = 45.3 GPa. Making the matrix symmetric and giving it the relaxed structure's symmetry changes no entry by more than 0.2 GPa.

| C (GPa) | xx | yy | zz | yz | xz | xy |
| --- | --- | --- | --- | --- | --- | --- |
| xx | 45.3 | 36.0 | 5.9 | 0.6 | −0.2 | 1.9 |
| yy | 36.0 | 48.4 | 12.7 | 0.9 | −0.4 | 1.1 |
| zz | 5.9 | 12.7 | 27.6 | −0.4 | −2.1 | −1.9 |
| yz | 0.6 | 0.9 | −0.4 | 9.2 | −0.9 | −0.8 |
| xz | −0.2 | −0.4 | −2.1 | −0.9 | 1.7 | 1.4 |
| xy | 1.9 | 1.1 | −1.9 | −0.8 | 1.4 | 10.3 |

Its least eigenvalue is 1.3 GPa, so it resists every strain. Its inverse is the compliance S, and one over the sum of S's upper left nine entries is the static bulk modulus under even pressure, 18.5 GPa.

#### Grüneisen parameters

The force constants were calculated again in each of the twelve strained cells. A mode with eigenvector e and angular frequency ω then has γᵢ = −⟨e|∂D/∂εᵢ|e⟩/(2ω²) = −∂ln ω/∂εᵢ, where D is the dynamical matrix, and its volume parameter is the mean of γ along x, y and z. The optical modes at Γ are these. Modes within 0.005 THz share their mean. No separate long-range electric term is added to the phonons, so the splitting of longitudinal from transverse optical modes is missing at Γ and rough near it.

| Mode | THz | Mostly | γ xx | γ yy | γ zz | γ volume |
| --- | --- | --- | --- | --- | --- | --- |
| 4 | 0.29 | Sn 68% | −1.86 | 2.19 | 3.84 | 1.39 |
| 5 | 0.55 | Sn 53% | 4.14 | 3.20 | 6.88 | 4.74 |
| 6 | 0.60 | Sn 73% | 2.97 | 3.90 | 7.05 | 4.64 |
| 7 | 0.76 | Sn 57% | 1.27 | 3.40 | 3.83 | 2.83 |
| 8 | 0.80 | Sn 55% | 1.23 | 6.71 | 3.35 | 3.76 |
| 9 | 0.84 | Pb 58% | 2.35 | 4.79 | 0.62 | 2.58 |
| 10 | 0.86 | Pb 56% | 1.90 | 4.50 | 2.32 | 2.91 |
| 11 | 0.88 | Sn 67% | 0.87 | 2.84 | −0.02 | 1.23 |
| 12 | 0.96 | Sn 54% | 1.71 | 2.74 | 2.95 | 2.47 |
| 13 | 1.02 | Pb 53% | 1.37 | 3.23 | 0.98 | 1.86 |
| 14 | 1.10 | Pb 50% | 1.50 | 1.49 | 0.27 | 1.09 |
| 15 | 1.15 | Pb 60% | 1.59 | 1.35 | 0.64 | 1.19 |
| 16 | 1.23 | Sn 72% | 1.74 | 0.57 | 2.46 | 1.59 |
| 17 | 1.25 | Sn 71% | 1.68 | 1.71 | 1.60 | 1.67 |
| 18 | 1.33 | Sn 60% | 1.31 | 1.90 | 1.37 | 1.53 |
| 19 | 1.34 | Sn 65% | 1.95 | 1.27 | 1.41 | 1.54 |
| 20 | 1.37 | Sn 73% | 1.33 | 1.16 | 0.89 | 1.13 |
| 21 | 1.40 | Sn 59% | 1.77 | 2.37 | 0.53 | 1.56 |
| 22 | 1.43 | Sn 59% | 1.91 | 2.66 | 1.33 | 1.96 |
| 23 | 1.49 | Sn 64% | 1.36 | 1.40 | 1.24 | 1.33 |
| 24 | 1.52 | Sn 69% | 2.64 | 0.79 | 0.47 | 1.30 |
| 25 | 1.57 | Sn 78% | 0.77 | 1.34 | 1.26 | 1.12 |
| 26 | 1.62 | Sn 66% | 1.01 | 1.30 | 0.90 | 1.07 |
| 27 | 1.64 | Sn 65% | 0.55 | 1.56 | −0.13 | 0.66 |
| 28 | 1.68 | Sn 81% | 1.01 | 2.08 | 0.16 | 1.08 |
| 29 | 1.77 | Sn 85% | 1.01 | 1.94 | 0.57 | 1.17 |
| 30 | 1.80 | Sn 70% | 0.31 | 2.55 | −0.86 | 0.67 |
| 31 | 1.84 | Sn 77% | 0.73 | 1.39 | 0.49 | 0.87 |
| 32 | 1.90 | Sn 83% | 1.00 | 2.05 | 0.51 | 1.18 |
| 33 | 2.02 | Sn 93% | 1.10 | 2.59 | 0.23 | 1.31 |
| 34 | 2.04 | Sn 89% | 0.96 | 1.22 | 0.47 | 0.88 |
| 35 | 2.08 | Sn 95% | 1.47 | 3.02 | 0.19 | 1.56 |
| 36 | 2.19 | Sn 85% | 1.94 | 2.03 | 0.71 | 1.56 |
| 37 | 2.22 | Sn 70% | 1.44 | 1.73 | 0.90 | 1.36 |
| 38 | 2.23 | Sn 86% | 1.86 | 2.07 | 0.39 | 1.44 |
| 39 | 2.26 | Sn 73% | 1.37 | 0.66 | 0.38 | 0.80 |
| 40 | 2.32 | Sn 74% | 0.64 | 0.40 | 0.40 | 0.48 |
| 41 | 2.42 | Sn 71% | 0.91 | 1.25 | −0.12 | 0.68 |
| 42 | 2.53 | Sn 79% | 1.03 | 1.99 | 0.35 | 1.12 |
| 43 | 2.54 | Sn 83% | 1.05 | 1.78 | 0.10 | 0.98 |
| 44 | 2.56 | Sn 84% | 0.53 | 1.79 | 0.07 | 0.80 |
| 45 | 2.60 | Sn 82% | 1.53 | 1.69 | 0.41 | 1.21 |
| 46 | 2.62 | Sn 84% | 1.16 | 1.29 | 0.35 | 0.94 |
| 47 | 2.71 | Sn 93% | 1.08 | 3.36 | 0.96 | 1.80 |
| 48 | 2.76 | Sn 83% | 1.19 | 1.79 | 0.71 | 1.23 |
| 49 | 2.80 | Sn 50% | 1.51 | 0.75 | 0.08 | 0.78 |
| 50 | 2.91 | Sn 58% | 1.99 | −0.19 | 0.20 | 0.67 |
| 51 | 3.05 | Sn 84% | 2.00 | 1.40 | 0.19 | 1.20 |
| 52 | 3.13 | Sn 72% | 1.77 | 1.19 | 0.20 | 1.06 |
| 53 | 3.15 | Sn 75% | 1.77 | 1.17 | 0.27 | 1.07 |
| 54 | 3.16 | Sn 80% | 1.25 | 1.39 | 0.29 | 0.98 |
| 55 | 3.17 | Sn 48% | 1.33 | 1.22 | −0.23 | 0.77 |
| 56 | 3.19 | Sn 85% | 1.88 | 1.92 | 0.42 | 1.41 |
| 57 | 3.26 | Sn 92% | 1.86 | 1.83 | 0.68 | 1.46 |
| 58 | 3.28 | Sn 88% | 1.98 | 1.89 | 0.75 | 1.54 |
| 59 | 3.31 | Sn 92% | 1.79 | 1.85 | 0.61 | 1.42 |
| 60 | 3.34 | Sn 92% | 0.98 | 1.12 | 0.72 | 0.94 |
| 61 | 3.38 | Sn 79% | 0.63 | 0.98 | 0.18 | 0.60 |
| 62 | 3.42 | Sn 93% | 1.69 | 1.60 | 1.01 | 1.43 |
| 63 | 3.50 | Sn 66% | 1.24 | 0.45 | −0.08 | 0.54 |
| 64 | 3.51 | Sn 86% | 0.72 | 0.93 | 0.66 | 0.77 |
| 65 | 3.62 | O 48% | 0.98 | 0.02 | −0.28 | 0.24 |
| 66 | 3.77 | Sn 56% | 1.03 | 0.66 | 0.03 | 0.57 |
| 67 | 3.83 | Sn 96% | 0.41 | 1.03 | 0.43 | 0.62 |
| 68 | 3.88 | Sn 56% | 0.69 | 0.28 | 0.21 | 0.39 |
| 69 | 3.97 | Sn 88% | 0.50 | 0.43 | 0.45 | 0.46 |
| 70 | 4.05 | Sn 96% | 0.37 | 0.67 | 1.02 | 0.69 |
| 71 | 4.12 | Sn 96% | 0.69 | 0.57 | 0.96 | 0.74 |
| 72 | 4.19 | Sn 65% | 0.10 | −0.05 | −0.38 | −0.11 |
| 73 | 4.30 | Sn 58% | 0.36 | 0.30 | 0.02 | 0.23 |
| 74 | 4.46 | O 57% | 0.70 | 0.04 | −0.46 | 0.09 |
| 75 | 4.47 | O 56% | 0.49 | 1.32 | 0.08 | 0.63 |
| 76 | 4.79 | O 60% | 0.67 | 0.46 | −0.09 | 0.35 |
| 77 | 4.98 | O 54% | 0.81 | 0.10 | −0.18 | 0.24 |
| 78 | 5.11 | O 73% | 1.35 | 0.31 | −0.35 | 0.44 |
| 79 | 5.20 | O 62% | 0.77 | 0.15 | 0.14 | 0.36 |
| 80 | 5.29 | O 56% | 0.49 | 0.72 | −0.19 | 0.34 |
| 81 | 5.34 | O 63% | 0.41 | 0.36 | −0.12 | 0.21 |
| 82 | 5.37 | O 59% | 0.56 | 0.79 | −0.22 | 0.37 |
| 83 | 5.55 | O 62% | 0.02 | 0.85 | −0.53 | 0.11 |
| 84 | 5.74 | O 62% | 0.39 | 1.01 | −0.43 | 0.32 |
| 85 | 5.90 | O 53% | 0.08 | −0.18 | −0.30 | −0.14 |
| 86 | 6.15 | O 49% | 0.35 | 0.23 | −0.13 | 0.15 |
| 87 | 6.50 | O 63% | 0.27 | 0.40 | −0.31 | 0.12 |
| 88 | 6.70 | O 65% | −0.45 | −0.33 | −0.69 | −0.49 |
| 89 | 7.13 | O 60% | −0.41 | −0.45 | −0.72 | −0.52 |
| 90 | 7.26 | O 73% | −0.20 | −0.19 | −0.21 | −0.20 |
| 91 | 7.63 | O 76% | −0.07 | 0.16 | 0.22 | 0.10 |
| 92 | 7.89 | O 77% | −0.06 | −0.09 | −0.07 | −0.07 |
| 93 | 8.13 | O 87% | 0.01 | 0.29 | −0.11 | 0.06 |
| 94 | 8.30 | O 77% | 0.04 | 0.17 | 0.46 | 0.22 |
| 95 | 8.51 | O 85% | 0.02 | 0.34 | 0.28 | 0.21 |
| 96 | 8.70 | O 90% | −0.29 | 0.09 | −0.08 | −0.09 |
| 97 | 8.95 | O 85% | −0.12 | −0.16 | 0.23 | −0.01 |
| 98 | 9.26 | O 93% | 0.07 | −0.01 | 0.11 | 0.06 |
| 99 | 9.43 | O 86% | 0.03 | −0.36 | −0.01 | −0.12 |
| 100 | 9.63 | O 82% | −0.18 | −0.50 | −0.34 | −0.34 |
| 101 | 10.77 | O 92% | 0.12 | −0.75 | −0.42 | −0.35 |
| 102 | 11.61 | O 92% | 0.56 | −0.27 | 0.17 | 0.16 |
| 103 | 14.23 | O 93% | 0.28 | 0.17 | −0.23 | 0.07 |
| 104 | 15.20 | O 92% | 0.58 | 0.24 | −0.02 | 0.27 |
| 105 | 16.12 | O 95% | 0.32 | 0.35 | 0.07 | 0.25 |
| 106 | 16.33 | O 94% | 0.45 | 0.24 | 0.03 | 0.24 |
| 107 | 18.31 | O 96% | 0.35 | 0.06 | −0.17 | 0.08 |
| 108 | 18.95 | O 96% | 0.51 | 0.33 | −0.08 | 0.25 |
| 109 | 20.28 | O 95% | −0.06 | −0.04 | −0.01 | −0.03 |
| 110 | 20.59 | O 93% | 0.06 | 0.17 | −0.02 | 0.07 |
| 111 | 20.66 | O 93% | 0.06 | 0.11 | −0.01 | 0.06 |
| 112 | 20.91 | O 91% | 0.03 | 0.27 | −0.03 | 0.09 |
| 113 | 21.05 | O 94% | −0.01 | 0.22 | 0.01 | 0.07 |
| 114 | 21.47 | O 91% | 0.02 | 0.16 | 0.06 | 0.08 |
| 115 | 22.31 | O 92% | 0.12 | 0.12 | 0.04 | 0.09 |
| 116 | 22.90 | O 93% | 0.06 | 0.23 | 0.05 | 0.11 |
| 117 | 24.33 | C 79% | −0.05 | 0.02 | −0.04 | −0.02 |
| 118 | 24.39 | C 78% | −0.06 | 0.04 | −0.03 | −0.02 |
| 119 | 25.39 | C 78% | −0.02 | −0.09 | −0.06 | −0.06 |
| 120 | 25.75 | C 76% | −0.04 | −0.04 | −0.04 | −0.04 |
| 121 | 30.90 | O 92% | 0.29 | 0.44 | 0.06 | 0.26 |
| 122 | 31.15 | O 94% | 0.31 | 0.43 | 0.10 | 0.28 |
| 123 | 32.84 | O 100% | 0.00 | 0.11 | 0.02 | 0.04 |
| 124 | 33.05 | O 100% | 0.02 | 0.11 | −0.01 | 0.04 |
| 125 | 37.41 | C 71% | 0.26 | 0.43 | 0.00 | 0.23 |
| 126 | 38.35 | C 72% | 0.30 | 0.49 | 0.00 | 0.26 |
| 127 | 41.78 | C 75% | 0.02 | 0.23 | −0.05 | 0.07 |
| 128 | 42.16 | C 74% | 0.00 | 0.08 | 0.05 | 0.04 |
| 129 | 42.38 | C 75% | −0.01 | 0.17 | −0.07 | 0.03 |
| 130 | 43.46 | C 74% | 0.00 | 0.26 | −0.15 | 0.04 |
| 131 | 48.94 | C 69% | −0.14 | −0.30 | −0.01 | −0.15 |
| 132 | 49.88 | C 69% | −0.20 | −0.25 | −0.11 | −0.19 |

Over the whole mesh, with the branches numbered by frequency at each wave vector:

| Branch | Range (THz) | Mean γ | Its standard deviation | Heat capacity at 300 K (k) | Mostly |
| --- | --- | --- | --- | --- | --- |
| 1 | 0.14i to 0.52 | 2.29 | 6.19 | 0.937 | Sn 65% |
| 2 | 0.17 to 0.62 | 2.05 | 1.20 | 1.000 | Sn 64% |
| 3 | 0.27 to 0.71 | 2.01 | 0.74 | 0.999 | Sn 63% |
| 4 | 0.33 to 0.76 | 1.99 | 0.67 | 0.999 | Sn 61% |
| 5 | 0.54 to 0.81 | 2.11 | 0.93 | 0.999 | Sn 57% |
| 6 | 0.61 to 0.87 | 1.85 | 0.65 | 0.999 | Sn 55% |
| 7 | 0.73 to 0.93 | 1.89 | 0.48 | 0.998 | Sn 52% |
| 8 | 0.79 to 0.96 | 1.90 | 0.50 | 0.998 | Sn 50% |
| 9 | 0.84 to 0.99 | 1.83 | 0.45 | 0.998 | Sn 48% |
| 10 | 0.87 to 1.03 | 1.77 | 0.34 | 0.998 | Sn 49% |
| 11 | 0.90 to 1.06 | 1.83 | 0.37 | 0.998 | Sn 55% |
| 12 | 0.94 to 1.10 | 1.72 | 0.41 | 0.998 | Sn 57% |
| 13 | 1.03 to 1.13 | 1.68 | 0.28 | 0.997 | Sn 54% |
| 14 | 1.06 to 1.19 | 1.60 | 0.34 | 0.997 | Sn 57% |
| 15 | 1.10 to 1.22 | 1.55 | 0.29 | 0.997 | Sn 58% |
| 16 | 1.16 to 1.27 | 1.55 | 0.27 | 0.997 | Sn 61% |
| 17 | 1.19 to 1.30 | 1.50 | 0.25 | 0.997 | Sn 66% |
| 18 | 1.24 to 1.34 | 1.47 | 0.24 | 0.996 | Sn 68% |
| 19 | 1.27 to 1.37 | 1.53 | 0.25 | 0.996 | Sn 70% |
| 20 | 1.32 to 1.42 | 1.39 | 0.22 | 0.996 | Sn 72% |
| 21 | 1.38 to 1.46 | 1.39 | 0.25 | 0.996 | Sn 70% |
| 22 | 1.41 to 1.50 | 1.43 | 0.28 | 0.995 | Sn 72% |
| 23 | 1.46 to 1.56 | 1.38 | 0.21 | 0.995 | Sn 72% |
| 24 | 1.49 to 1.59 | 1.39 | 0.25 | 0.995 | Sn 69% |
| 25 | 1.55 to 1.65 | 1.30 | 0.30 | 0.995 | Sn 70% |
| 26 | 1.59 to 1.71 | 1.24 | 0.25 | 0.994 | Sn 64% |
| 27 | 1.64 to 1.75 | 1.23 | 0.21 | 0.994 | Sn 67% |
| 28 | 1.68 to 1.80 | 1.20 | 0.16 | 0.994 | Sn 71% |
| 29 | 1.74 to 1.83 | 1.20 | 0.19 | 0.993 | Sn 77% |
| 30 | 1.78 to 1.89 | 1.09 | 0.19 | 0.993 | Sn 80% |
| 31 | 1.83 to 1.94 | 1.17 | 0.16 | 0.992 | Sn 80% |
| 32 | 1.88 to 2.04 | 1.18 | 0.15 | 0.992 | Sn 77% |
| 33 | 1.96 to 2.11 | 1.00 | 0.17 | 0.991 | Sn 77% |
| 34 | 2.02 to 2.18 | 1.14 | 0.18 | 0.991 | Sn 82% |
| 35 | 2.06 to 2.23 | 1.31 | 0.23 | 0.990 | Sn 84% |
| 36 | 2.14 to 2.27 | 1.16 | 0.28 | 0.990 | Sn 81% |
| 37 | 2.18 to 2.29 | 1.21 | 0.21 | 0.989 | Sn 82% |
| 38 | 2.24 to 2.38 | 1.06 | 0.25 | 0.989 | Sn 78% |
| 39 | 2.26 to 2.40 | 1.08 | 0.26 | 0.988 | Sn 80% |
| 40 | 2.31 to 2.45 | 1.08 | 0.24 | 0.988 | Sn 81% |
| 41 | 2.37 to 2.50 | 1.05 | 0.24 | 0.987 | Sn 82% |
| 42 | 2.42 to 2.52 | 1.10 | 0.21 | 0.987 | Sn 86% |
| 43 | 2.47 to 2.58 | 1.19 | 0.18 | 0.986 | Sn 86% |
| 44 | 2.53 to 2.65 | 1.03 | 0.25 | 0.986 | Sn 78% |
| 45 | 2.57 to 2.68 | 1.22 | 0.19 | 0.985 | Sn 82% |
| 46 | 2.63 to 2.74 | 1.31 | 0.18 | 0.985 | Sn 83% |
| 47 | 2.66 to 2.76 | 1.31 | 0.29 | 0.985 | Sn 81% |
| 48 | 2.69 to 2.84 | 1.03 | 0.26 | 0.984 | Sn 73% |
| 49 | 2.70 to 2.90 | 1.16 | 0.26 | 0.983 | Sn 78% |
| 50 | 2.79 to 2.93 | 1.11 | 0.26 | 0.983 | Sn 78% |
| 51 | 2.85 to 3.03 | 1.01 | 0.27 | 0.982 | Sn 74% |
| 52 | 2.89 to 3.12 | 1.22 | 0.21 | 0.981 | Sn 82% |
| 53 | 2.95 to 3.14 | 0.94 | 0.20 | 0.981 | Sn 66% |
| 54 | 3.01 to 3.16 | 1.07 | 0.32 | 0.980 | Sn 74% |
| 55 | 3.05 to 3.17 | 1.27 | 0.34 | 0.980 | Sn 76% |
| 56 | 3.08 to 3.20 | 1.29 | 0.33 | 0.979 | Sn 80% |
| 57 | 3.16 to 3.25 | 1.23 | 0.31 | 0.978 | Sn 83% |
| 58 | 3.19 to 3.30 | 0.85 | 0.40 | 0.978 | Sn 77% |
| 59 | 3.24 to 3.33 | 1.02 | 0.31 | 0.977 | Sn 80% |
| 60 | 3.30 to 3.37 | 1.03 | 0.25 | 0.977 | Sn 82% |
| 61 | 3.34 to 3.44 | 1.13 | 0.21 | 0.976 | Sn 85% |
| 62 | 3.41 to 3.50 | 0.91 | 0.20 | 0.975 | Sn 79% |
| 63 | 3.43 to 3.54 | 0.85 | 0.22 | 0.974 | Sn 77% |
| 64 | 3.51 to 3.57 | 0.89 | 0.17 | 0.974 | Sn 81% |
| 65 | 3.55 to 3.66 | 0.72 | 0.26 | 0.973 | Sn 73% |
| 66 | 3.72 to 3.80 | 0.28 | 0.10 | 0.970 | Sn 70% |
| 67 | 3.76 to 3.95 | 0.33 | 0.11 | 0.969 | Sn 79% |
| 68 | 3.88 to 3.97 | 0.44 | 0.08 | 0.968 | Sn 84% |
| 69 | 3.93 to 4.05 | 0.41 | 0.09 | 0.967 | Sn 79% |
| 70 | 4.01 to 4.11 | 0.49 | 0.10 | 0.966 | Sn 86% |
| 71 | 4.06 to 4.15 | 0.47 | 0.15 | 0.965 | Sn 82% |
| 72 | 4.12 to 4.26 | 0.37 | 0.18 | 0.964 | Sn 68% |
| 73 | 4.23 to 4.37 | 0.15 | 0.10 | 0.961 | Sn 50% |
| 74 | 4.42 to 4.52 | 0.25 | 0.19 | 0.959 | O 58% |
| 75 | 4.48 to 4.72 | 0.31 | 0.19 | 0.955 | O 56% |
| 76 | 4.77 to 4.93 | 0.17 | 0.11 | 0.951 | O 58% |
| 77 | 4.95 to 5.04 | 0.25 | 0.10 | 0.948 | O 59% |
| 78 | 5.03 to 5.18 | 0.45 | 0.13 | 0.946 | O 67% |
| 79 | 5.09 to 5.29 | 0.35 | 0.09 | 0.944 | O 54% |
| 80 | 5.21 to 5.33 | 0.41 | 0.08 | 0.943 | O 60% |
| 81 | 5.32 to 5.44 | 0.17 | 0.20 | 0.941 | O 58% |
| 82 | 5.38 to 5.56 | 0.25 | 0.11 | 0.939 | O 70% |
| 83 | 5.53 to 5.67 | 0.17 | 0.06 | 0.936 | O 65% |
| 84 | 5.66 to 5.75 | 0.20 | 0.07 | 0.933 | O 62% |
| 85 | 5.90 to 6.00 | 0.03 | 0.08 | 0.928 | O 52% |
| 86 | 6.15 to 6.24 | 0.13 | 0.03 | 0.922 | O 50% |
| 87 | 6.48 to 6.53 | 0.04 | 0.07 | 0.915 | O 62% |
| 88 | 6.70 to 6.80 | −0.36 | 0.07 | 0.908 | O 70% |
| 89 | 7.02 to 7.17 | −0.69 | 0.07 | 0.899 | O 62% |
| 90 | 7.25 to 7.34 | −0.18 | 0.02 | 0.894 | O 68% |
| 91 | 7.58 to 7.79 | 0.03 | 0.09 | 0.884 | O 78% |
| 92 | 7.77 to 7.95 | 0.07 | 0.10 | 0.878 | O 79% |
| 93 | 7.96 to 8.15 | 0.09 | 0.04 | 0.872 | O 82% |
| 94 | 8.20 to 8.39 | 0.20 | 0.05 | 0.865 | O 80% |
| 95 | 8.42 to 8.52 | 0.13 | 0.04 | 0.860 | O 85% |
| 96 | 8.61 to 8.74 | −0.13 | 0.04 | 0.854 | O 90% |
| 97 | 8.94 to 8.98 | −0.05 | 0.02 | 0.845 | O 84% |
| 98 | 9.22 to 9.27 | 0.07 | 0.03 | 0.836 | O 92% |
| 99 | 9.36 to 9.45 | −0.14 | 0.02 | 0.831 | O 85% |
| 100 | 9.45 to 9.81 | −0.28 | 0.05 | 0.827 | O 85% |
| 101 | 10.56 to 10.83 | −0.37 | 0.01 | 0.788 | O 92% |
| 102 | 11.41 to 11.68 | 0.15 | 0.00 | 0.759 | O 92% |
| 103 | 14.02 to 14.44 | 0.06 | 0.01 | 0.661 | O 93% |
| 104 | 15.11 to 15.40 | 0.25 | 0.02 | 0.623 | O 93% |
| 105 | 16.13 to 16.43 | 0.24 | 0.02 | 0.584 | O 94% |
| 106 | 16.34 to 17.01 | 0.25 | 0.03 | 0.571 | O 94% |
| 107 | 18.33 to 18.86 | 0.11 | 0.02 | 0.502 | O 95% |
| 108 | 18.93 to 19.29 | 0.24 | 0.01 | 0.484 | O 95% |
| 109 | 20.29 to 20.40 | −0.02 | 0.01 | 0.443 | O 95% |
| 110 | 20.50 to 20.59 | 0.04 | 0.02 | 0.435 | O 93% |
| 111 | 20.60 to 20.66 | 0.07 | 0.01 | 0.433 | O 93% |
| 112 | 20.90 to 20.91 | 0.09 | 0.00 | 0.424 | O 91% |
| 113 | 21.05 to 21.08 | 0.08 | 0.00 | 0.419 | O 94% |
| 114 | 21.47 to 21.49 | 0.08 | 0.00 | 0.406 | O 91% |
| 115 | 22.31 to 22.32 | 0.09 | 0.00 | 0.380 | O 92% |
| 116 | 22.90 to 22.92 | 0.11 | 0.00 | 0.362 | O 93% |
| 117 | 24.33 to 24.37 | −0.02 | 0.00 | 0.322 | C 78% |
| 118 | 24.38 to 24.44 | −0.02 | 0.00 | 0.320 | C 78% |
| 119 | 25.39 to 25.41 | −0.06 | 0.00 | 0.294 | C 78% |
| 120 | 25.75 to 25.76 | −0.04 | 0.00 | 0.285 | C 76% |
| 121 | 30.90 to 31.00 | 0.25 | 0.02 | 0.176 | O 92% |
| 122 | 31.08 to 31.15 | 0.29 | 0.02 | 0.173 | O 94% |
| 123 | 32.83 to 32.85 | 0.04 | 0.00 | 0.146 | O 100% |
| 124 | 33.04 to 33.06 | 0.04 | 0.00 | 0.143 | O 100% |
| 125 | 37.41 to 37.81 | 0.23 | 0.00 | 0.089 | C 72% |
| 126 | 38.05 to 38.39 | 0.26 | 0.00 | 0.083 | C 72% |
| 127 | 41.78 to 41.84 | 0.07 | 0.00 | 0.056 | C 75% |
| 128 | 42.08 to 42.23 | 0.03 | 0.01 | 0.054 | C 75% |
| 129 | 42.40 to 42.87 | 0.03 | 0.01 | 0.051 | C 75% |
| 130 | 43.32 to 43.50 | 0.03 | 0.01 | 0.046 | C 74% |
| 131 | 48.94 to 49.07 | −0.14 | 0.00 | 0.024 | C 69% |
| 132 | 49.72 to 49.96 | −0.19 | 0.00 | 0.022 | C 69% |

#### Expansion to first order

Warming at a fixed cell builds up a thermal pressure, positive in compression, whose slope with temperature is Σ c·γᵢ/V over the modes, where c is a mode's heat capacity. Letting the cell yield turns that into α = S·Σ c·γ/V. At 300 K, Cv = 2.4308 k per atom and V = 20.991 Å³ per atom, so Cv/V = 1.5988 MPa/K.

| Direction | γ, weighted by heat capacity | Thermal pressure's slope (MPa/K) | α (10⁻⁶/K) |
| --- | --- | --- | --- |
| xx | 1.037 | 1.657 | 21.21 |
| yy | 1.076 | 1.720 | 16.36 |
| zz | 0.453 | 0.724 | 7.13 |
| yz | 0.097 | 0.155 | 5.02 |
| xz | −0.125 | −0.200 | −112.71 |
| xy | 0.056 | 0.090 | 20.08 |

The first three add up to a volume coefficient of 44.7×10⁻⁶/K, and the shears are engineering strains. The tensor's principal values are −43.8, 16.9, 71.6×10⁻⁶/K. Zero-point motion alone swells the static cell by 0.18% in volume. The heat capacity at constant pressure adds T·V·α·C·α, which is 0.0427 k per atom at 300 K.

| T (K) | γ = αBV/Cv | α along a (10⁻⁶/K) | along b | along c | α volume | Volume over the static one (%) | Cp (J/(K mol of atoms)) |
| --- | --- | --- | --- | --- | --- | --- | --- |
| 30 | 0.911 | 6.17 | 6.23 | −9.76 | 23.60 | 0.216 | 6.063 |
| 40 | 0.849 | 8.90 | 8.83 | −9.59 | 29.59 | 0.243 | 8.163 |
| 50 | 0.801 | 11.00 | 10.65 | −9.38 | 33.77 | 0.275 | 9.879 |
| 75 | 0.715 | 14.15 | 13.23 | −9.37 | 39.37 | 0.367 | 12.916 |
| 100 | 0.661 | 15.70 | 14.45 | −9.77 | 41.74 | 0.469 | 14.845 |
| 125 | 0.624 | 16.59 | 15.07 | −10.21 | 42.89 | 0.575 | 16.171 |
| 150 | 0.598 | 17.17 | 15.41 | −10.60 | 43.53 | 0.683 | 17.159 |
| 200 | 0.561 | 17.86 | 15.77 | −11.21 | 44.18 | 0.903 | 18.611 |
| 250 | 0.535 | 18.23 | 16.01 | −11.65 | 44.50 | 1.124 | 19.695 |
| 300 | 0.516 | 18.42 | 16.21 | −11.98 | 44.69 | 1.347 | 20.565 |
| 350 | 0.501 | 18.51 | 16.40 | −12.24 | 44.81 | 1.571 | 21.288 |
| 400 | 0.489 | 18.55 | 16.58 | −12.46 | 44.88 | 1.795 | 21.897 |

Under 30 K the mesh is too coarse for the few modes that count. By 450 K the strain from warming has passed 1.7% in the mean or 3% in one direction, and a theory of first order gives no value.

#### The quasi-harmonic approximation over volume

At each of these volumes the cell's shape and the atoms were relaxed in the static potential, and the phonons were calculated again. Energies are in meV per atom, the static one being measured from the static minimum.

| Change (%) | Volume (Å³/atom) | Static energy | Static pressure (GPa) | Lowest mode (THz) | Mean (THz) | Phonons' free energy at 0 K | 300 K | 600 K | 900 K | In the fit |
| --- | --- | --- | --- | --- | --- | --- | --- | --- | --- | --- |
| −3.5 | 20.256 | 1.70 | 0.794 | 0.08i | 9.222 | 57.21 | −6.60 | −142.26 | −314.64 | yes |
| −2.0 | 20.571 | 0.52 | 0.417 | 0.13i | 9.199 | 57.07 | −7.31 | −143.63 | −316.65 | yes |
| −1.0 | 20.781 | 0.13 | 0.196 | 0.14i | 9.191 | 57.01 | −7.67 | −144.33 | −317.71 | yes |
| 0.0 | 20.991 | 0.00 | 0.000 | 0.14i | 9.182 | 56.96 | −8.07 | −145.12 | −318.89 | yes |
| 1.0 | 21.201 | 0.12 | −0.182 | 0.10i | 9.175 | 56.92 | −8.41 | −145.82 | −319.95 | yes |
| 2.0 | 21.411 | 0.48 | −0.367 | 0.13i | 9.164 | 56.85 | −8.91 | −146.80 | −321.42 | yes |
| 3.5 | 21.726 | 1.42 | −0.585 | 0.12i | 9.154 | 56.79 | −9.45 | −147.87 | −322.99 | yes |
| 5.0 | 22.041 | 2.76 | −0.772 | 0.20i | 9.149 | 56.75 | −9.74 | −148.38 | −323.71 | no |
| 7.0 | 22.460 | 5.05 | −0.968 | 0.26i | 9.145 | 56.73 | −10.13 | −149.17 | −324.88 | no |
| 9.5 | 22.985 | 8.55 | −1.167 | 0.33i | 9.145 | 56.73 | −10.41 | −149.74 | −325.75 | no |

Modes that are imaginary or under 0.1 THz are left out of the sums, and take their entropy with them. So the fit uses the longest run of volumes round the static one in which a real lowest mode keeps a third of its frequency, the share that is left out changes by under 0.05%, the cell relaxed, and the results lie on smooth curves.

The static energy is fitted by a third-order Birch–Murnaghan curve, which gives the calculated pressures within 0.02 GPa, and the phonons' free energy by a parabola, which misses it at 300 K by at most 0.067 meV per atom. Their sum F is least at the equilibrium volume. There B = V·∂²F/∂V², α = (∂s/∂V)/B with s the entropy, and Cp = Cv + T·V·B·α².

| T (K) | Volume (Å³/atom) | B (GPa) | α volume (10⁻⁶/K) | The same to first order | Cp (J/(K mol of atoms)) |
| --- | --- | --- | --- | --- | --- |
| 0 | 21.0370 | 19.6 | 0.0 | 0.0 | 0.000 |
| 50 | 21.0609 | 19.3 | 40.6 | 33.8 | 9.875 |
| 75 | 21.0844 | 19.1 | 46.8 | 39.4 | 12.897 |
| 100 | 21.1097 | 19.0 | 49.7 | 41.7 | 14.811 |
| 125 | 21.1366 | 18.8 | 51.3 | 42.9 | 16.122 |
| 150 | 21.1637 | 18.6 | 52.3 | 43.5 | 17.096 |
| 200 | 21.2203 | 18.3 | 53.8 | 44.2 | 18.522 |
| 250 | 21.2780 | 18.0 | 55.0 | 44.5 | 19.580 |
| 300 | 21.3371 | 17.6 | 56.0 | 44.7 | 20.427 |
| 350 | 21.3977 | 17.3 | 57.0 | 44.8 | 21.126 |
| 400 | 21.4591 | 17.0 | 58.0 | 44.9 | 21.712 |
| 450 | 21.5223 | 16.7 | 59.1 | none | 22.210 |
| 500 | 21.5862 | 16.3 | 60.1 | none | 22.637 |
| 600 | 21.7188 | 15.7 | 62.3 | none | 23.325 |

By 700 K the least free energy has left the volumes in the fit, and no value is given.

#### Error bars

The first-order calculation was repeated with a supercell of 880 atoms, a mesh of 6×6×4 and strains of ±1.0%. Its lowest mode is 0.09 THz. At 300 K the two runs give the following.

| Run | α along a (10⁻⁶/K) | along b | along c | α volume | γ = αBV/Cv | Static B (GPa) | Cp (J/(K mol of atoms)) | Entropy (J/(K mol of atoms)) |
| --- | --- | --- | --- | --- | --- | --- | --- | --- |
| Main | 18.42 | 16.21 | −11.98 | 44.69 | 0.52 | 18.46 | 20.57 | 35.89 |
| Repeated | 20.21 | 16.97 | 8.17 | 49.24 | 0.57 | 18.57 | 20.52 | 35.93 |

The fit over volume was repeated without an outer volume.

| Fit | B (GPa) | α volume (10⁻⁶/K) |
| --- | --- | --- |
| All volumes | 17.64 | 56.04 |
| Without the smallest | 16.64 | 60.16 |
| Without the largest | 17.39 | 58.34 |

| Value | Source | Arithmetic | Change |
| --- | --- | --- | --- |
| Volume expansion, first order (10⁻⁶/K) | supercell, mesh and strain | 49.24 − 44.69 | 4.55 |
| Volume expansion, first order (10⁻⁶/K) | the two theories | 56.04 − 44.69 | 11.35 |
| Volume expansion, quasi-harmonic over volume (10⁻⁶/K) | the two theories | 44.69 − 56.04 | −11.35 |
| Volume expansion, quasi-harmonic over volume (10⁻⁶/K) | the fit's range | 60.16 − 56.04 | 4.12 |
| Grüneisen parameter, αBV/Cv | supercell, mesh and strain | 0.57 − 0.52 | 0.05 |
| Grüneisen parameter, αBV/Cv | the two theories | 11.35 × 0.0115, which is BV/Cv in 10⁶ K | 0.13 |
| Cp (J/(K mol of atoms)) | supercell, mesh and strain | 20.52 − 20.57 | −0.05 |
| Cp (J/(K mol of atoms)) | the expansion's bar | 2 × 12.23/132.37 × 0.35, which is Cp − Cv; 132.37 is the sum of the principal expansions without their signs | 0.06 |
| Vibrational entropy (J/(K mol of atoms)) | supercell, mesh and strain | 35.93 − 35.89 | 0.04 |
| Static bulk modulus (GPa) | supercell, mesh and strain | 18.57 − 18.46 | 0.11 |
| Bulk modulus, quasi-harmonic over volume (GPa) | the fit's range | 16.64 − 17.64 | −1.00 |

A value's bar is the root of the sum of the squares of its changes, and at least one in the last place that is printed.

### The polymorph's values

| At 300 K | Value | Error bar | The bar covers | Spread among orderings |
| --- | --- | --- | --- | --- |
| Volume expansion, first order (10⁻⁶/K) | 47.9 | ±6.5 | supercell, mesh and strain; the two theories | 2.6 |
| Volume expansion, quasi-harmonic over volume (10⁻⁶/K) | 52.2 | ±7.6 | the two theories; the fit's range | 3.1 |
| Grüneisen parameter, αBV/Cv | 0.59 | ±0.07 | supercell, mesh and strain; the two theories | 0.06 |
| Cp (J/(K mol of atoms)) | 20.55 | ±0.05 | supercell, mesh and strain; the expansion's bar | 0.01 |
| Vibrational entropy (J/(K mol of atoms)) | 35.81 | ±0.04 | supercell, mesh and strain | 0.06 |
| Static bulk modulus (GPa) | 19.5 | ±0.1 | supercell, mesh and strain | 0.9 |
| Bulk modulus, quasi-harmonic over volume (GPa) | 18.0 | ±0.8 | the fit's range | 0.3 |
| Cp (J/(g K)) | 0.258 | ±0.001 | supercell, mesh and strain; the expansion's bar | 0.000 |
| Debye temperature of the hot limit, from the mean square frequency (K) | 916 | not calculated | nothing | 0 |

The linear expansion of ordering F2-15 at 300 K, to first order and in 10⁻⁶/K, is:

| Run | Along a | Along b | Along c | Least principal value | Middle | Greatest |
| --- | --- | --- | --- | --- | --- | --- |
| Main | 5.7 | 34.7 | 10.7 | −2.6 | 13.3 | 39.2 |
| Repeated with other settings | 8.0 | 29.3 | 16.8 | −27.3 | 23.3 | 51.3 |

As a test, six supercells were drawn from the harmonic phonons' own distribution of displacements, with zero-point motion. This is the rms force that the harmonic constants miss in them, as a share of the whole, at the first of 100, 300 and 600 K where it passes 40%. The test's supercell is smaller than the phonons', and has harmonic constants of its own. A large share need not shift an element's mean frequency much.

| T (K) | All atoms of ordering F2-15 | C | O | Sn | Pb |
| --- | --- | --- | --- | --- | --- |
| 300 | 33% | 26% | 37% | 34% | 46% |
| 600 | 48% | 35% | 53% | 52% | 65% |

| T (K) | All atoms of ordering F2-1 | C | O | Sn | Pb |
| --- | --- | --- | --- | --- | --- |
| 300 | 33% | 27% | 35% | 36% | 50% |
| 600 | 44% | 31% | 48% | 51% | 65% |

Each error bar is the weighted mean of the orderings' own. No bar covers anharmonicity beyond the quasi-harmonic level or the functional's error. The two runs' linear values differ by over half of their range, so the anisotropy isn't resolved. For these phonons DFT's structure of ordering F2-15 was relaxed afresh in the learned potential, which changed it by −0.9% in volume and up to 0.55 Å in an atom's place. The phonons are those of the result, which can differ from the search's structure too. With the force constants interpolated between the supercell's own wave vectors, ordering F2-15 has imaginary modes down to 0.22i THz, which are left out of any sum that meets them. At q = (0, 1/2, 1/2) in the conventional cell's reciprocal axes, interpolation gives 0.22i THz, and a supercell that holds that wave vector gives 0.18i THz. So the potential has a weak instability there, and values that hang on the lowest modes are unsure. For these phonons DFT's structure of ordering F2-1 was relaxed afresh in the learned potential, which changed it by −0.9% in volume and up to 0.33 Å in an atom's place. The phonons are those of the result, which can differ from the search's structure too. With the force constants interpolated between the supercell's own wave vectors, ordering F2-1 has imaginary modes down to 0.15i THz, which are left out of any sum that meets them. At q = (0, 1/2, 1/2) in the conventional cell's reciprocal axes, interpolation gives 0.09i THz, and a supercell that holds that wave vector gives 0.07i THz. That is too slight to show an instability. In ordering F2-15 48% of the rms force at 600 K isn't harmonic, so its values at that temperature and above are rough. For Pb in ordering F2-15 46% of the rms force isn't harmonic at 300 K, so that element's motion is rough from there. In ordering F2-1 44% of the rms force at 600 K isn't harmonic, so its values at that temperature and above are rough. For Pb in ordering F2-1 50% of the rms force isn't harmonic at 300 K, so that element's motion is rough from there. No separate long-range electric term is added to the phonons, so the splitting of longitudinal from transverse optical modes is missing at Γ and rough near it. Values above room temperature assume that the phase survives. The electrons' heat capacity is left out.



Further known sources of error: the size of the finite steps or strains.

## Thermal conductivity of the lattice of polymorph F2

The phonons here are calculated in the learned interatomic potential that was used for the structure search.

Phonons carry heat in two ways. Each mode travels as a particle until it is scattered, which gives κ = Σ c·v·v·τ/V from its heat capacity c, group velocity v and lifetime τ. Where branches lie closer together than their widths, heat also passes between them like a wave. That second part, the coherence, comes from the terms of the Green–Kubo formula that join two different branches at one wave vector, each weighted by a Lorentzian of their difference in frequency with the sum of their widths. It is negligible in simple crystals, but its share grows with temperature, and it can dominate in large or soft cells. Both need the modes' widths, and so the cubic part of the energy.

Polymorph F2 is an ensemble of orderings. The values are for ordering F2-15 (P1, 44 atoms) and ordering F2-1 (P1, 44 atoms), which stand for 59% and 38% of its weight at 300 K, each for itself and for any uncalculated orderings that are assigned to it. Its values are their averages with those weights, scaled to add up to one, at every temperature, and a spread is their weighted standard deviation. Each is a periodic ordering, so disorder within a crystal isn't included.

### Ordering F2-15

The structure (44 atoms in the primitive cell) is at rest in the potential, and its harmonic constants come from a supercell of 2024 atoms.

#### How anharmonic it is

Six supercells were drawn at each temperature from the harmonic phonons' own distribution of displacements, with zero-point motion and without modes under 0.3 THz. The measure is the rms of the force that the harmonic constants miss, over the rms of the whole force. The test's supercell is smaller than the phonons', and has harmonic constants of its own. Perturbation theory is taken here to be rough where that passes 0.4.

| T (K) | All atoms | C | O | Sn | Pb |
| --- | --- | --- | --- | --- | --- |
| 100 | 0.207 | 0.194 | 0.214 | 0.235 | 0.277 |
| 300 | 0.328 | 0.262 | 0.367 | 0.340 | 0.459 |
| 600 | 0.480 | 0.348 | 0.530 | 0.521 | 0.653 |

#### Third-order force constants

Each atom of the primitive cell was moved by ±0.03 Å along each axis, together with each atom within 6.15 Å of it, in a supercell of 176 atoms. That took 74,592 supercells. From the force F on a third atom, Φ = −[F(+,+) − F(+,−) − F(−,+) + F(−,−)]/(4h²), where h is the step. The constants were kept for the 50,054 ordered sets of three atoms, the first in the primitive cell, that all lie within that range of one another. They should not depend on the order of the three, and averaging over the orders changed them by 0.46%. They should also sum to zero over any one atom, since moving the whole crystal costs nothing. The cut-off breaks that rule slightly, and restoring it changed them by 0.31%.

#### Widths

A mode decays into two others, or merges with one, at a rate given by the golden rule, and its width is that rate over 2π. The sum runs over a mesh of 108 wave vectors, of which 56 are distinct, with tetrahedra for the conservation of energy. Natural isotopes add a width that doesn't depend on temperature. Widths here are full widths in THz, and a lifetime is τ = 1/(2π × width). These are the optical modes at Γ. The rule fails for a mode that is wider than its frequency, and overstates the isotopes' width in a flat branch. No separate long-range electric term is added to the phonons, so the splitting of longitudinal from transverse optical modes is missing at Γ and rough near it.

| Mode | THz | Width at 100 K | 300 K | 600 K | From isotopes | Lifetime at 300 K (ps) |
| --- | --- | --- | --- | --- | --- | --- |
| 4 | 0.33 | 0.0114 | 0.0348 | 0.0697 | 0.0000 | 4.57 |
| 5 | 0.56 | 0.0283 | 0.0872 | 0.1750 | 0.0000 | 1.82 |
| 6 | 0.63 | 0.0281 | 0.0872 | 0.1749 | 0.0000 | 1.82 |
| 7 | 0.80 | 0.0537 | 0.1699 | 0.3415 | 0.0000 | 0.937 |
| 8 | 0.82 | 0.0381 | 0.1193 | 0.2396 | 0.0000 | 1.33 |
| 9 | 0.86 | 0.0487 | 0.1548 | 0.3115 | 0.0001 | 1.03 |
| 10 | 0.87 | 0.0329 | 0.1063 | 0.2144 | 0.0001 | 1.50 |
| 11 | 0.95 | 0.0392 | 0.1216 | 0.2440 | 0.0001 | 1.31 |
| 12 | 1.00 | 0.0201 | 0.0633 | 0.1272 | 0.0001 | 2.51 |
| 13 | 1.08 | 0.0382 | 0.1211 | 0.2434 | 0.0002 | 1.31 |
| 14 | 1.14 | 0.0356 | 0.1108 | 0.2225 | 0.0001 | 1.43 |
| 15 | 1.19 | 0.0243 | 0.0774 | 0.1557 | 0.0002 | 2.05 |
| 16 | 1.23 | 0.0347 | 0.1094 | 0.2199 | 0.0003 | 1.45 |
| 17 | 1.28 | 0.0293 | 0.0915 | 0.1837 | 0.0002 | 1.74 |
| 18 | 1.31 | 0.0451 | 0.1436 | 0.2889 | 0.0003 | 1.11 |
| 19 | 1.32 | 0.0299 | 0.0960 | 0.1934 | 0.0002 | 1.65 |
| 20 | 1.35 | 0.0453 | 0.1433 | 0.2881 | 0.0002 | 1.11 |
| 21 | 1.40 | 0.0503 | 0.1597 | 0.3215 | 0.0002 | 0.995 |
| 22 | 1.48 | 0.0493 | 0.1549 | 0.3113 | 0.0010 | 1.02 |
| 23 | 1.53 | 0.0637 | 0.1989 | 0.3997 | 0.0006 | 0.798 |
| 24 | 1.54 | 0.0381 | 0.1215 | 0.2448 | 0.0002 | 1.31 |
| 25 | 1.59 | 0.0505 | 0.1613 | 0.3254 | 0.0002 | 0.986 |
| 26 | 1.65 | 0.0628 | 0.1946 | 0.3904 | 0.0005 | 0.816 |
| 27 | 1.66 | 0.0514 | 0.1600 | 0.3214 | 0.0005 | 0.992 |
| 28 | 1.71 | 0.0648 | 0.2007 | 0.4028 | 0.0003 | 0.792 |
| 29 | 1.77 | 0.0745 | 0.2377 | 0.4790 | 0.0005 | 0.668 |
| 30 | 1.84 | 0.0831 | 0.2541 | 0.5092 | 0.0017 | 0.622 |
| 31 | 1.88 | 0.0938 | 0.3032 | 0.6116 | 0.0006 | 0.524 |
| 32 | 1.91 | 0.0737 | 0.2272 | 0.4556 | 0.0007 | 0.699 |
| 33 | 2.05 | 0.0934 | 0.2871 | 0.5756 | 0.0010 | 0.552 |
| 34 | 2.06 | 0.1090 | 0.3369 | 0.6759 | 0.0004 | 0.472 |
| 35 | 2.13 | 0.0433 | 0.1440 | 0.2918 | 0.0013 | 1.10 |
| 36 | 2.17 | 0.0734 | 0.2312 | 0.4650 | 0.0007 | 0.686 |
| 37 | 2.20 | 0.1066 | 0.3312 | 0.6649 | 0.0005 | 0.480 |
| 38 | 2.24 | 0.1027 | 0.3137 | 0.6285 | 0.0012 | 0.505 |
| 39 | 2.29 | 0.0501 | 0.1592 | 0.3208 | 0.0010 | 0.993 |
| 40 | 2.33 | 0.0526 | 0.1722 | 0.3483 | 0.0009 | 0.919 |
| 41 | 2.44 | 0.0698 | 0.2139 | 0.4290 | 0.0006 | 0.742 |
| 42 | 2.54 | 0.1103 | 0.3313 | 0.6627 | 0.0012 | 0.479 |
| 43 | 2.57 | 0.0757 | 0.2340 | 0.4699 | 0.0019 | 0.675 |
| 44 | 2.62 | 0.1032 | 0.3120 | 0.6246 | 0.0015 | 0.508 |
| 45 | 2.65 | 0.0811 | 0.2449 | 0.4903 | 0.0018 | 0.645 |
| 46 | 2.71 | 0.1219 | 0.3672 | 0.7349 | 0.0041 | 0.429 |
| 47 | 2.76 | 0.0718 | 0.2162 | 0.4328 | 0.0030 | 0.726 |
| 48 | 2.82 | 0.1057 | 0.3190 | 0.6387 | 0.0023 | 0.495 |
| 49 | 2.85 | 0.0779 | 0.2512 | 0.5081 | 0.0019 | 0.629 |
| 50 | 2.92 | 0.1026 | 0.3043 | 0.6080 | 0.0015 | 0.520 |
| 51 | 2.93 | 0.0988 | 0.3100 | 0.6234 | 0.0005 | 0.513 |
| 52 | 3.01 | 0.1092 | 0.3220 | 0.6430 | 0.0016 | 0.492 |
| 53 | 3.09 | 0.0569 | 0.1889 | 0.3838 | 0.0015 | 0.836 |
| 54 | 3.11 | 0.1101 | 0.3279 | 0.6560 | 0.0037 | 0.480 |
| 55 | 3.15 | 0.1091 | 0.3212 | 0.6414 | 0.0018 | 0.493 |
| 56 | 3.21 | 0.1230 | 0.3828 | 0.7698 | 0.0014 | 0.414 |
| 57 | 3.26 | 0.1199 | 0.3494 | 0.6968 | 0.0039 | 0.450 |
| 58 | 3.28 | 0.1330 | 0.3898 | 0.7779 | 0.0040 | 0.404 |
| 59 | 3.32 | 0.0704 | 0.2285 | 0.4617 | 0.0012 | 0.693 |
| 60 | 3.36 | 0.1287 | 0.3734 | 0.7445 | 0.0004 | 0.426 |
| 61 | 3.41 | 0.1177 | 0.3433 | 0.6848 | 0.0064 | 0.455 |
| 62 | 3.48 | 0.0992 | 0.2875 | 0.5732 | 0.0147 | 0.527 |
| 63 | 3.50 | 0.0956 | 0.2984 | 0.6003 | 0.0041 | 0.526 |
| 64 | 3.56 | 0.1111 | 0.3253 | 0.6494 | 0.0055 | 0.481 |
| 65 | 3.63 | 0.0528 | 0.1705 | 0.3444 | 0.0025 | 0.920 |
| 66 | 3.80 | 0.1029 | 0.3257 | 0.6587 | 0.0015 | 0.486 |
| 67 | 3.84 | 0.0670 | 0.1973 | 0.3948 | 0.0007 | 0.804 |
| 68 | 3.90 | 0.0713 | 0.2429 | 0.4969 | 0.0049 | 0.642 |
| 69 | 3.96 | 0.0800 | 0.2341 | 0.4676 | 0.0101 | 0.652 |
| 70 | 4.07 | 0.0963 | 0.2769 | 0.5517 | 0.0148 | 0.545 |
| 71 | 4.11 | 0.0758 | 0.2199 | 0.4386 | 0.0488 | 0.592 |
| 72 | 4.20 | 0.0839 | 0.2716 | 0.5504 | 0.0031 | 0.579 |
| 73 | 4.29 | 0.0736 | 0.2451 | 0.4973 | 0.0008 | 0.647 |
| 74 | 4.44 | 0.0855 | 0.2903 | 0.5957 | 0.0000 | 0.548 |
| 75 | 4.57 | 0.0689 | 0.2254 | 0.4566 | 0.0036 | 0.695 |
| 76 | 4.80 | 0.0797 | 0.2514 | 0.5074 | 0.0000 | 0.633 |
| 77 | 4.92 | 0.0659 | 0.2092 | 0.4229 | 0.0002 | 0.760 |
| 78 | 5.04 | 0.0646 | 0.2149 | 0.4369 | 0.0047 | 0.725 |
| 79 | 5.17 | 0.0913 | 0.3313 | 0.6814 | 0.0035 | 0.475 |
| 80 | 5.30 | 0.0714 | 0.2310 | 0.4682 | 0.0049 | 0.675 |
| 81 | 5.35 | 0.0852 | 0.3067 | 0.6298 | 0.0065 | 0.508 |
| 82 | 5.50 | 0.0762 | 0.2355 | 0.4738 | 0.0027 | 0.668 |
| 83 | 5.66 | 0.1078 | 0.3260 | 0.6549 | 0.0061 | 0.479 |
| 84 | 5.82 | 0.1458 | 0.4489 | 0.9030 | 0.0049 | 0.351 |
| 85 | 5.93 | 0.0661 | 0.2190 | 0.4451 | 0.0000 | 0.727 |
| 86 | 6.10 | 0.0846 | 0.2687 | 0.5437 | 0.0000 | 0.592 |
| 87 | 6.48 | 0.0932 | 0.2807 | 0.5647 | 0.0043 | 0.558 |
| 88 | 6.67 | 0.1555 | 0.4506 | 0.9029 | 0.0000 | 0.353 |
| 89 | 7.14 | 0.1715 | 0.4779 | 0.9503 | 0.0057 | 0.329 |
| 90 | 7.41 | 0.1645 | 0.4508 | 0.8960 | 0.0068 | 0.348 |
| 91 | 7.66 | 0.1253 | 0.3573 | 0.7135 | 0.0016 | 0.443 |
| 92 | 7.90 | 0.0909 | 0.2518 | 0.5020 | 0.0008 | 0.630 |
| 93 | 8.08 | 0.1712 | 0.4706 | 0.9353 | 0.0018 | 0.337 |
| 94 | 8.30 | 0.0894 | 0.2691 | 0.5428 | 0.0089 | 0.573 |
| 95 | 8.53 | 0.0939 | 0.2572 | 0.5146 | 0.0020 | 0.614 |
| 96 | 8.93 | 0.1585 | 0.4060 | 0.8056 | 0.0025 | 0.390 |
| 97 | 9.05 | 0.1240 | 0.3090 | 0.6059 | 0.0063 | 0.505 |
| 98 | 9.14 | 0.1086 | 0.2844 | 0.5654 | 0.0157 | 0.530 |
| 99 | 9.33 | 0.1514 | 0.3888 | 0.7735 | 0.0149 | 0.394 |
| 100 | 9.67 | 0.1490 | 0.3656 | 0.7163 | 0.0012 | 0.434 |
| 101 | 10.66 | 0.2618 | 0.6021 | 1.1732 | 0.0160 | 0.257 |
| 102 | 11.45 | 0.1224 | 0.3664 | 0.7471 | 0.0229 | 0.409 |
| 103 | 14.45 | 0.1888 | 0.4028 | 0.7731 | 0.0394 | 0.360 |
| 104 | 14.81 | 0.1017 | 0.2837 | 0.5709 | 0.0242 | 0.517 |
| 105 | 15.85 | 0.0938 | 0.2523 | 0.5038 | 0.0000 | 0.631 |
| 106 | 16.29 | 0.1059 | 0.2638 | 0.5188 | 0.0000 | 0.603 |
| 107 | 18.40 | 0.1455 | 0.2916 | 0.5483 | 0.0006 | 0.545 |
| 108 | 18.65 | 0.1500 | 0.3049 | 0.5743 | 0.0267 | 0.480 |
| 109 | 20.27 | 0.0070 | 0.0190 | 0.0385 | 0.0011 | 7.90 |
| 110 | 20.56 | 0.0283 | 0.0628 | 0.1213 | 0.0000 | 2.54 |
| 111 | 20.66 | 0.0080 | 0.0245 | 0.0504 | 0.0224 | 3.39 |
| 112 | 20.84 | 0.0149 | 0.0352 | 0.0686 | the rule fails | none |
| 113 | 21.06 | 0.0558 | 0.1069 | 0.2046 | 0.0742 | 0.879 |
| 114 | 21.61 | 0.0085 | 0.0263 | 0.0673 | the rule fails | none |
| 115 | 22.28 | 0.0166 | 0.0404 | 0.0790 | the rule fails | none |
| 116 | 22.95 | 0.0188 | 0.0458 | 0.0895 | the rule fails | none |
| 117 | 24.34 | 0.0239 | 0.0592 | 0.1431 | the rule fails | none |
| 118 | 24.41 | 0.0150 | 0.0328 | 0.0632 | the rule fails | none |
| 119 | 25.31 | 0.0035 | 0.0073 | 0.0141 | the rule fails | none |
| 120 | 25.81 | 0.0130 | 0.0220 | 0.0396 | the rule fails | none |
| 121 | 30.80 | 0.0641 | 0.1021 | 0.1790 | 0.1581 | 0.612 |
| 122 | 31.13 | 0.0141 | 0.0387 | 0.0833 | 0.3461 | 0.414 |
| 123 | 32.93 | 0.0326 | 0.0747 | 0.1670 | the rule fails | none |
| 124 | 33.05 | 0.0086 | 0.0143 | 0.0274 | the rule fails | none |
| 125 | 37.41 | 0.0647 | 0.2113 | 0.4320 | 0.1732 | 0.414 |
| 126 | 38.40 | 0.0747 | 0.1981 | 0.3875 | 0.2845 | 0.330 |
| 127 | 41.76 | 0.0947 | 0.2396 | 0.4703 | 0.0000 | 0.664 |
| 128 | 42.13 | 0.0965 | 0.1492 | 0.2510 | the rule fails | none |
| 129 | 42.57 | 0.1259 | 0.2371 | 0.4254 | 0.0000 | 0.671 |
| 130 | 43.45 | 0.1311 | 0.3037 | 0.5723 | 0.8495 | 0.138 |
| 131 | 48.59 | 0.0172 | 0.0545 | 0.1111 | the rule fails | none |
| 132 | 49.84 | 0.0429 | 0.0863 | 0.1557 | 0.4707 | 0.286 |

Over the whole mesh at 300 K, with the branches numbered by frequency and the means weighted by heat capacity:

| Branch | Mean THz | Heat capacity (kJ/(m³ K)) | Mean speed (km/s) | Mean width (THz) | Particle conductivity (mW/(m K)) |
| --- | --- | --- | --- | --- | --- |
| 1 | 0.33 | 13.5 | 1.134 | 0.0404 | 46.0 |
| 2 | 0.49 | 14.8 | 0.890 | 0.0453 | 28.1 |
| 3 | 0.59 | 14.8 | 0.736 | 0.0562 | 14.4 |
| 4 | 0.67 | 14.9 | 0.691 | 0.0609 | 19.5 |
| 5 | 0.74 | 14.9 | 0.514 | 0.0716 | 7.4 |
| 6 | 0.80 | 14.9 | 0.396 | 0.0748 | 2.9 |
| 7 | 0.86 | 14.9 | 0.283 | 0.0807 | 1.1 |
| 8 | 0.90 | 14.9 | 0.274 | 0.0885 | 0.9 |
| 9 | 0.94 | 14.9 | 0.252 | 0.0951 | 0.7 |
| 10 | 0.97 | 14.9 | 0.309 | 0.0921 | 1.5 |
| 11 | 1.01 | 14.9 | 0.280 | 0.0945 | 1.1 |
| 12 | 1.05 | 14.9 | 0.260 | 0.0992 | 0.8 |
| 13 | 1.10 | 14.9 | 0.252 | 0.1069 | 0.7 |
| 14 | 1.15 | 14.9 | 0.241 | 0.1089 | 0.5 |
| 15 | 1.19 | 14.9 | 0.239 | 0.1100 | 0.5 |
| 16 | 1.23 | 14.9 | 0.197 | 0.1121 | 0.4 |
| 17 | 1.27 | 14.9 | 0.203 | 0.1159 | 0.4 |
| 18 | 1.30 | 14.9 | 0.241 | 0.1248 | 0.5 |
| 19 | 1.34 | 14.9 | 0.201 | 0.1320 | 0.3 |
| 20 | 1.38 | 14.9 | 0.223 | 0.1389 | 0.4 |
| 21 | 1.43 | 14.9 | 0.205 | 0.1447 | 0.3 |
| 22 | 1.47 | 14.8 | 0.198 | 0.1510 | 0.3 |
| 23 | 1.52 | 14.8 | 0.180 | 0.1524 | 0.2 |
| 24 | 1.56 | 14.8 | 0.181 | 0.1574 | 0.2 |
| 25 | 1.60 | 14.8 | 0.172 | 0.1715 | 0.2 |
| 26 | 1.66 | 14.8 | 0.197 | 0.1723 | 0.2 |
| 27 | 1.70 | 14.8 | 0.208 | 0.1767 | 0.2 |
| 28 | 1.75 | 14.8 | 0.160 | 0.1914 | 0.1 |
| 29 | 1.79 | 14.8 | 0.150 | 0.1921 | 0.1 |
| 30 | 1.84 | 14.8 | 0.134 | 0.2069 | 0.1 |
| 31 | 1.90 | 14.8 | 0.219 | 0.2047 | 0.3 |
| 32 | 1.95 | 14.8 | 0.322 | 0.2246 | 0.5 |
| 33 | 2.04 | 14.8 | 0.308 | 0.2443 | 0.4 |
| 34 | 2.10 | 14.8 | 0.318 | 0.2915 | 0.4 |
| 35 | 2.17 | 14.8 | 0.290 | 0.3062 | 0.3 |
| 36 | 2.24 | 14.8 | 0.326 | 0.2847 | 0.4 |
| 37 | 2.29 | 14.7 | 0.219 | 0.2570 | 0.2 |
| 38 | 2.33 | 14.7 | 0.260 | 0.2676 | 0.3 |
| 39 | 2.36 | 14.7 | 0.218 | 0.2456 | 0.2 |
| 40 | 2.40 | 14.7 | 0.236 | 0.2542 | 0.2 |
| 41 | 2.45 | 14.7 | 0.228 | 0.2136 | 0.2 |
| 42 | 2.49 | 14.7 | 0.228 | 0.2632 | 0.2 |
| 43 | 2.55 | 14.7 | 0.231 | 0.2666 | 0.2 |
| 44 | 2.60 | 14.7 | 0.222 | 0.2434 | 0.2 |
| 45 | 2.63 | 14.7 | 0.148 | 0.2348 | 0.1 |
| 46 | 2.68 | 14.7 | 0.255 | 0.2902 | 0.2 |
| 47 | 2.74 | 14.7 | 0.251 | 0.2596 | 0.3 |
| 48 | 2.79 | 14.7 | 0.169 | 0.2526 | 0.1 |
| 49 | 2.83 | 14.7 | 0.217 | 0.2725 | 0.2 |
| 50 | 2.89 | 14.7 | 0.270 | 0.2882 | 0.3 |
| 51 | 2.94 | 14.6 | 0.199 | 0.3204 | 0.1 |
| 52 | 2.98 | 14.6 | 0.219 | 0.3137 | 0.2 |
| 53 | 3.03 | 14.6 | 0.214 | 0.2830 | 0.2 |
| 54 | 3.06 | 14.6 | 0.180 | 0.2656 | 0.1 |
| 55 | 3.11 | 14.6 | 0.212 | 0.3227 | 0.1 |
| 56 | 3.15 | 14.6 | 0.261 | 0.3114 | 0.2 |
| 57 | 3.19 | 14.6 | 0.187 | 0.3169 | 0.1 |
| 58 | 3.25 | 14.6 | 0.140 | 0.3281 | 0.1 |
| 59 | 3.28 | 14.6 | 0.178 | 0.2743 | 0.2 |
| 60 | 3.33 | 14.6 | 0.140 | 0.3442 | 0.1 |
| 61 | 3.42 | 14.5 | 0.172 | 0.2864 | 0.1 |
| 62 | 3.46 | 14.5 | 0.159 | 0.2788 | 0.1 |
| 63 | 3.48 | 14.5 | 0.143 | 0.2919 | 0.1 |
| 64 | 3.55 | 14.5 | 0.141 | 0.2950 | 0.1 |
| 65 | 3.61 | 14.5 | 0.184 | 0.2228 | 0.2 |
| 66 | 3.82 | 14.5 | 0.241 | 0.2902 | 0.2 |
| 67 | 3.88 | 14.4 | 0.131 | 0.2618 | 0.1 |
| 68 | 3.92 | 14.4 | 0.092 | 0.2686 | 0.0 |
| 69 | 3.97 | 14.4 | 0.194 | 0.2739 | 0.2 |
| 70 | 4.04 | 14.4 | 0.116 | 0.2782 | 0.0 |
| 71 | 4.10 | 14.4 | 0.123 | 0.2608 | 0.1 |
| 72 | 4.17 | 14.4 | 0.251 | 0.2641 | 0.3 |
| 73 | 4.32 | 14.3 | 0.191 | 0.2604 | 0.1 |
| 74 | 4.55 | 14.3 | 0.217 | 0.2532 | 0.2 |
| 75 | 4.69 | 14.2 | 0.290 | 0.2620 | 0.4 |
| 76 | 4.86 | 14.2 | 0.158 | 0.2491 | 0.1 |
| 77 | 4.99 | 14.1 | 0.236 | 0.2350 | 0.2 |
| 78 | 5.10 | 14.1 | 0.260 | 0.2235 | 0.3 |
| 79 | 5.20 | 14.1 | 0.228 | 0.2716 | 0.2 |
| 80 | 5.30 | 14.1 | 0.146 | 0.2932 | 0.1 |
| 81 | 5.37 | 14.0 | 0.133 | 0.2556 | 0.1 |
| 82 | 5.50 | 14.0 | 0.140 | 0.2539 | 0.1 |
| 83 | 5.64 | 13.9 | 0.198 | 0.3455 | 0.1 |
| 84 | 5.81 | 13.9 | 0.150 | 0.3537 | 0.1 |
| 85 | 5.98 | 13.8 | 0.141 | 0.2528 | 0.1 |
| 86 | 6.18 | 13.8 | 0.152 | 0.2854 | 0.1 |
| 87 | 6.47 | 13.7 | 0.136 | 0.3423 | 0.1 |
| 88 | 6.77 | 13.5 | 0.250 | 0.3802 | 0.1 |
| 89 | 7.11 | 13.4 | 0.211 | 0.4883 | 0.1 |
| 90 | 7.43 | 13.3 | 0.165 | 0.5057 | 0.1 |
| 91 | 7.67 | 13.2 | 0.300 | 0.3132 | 0.3 |
| 92 | 7.84 | 13.1 | 0.255 | 0.3153 | 0.3 |
| 93 | 8.00 | 13.0 | 0.280 | 0.3898 | 0.2 |
| 94 | 8.28 | 12.9 | 0.236 | 0.2990 | 0.2 |
| 95 | 8.48 | 12.8 | 0.172 | 0.2724 | 0.1 |
| 96 | 8.83 | 12.7 | 0.359 | 0.3861 | 0.3 |
| 97 | 9.07 | 12.6 | 0.073 | 0.3377 | 0.0 |
| 98 | 9.17 | 12.5 | 0.130 | 0.3899 | 0.0 |
| 99 | 9.33 | 12.4 | 0.135 | 0.4029 | 0.0 |
| 100 | 9.59 | 12.3 | 0.408 | 0.4381 | 0.4 |
| 101 | 10.59 | 11.8 | 0.354 | 0.5950 | 0.2 |
| 102 | 11.39 | 11.4 | 0.337 | 0.3650 | 0.2 |
| 103 | 14.45 | 9.7 | 0.414 | 0.3106 | 0.3 |
| 104 | 14.86 | 9.5 | 0.612 | 0.4077 | 0.7 |
| 105 | 16.07 | 8.8 | 0.516 | 0.3957 | 0.4 |
| 106 | 16.59 | 8.6 | 0.813 | 0.2642 | 1.5 |
| 107 | 18.60 | 7.5 | 0.530 | 0.3513 | 0.4 |
| 108 | 18.85 | 7.4 | 0.667 | 0.3487 | 0.7 |
| 109 | 20.32 | 6.6 | 0.181 | 0.0573 | 0.3 |
| 110 | 20.54 | 6.5 | 0.062 | 0.1807 | 0.0 |
| 111 | 20.61 | 6.5 | 0.148 | 0.0718 | 0.2 |
| 112 | 20.84 | 6.4 | 0.022 | the rule fails | 0.0 |
| 113 | 21.07 | 6.2 | 0.036 | 0.3729 | 0.0 |
| 114 | 21.61 | 6.0 | 0.012 | the rule fails | 0.0 |
| 115 | 22.29 | 5.7 | 0.030 | the rule fails | 0.0 |
| 116 | 22.96 | 5.4 | 0.031 | the rule fails | 0.0 |
| 117 | 24.36 | 4.8 | 0.054 | the rule fails | 0.0 |
| 118 | 24.42 | 4.8 | 0.057 | the rule fails | 0.0 |
| 119 | 25.32 | 4.4 | 0.024 | the rule fails | 0.0 |
| 120 | 25.81 | 4.2 | 0.012 | the rule fails | 0.0 |
| 121 | 30.84 | 2.7 | 0.153 | 0.1513 | 0.0 |
| 122 | 31.10 | 2.6 | 0.085 | 0.2465 | 0.0 |
| 123 | 32.94 | 2.2 | 0.027 | the rule fails | 0.0 |
| 124 | 33.04 | 2.1 | 0.029 | the rule fails | 0.0 |
| 125 | 37.58 | 1.3 | 0.618 | 0.3086 | 0.1 |
| 126 | 38.29 | 1.2 | 0.469 | 0.3654 | 0.0 |
| 127 | 41.87 | 0.8 | 0.280 | 0.7133 | 0.0 |
| 128 | 42.16 | 0.8 | 0.132 | the rule fails | 0.0 |
| 129 | 42.69 | 0.8 | 0.299 | 0.5020 | 0.0 |
| 130 | 43.46 | 0.7 | 0.163 | 1.0616 | 0.0 |
| 131 | 48.65 | 0.4 | 0.167 | the rule fails | 0.0 |
| 132 | 49.79 | 0.3 | 0.262 | 0.9459 | 0.0 |

The heat capacity comes to 1.59 MJ/(m³ K), and the last column to 0.148 W/(m K). The mean mode moves at 0.25 km/s and has a width of 0.29 THz, against a mean spacing between branches of 49.95/132 = 0.38 THz. Weighted by the particle conductivity, the median speed is 1.24 km/s, the median lifetime 4.4 ps and the median mean free path 7.3 nm.

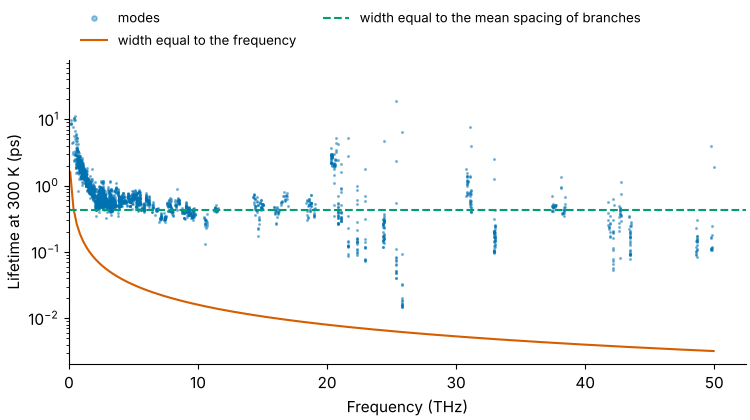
The lifetimes at 300 K of 2,500 modes of ordering F2-15, picked at random from the mesh's distinct wave vectors. Modes below the dashed line overlap their neighbours, as do some above it where branches crowd. Below the solid line a mode would hardly oscillate, and none of those drawn lies there. The short lifetimes in flat branches from 20.8 THz up are probably artefacts of the rule for isotopes, which fails there.

#### The conductivity

Conductivities are in W/(m K). x, y and z are the Cartesian axes in which the conventional cell's unit vectors are a = (1.000, 0.011, −0.017), b = (0.013, 1.000, −0.005), c = (0.140, 0.135, 0.981).

| T (K) | xx | yy | zz | yz | xz | xy | Mean as particles | Mean between branches | Mean in total | Width ÷ frequency, capped at 100%, mean by heat capacity |
| --- | --- | --- | --- | --- | --- | --- | --- | --- | --- | --- |
| 50 | 1.422 | 1.257 | 0.367 | 0.000 | −0.049 | −0.109 | 0.925 | 0.090 | 1.015 | 1.4% |
| 100 | 0.812 | 0.737 | 0.215 | 0.006 | −0.026 | −0.058 | 0.434 | 0.154 | 0.588 | 2.9% |
| 150 | 0.642 | 0.596 | 0.182 | 0.010 | −0.019 | −0.042 | 0.289 | 0.185 | 0.473 | 4.2% |
| 200 | 0.562 | 0.531 | 0.173 | 0.012 | −0.015 | −0.034 | 0.218 | 0.204 | 0.422 | 5.4% |
| 300 | 0.484 | 0.469 | 0.174 | 0.016 | −0.011 | −0.026 | 0.148 | 0.228 | 0.376 | 7.7% |
| 400 | 0.446 | 0.441 | 0.184 | 0.018 | −0.009 | −0.021 | 0.112 | 0.245 | 0.357 | 9.8% |
| 500 | 0.422 | 0.426 | 0.196 | 0.021 | −0.007 | −0.018 | 0.091 | 0.257 | 0.348 | 11.9% |
| 600 | 0.408 | 0.417 | 0.208 | 0.023 | −0.006 | −0.016 | 0.076 | 0.268 | 0.344 | 14.0% |
| 750 | 0.394 | 0.410 | 0.225 | 0.025 | −0.005 | −0.014 | 0.061 | 0.282 | 0.343 | 17.2% |
| 900 | 0.387 | 0.405 | 0.242 | 0.028 | −0.003 | −0.013 | 0.052 | 0.293 | 0.345 | 20.3% |

At 300 K the principal values are 0.173, 0.450 and 0.505, and the terms between branches give 61% of the mean. From 300 to 600 K the mean goes as T to the power −0.13, where particles with a classical heat capacity would give −1. The value at 50 K hangs on few modes, and is the least sure.

With the heat capacity C, the mean conductivity gives the diffusivity κ/C, which sets how fast a change of temperature spreads, and the effusivity √(κC), which sets how much heat a surface takes up.

| T (K) | κ (W/(m K)) | C (MJ/(m³ K)) | Diffusivity (mm²/s) | Effusivity (W √s/(m² K)) |
| --- | --- | --- | --- | --- |
| 100 | 0.588 | 1.16 | 0.506 | 830 |
| 300 | 0.376 | 1.59 | 0.236 | 770 |
| 600 | 0.344 | 1.80 | 0.191 | 790 |

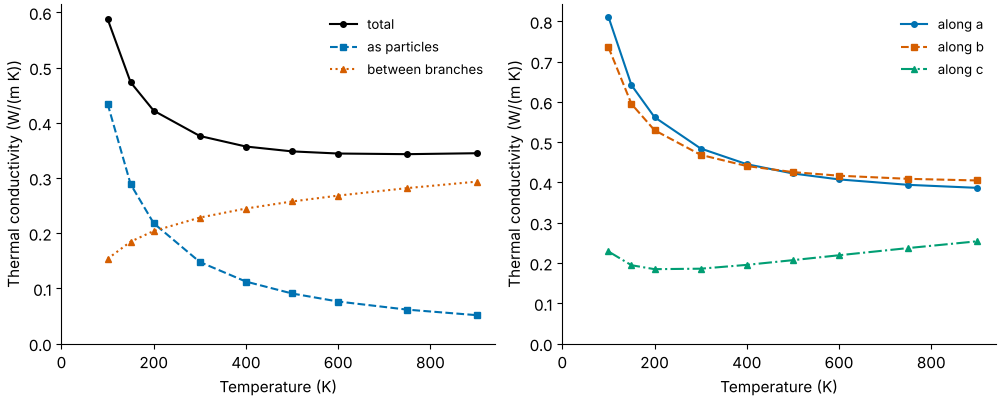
The lattice's thermal conductivity of ordering F2-15, from the first run (on a mesh, with Lorentzian lines), as the mean over directions with its two parts (left), and in total along the conventional cell's axes (right).

#### Which phonons carry it

| Frequency (THz) | Particle conductivity at 300 K (mW/(m K)) |
| --- | --- |
| 0.00 to 2.50 | 133.8 |
| 2.50 to 5.00 | 5.4 |
| 5.00 to 7.49 | 1.5 |
| 7.49 to 9.99 | 1.9 |
| 9.99 to 12.49 | 0.4 |
| 12.49 to 14.99 | 0.8 |
| 14.99 to 17.48 | 2.1 |
| 17.48 to 19.98 | 1.1 |
| 19.98 to 22.48 | 0.5 |
| 22.48 to 24.98 | 0.0 |
| 24.98 to 27.48 | 0.0 |
| 27.48 to 29.97 | 0.0 |
| 29.97 to 32.47 | 0.0 |
| 32.47 to 34.97 | 0.0 |
| 34.97 to 37.47 | 0.0 |
| 37.47 to 39.96 | 0.2 |
| 39.96 to 42.46 | 0.0 |
| 42.46 to 44.96 | 0.0 |
| 44.96 to 47.46 | 0.0 |
| 47.46 to 49.96 | 0.0 |

| Mean free path up to (nm) | Share of the particle conductivity |
| --- | --- |
| 0.12 | 1.4% |
| 0.24 | 6.1% |
| 0.48 | 13.3% |
| 0.96 | 18.8% |
| 1.9 | 24.2% |
| 3.9 | 33.5% |
| 7.7 | 52.2% |
| 15 | 77.6% |
| 31 | 97.5% |

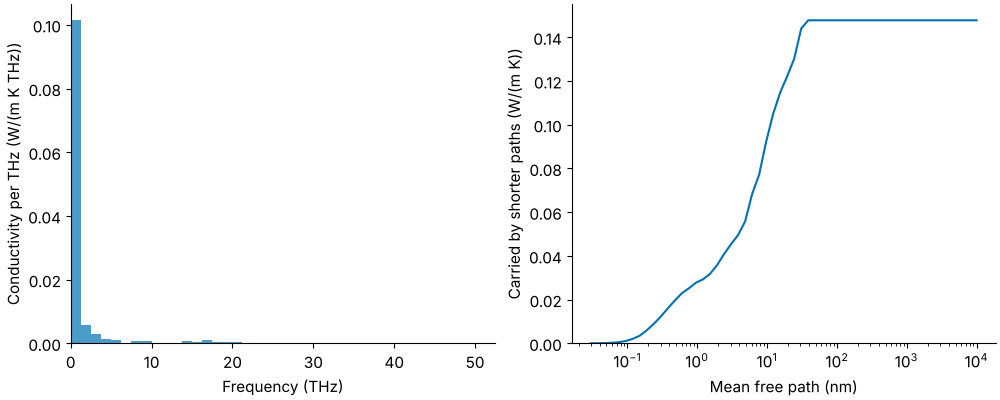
Which phonons of ordering F2-15 carry the particle part of the conductivity at 300 K, by frequency (left) and accumulated over mean free path (right). Half of it comes from under 0.5 THz, and half from paths shorter than 7.3 nm.

Walls a distance L apart add a rate of about v/L to each mode. This is the mean conductivity with them, taking the terms between branches as unchanged, beside that of an isotopically pure crystal.

| T (K) | Large crystal | L = 10 nm | L = 30 nm | L = 100 nm | L = 1,000 nm | No isotopes |
| --- | --- | --- | --- | --- | --- | --- |
| 100 | 0.588 | 0.319 | 0.407 | 0.498 | 0.575 | 0.589 |
| 300 | 0.376 | 0.319 | 0.346 | 0.364 | 0.375 | 0.377 |
| 600 | 0.344 | 0.325 | 0.335 | 0.341 | 0.344 | 0.346 |

#### Convergence

At 300 K, as means over directions in W/(m K):

| Run | Wave vectors | Range of the constants (Å) | As particles | Between branches | Total |
| --- | --- | --- | --- | --- | --- |
| Main | 108 | 6.15 | 0.148 | 0.228 | 0.376 |
| Coarser mesh | 40 | 6.15 | 0.095 | 0.239 | 0.334 |
| Coarser mesh and shorter range | 40 | 5.04 | 0.084 | 0.240 | 0.324 |

The runs' differences give an error bar on the mean at 300 K. Where the finer mesh gives more, what a mesh misses is taken to go as its spacing.

| Source | Arithmetic | Change (W/(m K)) |
| --- | --- | --- |
| Mesh, carried on to an endless one | (0.376 − 0.334)/(∛(108/40) − 1) | 0.107 |
| Range of the constants | 0.324 − 0.334 | −0.010 |

The root of the sum of their squares is 0.107 W/(m K).

A finite mesh misses the longest sound waves, and relaxation times treat collisions that keep the crystal momentum as if they resisted the flow. Both tend to make the value too low, and leaving out four-phonon scattering and defects makes it too high.

### Ordering F2-1

The structure (44 atoms in the primitive cell) is at rest in the potential, and its harmonic constants come from a supercell of 2024 atoms.

#### How anharmonic it is

Six supercells were drawn at each temperature from the harmonic phonons' own distribution of displacements, with zero-point motion and without modes under 0.3 THz. The measure is the rms of the force that the harmonic constants miss, over the rms of the whole force. The test's supercell is smaller than the phonons', and has harmonic constants of its own. Perturbation theory is taken here to be rough where that passes 0.4.

| T (K) | All atoms | C | O | Sn | Pb |
| --- | --- | --- | --- | --- | --- |
| 100 | 0.236 | 0.222 | 0.248 | 0.246 | 0.301 |
| 300 | 0.326 | 0.267 | 0.352 | 0.361 | 0.500 |
| 600 | 0.444 | 0.309 | 0.485 | 0.511 | 0.648 |

#### Third-order force constants

Each atom of the primitive cell was moved by ±0.03 Å along each axis, together with each atom within 6.07 Å of it, in a supercell of 176 atoms. That took 71,784 supercells. From the force F on a third atom, Φ = −[F(+,+) − F(+,−) − F(−,+) + F(−,−)]/(4h²), where h is the step. The constants were kept for the 46,436 ordered sets of three atoms, the first in the primitive cell, that all lie within that range of one another. They should not depend on the order of the three, and averaging over the orders changed them by 0.45%. They should also sum to zero over any one atom, since moving the whole crystal costs nothing. The cut-off breaks that rule slightly, and restoring it changed them by 0.32%.

#### Widths

A mode decays into two others, or merges with one, at a rate given by the golden rule, and its width is that rate over 2π. The sum runs over a mesh of 108 wave vectors, of which 56 are distinct, with tetrahedra for the conservation of energy. Natural isotopes add a width that doesn't depend on temperature. Widths here are full widths in THz, and a lifetime is τ = 1/(2π × width). These are the optical modes at Γ. The rule fails for a mode that is wider than its frequency, and overstates the isotopes' width in a flat branch. No separate long-range electric term is added to the phonons, so the splitting of longitudinal from transverse optical modes is missing at Γ and rough near it.

| Mode | THz | Width at 100 K | 300 K | 600 K | From isotopes | Lifetime at 300 K (ps) |
| --- | --- | --- | --- | --- | --- | --- |
| 4 | 0.29 | 0.0203 | 0.0616 | 0.1234 | 0.0000 | 2.58 |
| 5 | 0.55 | 0.0512 | 0.1571 | 0.3148 | 0.0000 | 1.01 |
| 6 | 0.60 | 0.0160 | 0.0495 | 0.0994 | 0.0000 | 3.21 |
| 7 | 0.76 | 0.0408 | 0.1264 | 0.2537 | 0.0000 | 1.26 |
| 8 | 0.80 | 0.0794 | 0.2490 | 0.5001 | 0.0000 | 0.639 |
| 9 | 0.84 | 0.0412 | 0.1303 | 0.2620 | 0.0000 | 1.22 |
| 10 | 0.86 | 0.0443 | 0.1411 | 0.2840 | 0.0001 | 1.13 |
| 11 | 0.88 | 0.0616 | 0.1963 | 0.3951 | 0.0001 | 0.811 |
| 12 | 0.96 | 0.0245 | 0.0764 | 0.1535 | 0.0001 | 2.08 |
| 13 | 1.02 | 0.0501 | 0.1577 | 0.3169 | 0.0001 | 1.01 |
| 14 | 1.10 | 0.0426 | 0.1330 | 0.2672 | 0.0001 | 1.20 |
| 15 | 1.15 | 0.0426 | 0.1317 | 0.2643 | 0.0001 | 1.21 |
| 16 | 1.23 | 0.0322 | 0.1008 | 0.2025 | 0.0003 | 1.58 |
| 17 | 1.25 | 0.0359 | 0.1119 | 0.2247 | 0.0003 | 1.42 |
| 18 | 1.33 | 0.0485 | 0.1525 | 0.3066 | 0.0003 | 1.04 |
| 19 | 1.34 | 0.0365 | 0.1148 | 0.2308 | 0.0003 | 1.38 |
| 20 | 1.37 | 0.0398 | 0.1272 | 0.2562 | 0.0005 | 1.25 |
| 21 | 1.40 | 0.0584 | 0.1828 | 0.3672 | 0.0006 | 0.867 |
| 22 | 1.43 | 0.0464 | 0.1443 | 0.2896 | 0.0001 | 1.10 |
| 23 | 1.49 | 0.0499 | 0.1560 | 0.3134 | 0.0003 | 1.02 |
| 24 | 1.52 | 0.0556 | 0.1801 | 0.3639 | 0.0003 | 0.882 |
| 25 | 1.57 | 0.0403 | 0.1283 | 0.2587 | 0.0005 | 1.24 |
| 26 | 1.62 | 0.0640 | 0.1984 | 0.3983 | 0.0004 | 0.800 |
| 27 | 1.64 | 0.0606 | 0.1863 | 0.3736 | 0.0003 | 0.853 |
| 28 | 1.68 | 0.0861 | 0.2677 | 0.5373 | 0.0006 | 0.593 |
| 29 | 1.77 | 0.0780 | 0.2394 | 0.4800 | 0.0009 | 0.662 |
| 30 | 1.80 | 0.1126 | 0.3599 | 0.7252 | 0.0005 | 0.442 |
| 31 | 1.84 | 0.0738 | 0.2275 | 0.4563 | 0.0010 | 0.697 |
| 32 | 1.90 | 0.0807 | 0.2501 | 0.5019 | 0.0017 | 0.632 |
| 33 | 2.02 | 0.1186 | 0.3656 | 0.7334 | 0.0012 | 0.434 |
| 34 | 2.04 | 0.0637 | 0.2014 | 0.4062 | 0.0015 | 0.784 |
| 35 | 2.08 | 0.1201 | 0.3718 | 0.7460 | 0.0016 | 0.426 |
| 36 | 2.19 | 0.1100 | 0.3395 | 0.6811 | 0.0007 | 0.468 |
| 37 | 2.22 | 0.0778 | 0.2417 | 0.4854 | 0.0008 | 0.656 |
| 38 | 2.23 | 0.1038 | 0.3209 | 0.6440 | 0.0009 | 0.495 |
| 39 | 2.26 | 0.0748 | 0.2366 | 0.4763 | 0.0007 | 0.671 |
| 40 | 2.32 | 0.0588 | 0.1855 | 0.3733 | 0.0008 | 0.854 |
| 41 | 2.42 | 0.0828 | 0.2510 | 0.5026 | 0.0010 | 0.632 |
| 42 | 2.53 | 0.1007 | 0.3046 | 0.6097 | 0.0024 | 0.519 |
| 43 | 2.54 | 0.1114 | 0.3344 | 0.6690 | 0.0007 | 0.475 |
| 44 | 2.56 | 0.0837 | 0.2539 | 0.5087 | 0.0010 | 0.624 |
| 45 | 2.60 | 0.1043 | 0.3133 | 0.6267 | 0.0030 | 0.503 |
| 46 | 2.62 | 0.0642 | 0.1970 | 0.3953 | 0.0013 | 0.803 |
| 47 | 2.71 | 0.1745 | 0.5230 | 1.0459 | 0.0056 | 0.301 |
| 48 | 2.76 | 0.1022 | 0.3078 | 0.6162 | 0.0036 | 0.511 |
| 49 | 2.80 | 0.1336 | 0.4147 | 0.8332 | 0.0008 | 0.383 |
| 50 | 2.91 | 0.0873 | 0.2764 | 0.5567 | 0.0012 | 0.573 |
| 51 | 3.05 | 0.1311 | 0.3875 | 0.7739 | 0.0011 | 0.410 |
| 52 | 3.13 | 0.0983 | 0.2985 | 0.5983 | 0.0020 | 0.530 |
| 53 | 3.15 | 0.0982 | 0.2950 | 0.5907 | 0.0023 | 0.535 |
| 54 | 3.16 | 0.1157 | 0.3394 | 0.6773 | 0.0016 | 0.467 |
| 55 | 3.17 | 0.1208 | 0.3797 | 0.7644 | 0.0010 | 0.418 |
| 56 | 3.19 | 0.1192 | 0.3496 | 0.6979 | 0.0025 | 0.452 |
| 57 | 3.26 | 0.1441 | 0.4203 | 0.8383 | 0.0008 | 0.378 |
| 58 | 3.28 | 0.1161 | 0.3410 | 0.6807 | 0.0038 | 0.462 |
| 59 | 3.31 | 0.1145 | 0.3344 | 0.6670 | 0.0069 | 0.466 |
| 60 | 3.34 | 0.0917 | 0.2707 | 0.5408 | 0.0030 | 0.581 |
| 61 | 3.38 | 0.0778 | 0.2447 | 0.4928 | 0.0017 | 0.646 |
| 62 | 3.42 | 0.1000 | 0.2910 | 0.5804 | 0.0039 | 0.540 |
| 63 | 3.50 | 0.1027 | 0.3262 | 0.6578 | 0.0040 | 0.482 |
| 64 | 3.51 | 0.1115 | 0.3249 | 0.6482 | 0.0035 | 0.485 |
| 65 | 3.62 | 0.0813 | 0.2641 | 0.5359 | 0.0011 | 0.600 |
| 66 | 3.77 | 0.1018 | 0.3217 | 0.6489 | 0.0018 | 0.492 |
| 67 | 3.83 | 0.0813 | 0.2342 | 0.4666 | 0.0030 | 0.671 |
| 68 | 3.88 | 0.0903 | 0.2843 | 0.5747 | 0.0004 | 0.559 |
| 69 | 3.97 | 0.0760 | 0.2242 | 0.4483 | 0.0160 | 0.663 |
| 70 | 4.05 | 0.0613 | 0.1766 | 0.3521 | 0.0371 | 0.745 |
| 71 | 4.12 | 0.0768 | 0.2210 | 0.4403 | 0.0352 | 0.621 |
| 72 | 4.19 | 0.0821 | 0.2495 | 0.5009 | 0.0030 | 0.630 |
| 73 | 4.30 | 0.0770 | 0.2549 | 0.5168 | 0.0027 | 0.618 |
| 74 | 4.46 | 0.0839 | 0.2750 | 0.5573 | 0.0035 | 0.571 |
| 75 | 4.47 | 0.0998 | 0.3126 | 0.6296 | 0.0042 | 0.502 |
| 76 | 4.79 | 0.0992 | 0.3221 | 0.6525 | 0.0001 | 0.494 |
| 77 | 4.98 | 0.0856 | 0.2863 | 0.5821 | 0.0021 | 0.552 |
| 78 | 5.11 | 0.1043 | 0.3277 | 0.6610 | 0.0018 | 0.483 |
| 79 | 5.20 | 0.1064 | 0.3597 | 0.7325 | 0.0025 | 0.439 |
| 80 | 5.29 | 0.1011 | 0.3260 | 0.6597 | 0.0024 | 0.485 |
| 81 | 5.34 | 0.1080 | 0.3641 | 0.7420 | 0.0041 | 0.432 |
| 82 | 5.37 | 0.1095 | 0.3425 | 0.6907 | 0.0031 | 0.461 |
| 83 | 5.55 | 0.1180 | 0.3533 | 0.7081 | 0.0006 | 0.450 |
| 84 | 5.74 | 0.0889 | 0.2744 | 0.5524 | 0.0025 | 0.575 |
| 85 | 5.90 | 0.0958 | 0.3186 | 0.6479 | 0.0000 | 0.500 |
| 86 | 6.15 | 0.0842 | 0.2557 | 0.5137 | 0.0000 | 0.623 |
| 87 | 6.50 | 0.0752 | 0.2230 | 0.4474 | 0.0249 | 0.642 |
| 88 | 6.70 | 0.1256 | 0.3633 | 0.7265 | 0.0001 | 0.438 |
| 89 | 7.13 | 0.1592 | 0.4483 | 0.8928 | 0.0073 | 0.349 |
| 90 | 7.26 | 0.1940 | 0.5253 | 1.0421 | 0.0107 | 0.297 |
| 91 | 7.63 | 0.1304 | 0.3754 | 0.7502 | 0.0010 | 0.423 |
| 92 | 7.89 | 0.0984 | 0.2788 | 0.5574 | 0.0014 | 0.568 |
| 93 | 8.13 | 0.1598 | 0.4448 | 0.8883 | 0.0013 | 0.357 |
| 94 | 8.30 | 0.0755 | 0.2154 | 0.4304 | 0.0056 | 0.720 |
| 95 | 8.51 | 0.1043 | 0.2753 | 0.5449 | 0.0019 | 0.574 |
| 96 | 8.70 | 0.1427 | 0.3791 | 0.7505 | 0.0034 | 0.416 |
| 97 | 8.95 | 0.1180 | 0.2984 | 0.5870 | 0.0299 | 0.485 |
| 98 | 9.26 | 0.2255 | 0.5768 | 1.1458 | 0.0075 | 0.272 |
| 99 | 9.43 | 0.2218 | 0.5545 | 1.0921 | 0.0151 | 0.279 |
| 100 | 9.63 | 0.1694 | 0.4233 | 0.8311 | 0.0009 | 0.375 |
| 101 | 10.77 | 0.2491 | 0.5942 | 1.1688 | 0.0166 | 0.261 |
| 102 | 11.61 | 0.1289 | 0.4290 | 0.8903 | 0.0250 | 0.351 |
| 103 | 14.23 | 0.1668 | 0.4559 | 0.9157 | 0.0244 | 0.331 |
| 104 | 15.20 | 0.1662 | 0.3970 | 0.7793 | 0.0426 | 0.362 |
| 105 | 16.12 | 0.1973 | 0.4833 | 0.9471 | 0.0000 | 0.329 |
| 106 | 16.33 | 0.1560 | 0.3784 | 0.7422 | 0.0030 | 0.417 |
| 107 | 18.31 | 0.1132 | 0.2355 | 0.4460 | 0.0000 | 0.676 |
| 108 | 18.95 | 0.0801 | 0.1710 | 0.3256 | 0.0295 | 0.794 |
| 109 | 20.28 | 0.0118 | 0.0446 | 0.0943 | 0.0000 | 3.57 |
| 110 | 20.59 | 0.0246 | 0.0576 | 0.1115 | 0.0918 | 1.06 |
| 111 | 20.66 | 0.0119 | 0.0350 | 0.0709 | 0.0445 | 2.00 |
| 112 | 20.91 | 0.0109 | 0.0307 | 0.0791 | the rule fails | none |
| 113 | 21.05 | 0.0286 | 0.0733 | 0.1509 | 0.0000 | 2.17 |
| 114 | 21.47 | 0.0211 | 0.0391 | 0.0769 | the rule fails | none |
| 115 | 22.31 | 0.0159 | 0.0466 | 0.0945 | the rule fails | none |
| 116 | 22.90 | 0.0243 | 0.0661 | 0.1331 | the rule fails | none |
| 117 | 24.33 | 0.0159 | 0.0336 | 0.0634 | the rule fails | none |
| 118 | 24.39 | 0.0253 | 0.0554 | 0.1059 | 0.5493 | 0.263 |
| 119 | 25.39 | 0.0355 | 0.0644 | 0.1173 | the rule fails | none |
| 120 | 25.75 | 0.0144 | 0.0248 | 0.0451 | the rule fails | none |
| 121 | 30.90 | 0.0212 | 0.0577 | 0.1162 | 0.0681 | 1.27 |
| 122 | 31.15 | 0.0488 | 0.0988 | 0.1865 | 0.0497 | 1.07 |
| 123 | 32.84 | 0.0029 | 0.0104 | 0.0240 | the rule fails | none |
| 124 | 33.05 | 0.0047 | 0.0136 | 0.0306 | the rule fails | none |
| 125 | 37.41 | 0.0991 | 0.3334 | 0.6867 | 0.1539 | 0.327 |
| 126 | 38.35 | 0.1266 | 0.3500 | 0.6924 | 0.1770 | 0.302 |
| 127 | 41.78 | 0.0888 | 0.2959 | 0.6128 | 0.0000 | 0.538 |
| 128 | 42.16 | 0.0200 | 0.0558 | 0.1123 | 0.7930 | 0.187 |
| 129 | 42.38 | 0.1139 | 0.2281 | 0.4170 | 0.0000 | 0.698 |
| 130 | 43.46 | 0.0892 | 0.2121 | 0.4013 | 1.0326 | 0.128 |
| 131 | 48.94 | 0.0537 | 0.1508 | 0.2990 | 0.0000 | 1.06 |
| 132 | 49.88 | 0.0688 | 0.1605 | 0.3025 | 0.4024 | 0.283 |

Over the whole mesh at 300 K, with the branches numbered by frequency and the means weighted by heat capacity:

| Branch | Mean THz | Heat capacity (kJ/(m³ K)) | Mean speed (km/s) | Mean width (THz) | Particle conductivity (mW/(m K)) |
| --- | --- | --- | --- | --- | --- |
| 1 | 0.30 | 13.8 | 1.193 | 0.0449 | 42.7 |
| 2 | 0.47 | 14.8 | 0.828 | 0.0524 | 21.0 |
| 3 | 0.58 | 14.8 | 0.903 | 0.0676 | 16.4 |
| 4 | 0.65 | 14.9 | 0.774 | 0.0684 | 16.6 |
| 5 | 0.72 | 14.9 | 0.532 | 0.0868 | 4.6 |
| 6 | 0.79 | 14.9 | 0.461 | 0.0906 | 3.1 |
| 7 | 0.84 | 14.9 | 0.339 | 0.0945 | 1.3 |
| 8 | 0.88 | 14.9 | 0.307 | 0.0991 | 1.1 |
| 9 | 0.92 | 14.9 | 0.258 | 0.1042 | 0.7 |
| 10 | 0.97 | 14.9 | 0.329 | 0.1077 | 1.2 |
| 11 | 1.00 | 14.9 | 0.362 | 0.1119 | 1.3 |
| 12 | 1.05 | 14.9 | 0.337 | 0.1272 | 1.0 |
| 13 | 1.09 | 14.9 | 0.240 | 0.1222 | 0.5 |
| 14 | 1.13 | 14.9 | 0.253 | 0.1327 | 0.5 |
| 15 | 1.17 | 14.9 | 0.215 | 0.1306 | 0.4 |
| 16 | 1.21 | 14.9 | 0.227 | 0.1345 | 0.4 |
| 17 | 1.26 | 14.9 | 0.206 | 0.1392 | 0.3 |
| 18 | 1.29 | 14.9 | 0.186 | 0.1383 | 0.2 |
| 19 | 1.33 | 14.9 | 0.276 | 0.1440 | 0.5 |
| 20 | 1.37 | 14.9 | 0.240 | 0.1433 | 0.4 |
| 21 | 1.41 | 14.9 | 0.221 | 0.1640 | 0.3 |
| 22 | 1.46 | 14.9 | 0.243 | 0.1545 | 0.4 |
| 23 | 1.50 | 14.9 | 0.190 | 0.1571 | 0.2 |
| 24 | 1.55 | 14.9 | 0.232 | 0.1759 | 0.3 |
| 25 | 1.60 | 14.9 | 0.184 | 0.1701 | 0.2 |
| 26 | 1.65 | 14.9 | 0.187 | 0.1919 | 0.2 |
| 27 | 1.69 | 14.9 | 0.203 | 0.2100 | 0.2 |
| 28 | 1.73 | 14.9 | 0.208 | 0.2106 | 0.2 |
| 29 | 1.78 | 14.8 | 0.184 | 0.2153 | 0.2 |
| 30 | 1.84 | 14.8 | 0.191 | 0.2546 | 0.1 |
| 31 | 1.89 | 14.8 | 0.191 | 0.2771 | 0.1 |
| 32 | 1.94 | 14.8 | 0.264 | 0.2916 | 0.4 |
| 33 | 2.03 | 14.8 | 0.250 | 0.2860 | 0.2 |
| 34 | 2.08 | 14.8 | 0.267 | 0.2772 | 0.3 |
| 35 | 2.13 | 14.8 | 0.284 | 0.3067 | 0.3 |
| 36 | 2.21 | 14.8 | 0.286 | 0.2815 | 0.3 |
| 37 | 2.25 | 14.8 | 0.198 | 0.3000 | 0.1 |
| 38 | 2.32 | 14.8 | 0.184 | 0.2855 | 0.1 |
| 39 | 2.35 | 14.8 | 0.205 | 0.2715 | 0.2 |
| 40 | 2.39 | 14.8 | 0.254 | 0.2652 | 0.2 |
| 41 | 2.44 | 14.8 | 0.189 | 0.2669 | 0.1 |
| 42 | 2.48 | 14.8 | 0.194 | 0.2929 | 0.1 |
| 43 | 2.53 | 14.7 | 0.214 | 0.2900 | 0.2 |
| 44 | 2.59 | 14.7 | 0.184 | 0.2662 | 0.1 |
| 45 | 2.62 | 14.7 | 0.194 | 0.2708 | 0.2 |
| 46 | 2.66 | 14.7 | 0.216 | 0.3023 | 0.2 |
| 47 | 2.71 | 14.7 | 0.207 | 0.3482 | 0.2 |
| 48 | 2.76 | 14.7 | 0.214 | 0.3582 | 0.2 |
| 49 | 2.80 | 14.7 | 0.273 | 0.3588 | 0.3 |
| 50 | 2.87 | 14.7 | 0.313 | 0.3221 | 0.3 |
| 51 | 2.92 | 14.7 | 0.338 | 0.3520 | 0.4 |
| 52 | 2.99 | 14.7 | 0.351 | 0.3391 | 0.4 |
| 53 | 3.04 | 14.7 | 0.280 | 0.3422 | 0.2 |
| 54 | 3.07 | 14.7 | 0.217 | 0.3353 | 0.1 |
| 55 | 3.11 | 14.6 | 0.213 | 0.3587 | 0.1 |
| 56 | 3.15 | 14.6 | 0.216 | 0.3530 | 0.1 |
| 57 | 3.20 | 14.6 | 0.166 | 0.3500 | 0.1 |
| 58 | 3.25 | 14.6 | 0.164 | 0.2914 | 0.1 |
| 59 | 3.29 | 14.6 | 0.174 | 0.3112 | 0.1 |
| 60 | 3.34 | 14.6 | 0.131 | 0.3336 | 0.1 |
| 61 | 3.40 | 14.6 | 0.198 | 0.3274 | 0.1 |
| 62 | 3.45 | 14.6 | 0.170 | 0.2867 | 0.1 |
| 63 | 3.49 | 14.6 | 0.160 | 0.2936 | 0.1 |
| 64 | 3.54 | 14.6 | 0.104 | 0.3166 | 0.0 |
| 65 | 3.59 | 14.5 | 0.153 | 0.2702 | 0.1 |
| 66 | 3.76 | 14.5 | 0.176 | 0.3170 | 0.1 |
| 67 | 3.82 | 14.5 | 0.231 | 0.2785 | 0.2 |
| 68 | 3.93 | 14.5 | 0.112 | 0.3026 | 0.0 |
| 69 | 3.99 | 14.5 | 0.189 | 0.2729 | 0.2 |
| 70 | 4.05 | 14.4 | 0.119 | 0.2666 | 0.1 |
| 71 | 4.10 | 14.4 | 0.142 | 0.2917 | 0.1 |
| 72 | 4.17 | 14.4 | 0.240 | 0.2922 | 0.2 |
| 73 | 4.32 | 14.4 | 0.272 | 0.2782 | 0.3 |
| 74 | 4.46 | 14.3 | 0.245 | 0.2859 | 0.2 |
| 75 | 4.66 | 14.3 | 0.328 | 0.3235 | 0.5 |
| 76 | 4.88 | 14.2 | 0.255 | 0.2528 | 0.3 |
| 77 | 5.00 | 14.2 | 0.151 | 0.2816 | 0.1 |
| 78 | 5.12 | 14.1 | 0.256 | 0.2868 | 0.2 |
| 79 | 5.20 | 14.1 | 0.282 | 0.2696 | 0.3 |
| 80 | 5.28 | 14.1 | 0.192 | 0.2915 | 0.1 |
| 81 | 5.37 | 14.1 | 0.183 | 0.3597 | 0.1 |
| 82 | 5.47 | 14.0 | 0.248 | 0.3234 | 0.2 |
| 83 | 5.60 | 14.0 | 0.253 | 0.3279 | 0.2 |
| 84 | 5.71 | 13.9 | 0.182 | 0.3353 | 0.1 |
| 85 | 5.95 | 13.9 | 0.115 | 0.2990 | 0.0 |
| 86 | 6.21 | 13.8 | 0.122 | 0.3675 | 0.0 |
| 87 | 6.50 | 13.7 | 0.072 | 0.2810 | 0.0 |
| 88 | 6.75 | 13.6 | 0.136 | 0.3849 | 0.0 |
| 89 | 7.11 | 13.4 | 0.202 | 0.4080 | 0.1 |
| 90 | 7.28 | 13.4 | 0.128 | 0.5443 | 0.0 |
| 91 | 7.66 | 13.2 | 0.312 | 0.3193 | 0.3 |
| 92 | 7.84 | 13.1 | 0.277 | 0.3658 | 0.2 |
| 93 | 8.05 | 13.0 | 0.242 | 0.3968 | 0.1 |
| 94 | 8.29 | 12.9 | 0.261 | 0.2937 | 0.2 |
| 95 | 8.46 | 12.9 | 0.156 | 0.2676 | 0.1 |
| 96 | 8.67 | 12.8 | 0.205 | 0.3609 | 0.1 |
| 97 | 8.96 | 12.6 | 0.077 | 0.3004 | 0.0 |
| 98 | 9.24 | 12.5 | 0.060 | 0.5013 | 0.0 |
| 99 | 9.42 | 12.4 | 0.140 | 0.5949 | 0.0 |
| 100 | 9.54 | 12.4 | 0.384 | 0.4940 | 0.3 |
| 101 | 10.69 | 11.8 | 0.341 | 0.5531 | 0.2 |
| 102 | 11.54 | 11.3 | 0.347 | 0.3071 | 0.3 |
| 103 | 14.21 | 9.9 | 0.523 | 0.4577 | 0.4 |
| 104 | 15.26 | 9.3 | 0.396 | 0.3672 | 0.3 |
| 105 | 16.31 | 8.7 | 0.405 | 0.3754 | 0.3 |
| 106 | 16.65 | 8.5 | 0.882 | 0.3126 | 1.6 |
| 107 | 18.58 | 7.5 | 0.707 | 0.5261 | 0.6 |
| 108 | 19.11 | 7.2 | 0.506 | 0.3204 | 0.4 |
| 109 | 20.34 | 6.6 | 0.185 | 0.0599 | 0.3 |
| 110 | 20.55 | 6.5 | 0.136 | 0.0852 | 0.1 |
| 111 | 20.63 | 6.5 | 0.087 | 0.1428 | 0.0 |
| 112 | 20.90 | 6.3 | 0.019 | the rule fails | 0.0 |
| 113 | 21.06 | 6.3 | 0.038 | 0.3286 | 0.0 |
| 114 | 21.48 | 6.1 | 0.020 | the rule fails | 0.0 |
| 115 | 22.32 | 5.7 | 0.030 | the rule fails | 0.0 |
| 116 | 22.91 | 5.4 | 0.027 | the rule fails | 0.0 |
| 117 | 24.35 | 4.8 | 0.047 | the rule fails | 0.0 |
| 118 | 24.41 | 4.8 | 0.075 | 0.5256 | 0.0 |
| 119 | 25.40 | 4.4 | 0.022 | the rule fails | 0.0 |
| 120 | 25.75 | 4.3 | 0.010 | the rule fails | 0.0 |
| 121 | 30.95 | 2.6 | 0.163 | 0.1465 | 0.0 |
| 122 | 31.12 | 2.6 | 0.110 | 0.2152 | 0.0 |
| 123 | 32.84 | 2.2 | 0.021 | the rule fails | 0.0 |
| 124 | 33.05 | 2.1 | 0.020 | the rule fails | 0.0 |
| 125 | 37.58 | 1.3 | 0.614 | 0.3579 | 0.1 |
| 126 | 38.23 | 1.2 | 0.480 | 0.4746 | 0.0 |
| 127 | 41.81 | 0.8 | 0.087 | 2.1364 | 0.0 |
| 128 | 42.15 | 0.8 | 0.189 | 0.7876 | 0.0 |
| 129 | 42.64 | 0.8 | 0.767 | 0.3680 | 0.1 |
| 130 | 43.44 | 0.7 | 0.231 | 0.8863 | 0.0 |
| 131 | 49.00 | 0.4 | 0.195 | 1.0302 | 0.0 |
| 132 | 49.81 | 0.3 | 0.283 | 0.8480 | 0.0 |

The heat capacity comes to 1.60 MJ/(m³ K), and the last column to 0.133 W/(m K). The mean mode moves at 0.25 km/s and has a width of 0.32 THz, against a mean spacing between branches of 49.96/132 = 0.38 THz. Weighted by the particle conductivity, the median speed is 1.25 km/s, the median lifetime 3.3 ps and the median mean free path 4.9 nm.

#### The conductivity

Conductivities are in W/(m K). x, y and z are the Cartesian axes in which the conventional cell's unit vectors are a = (1.000, −0.006, 0.024), b = (−0.004, 1.000, −0.010), c = (0.192, 0.136, 0.972).

| T (K) | xx | yy | zz | yz | xz | xy | Mean as particles | Mean between branches | Mean in total | Width ÷ frequency, capped at 100%, mean by heat capacity |
| --- | --- | --- | --- | --- | --- | --- | --- | --- | --- | --- |
| 50 | 1.248 | 1.208 | 0.277 | −0.015 | 0.001 | 0.166 | 0.811 | 0.101 | 0.911 | 1.7% |
| 100 | 0.751 | 0.733 | 0.181 | −0.004 | 0.003 | 0.072 | 0.388 | 0.167 | 0.555 | 3.3% |
| 150 | 0.611 | 0.600 | 0.164 | 0.002 | 0.004 | 0.044 | 0.259 | 0.199 | 0.458 | 4.8% |
| 200 | 0.546 | 0.538 | 0.163 | 0.005 | 0.005 | 0.031 | 0.196 | 0.220 | 0.416 | 6.1% |
| 300 | 0.483 | 0.482 | 0.173 | 0.010 | 0.005 | 0.019 | 0.133 | 0.246 | 0.379 | 8.7% |
| 400 | 0.452 | 0.457 | 0.188 | 0.014 | 0.006 | 0.013 | 0.101 | 0.264 | 0.365 | 11.1% |
| 500 | 0.434 | 0.444 | 0.203 | 0.017 | 0.006 | 0.009 | 0.082 | 0.278 | 0.361 | 13.5% |
| 600 | 0.423 | 0.437 | 0.218 | 0.020 | 0.006 | 0.006 | 0.069 | 0.290 | 0.360 | 15.9% |
| 750 | 0.414 | 0.432 | 0.240 | 0.023 | 0.006 | 0.003 | 0.056 | 0.306 | 0.362 | 19.4% |
| 900 | 0.410 | 0.429 | 0.259 | 0.025 | 0.007 | 0.000 | 0.047 | 0.319 | 0.366 | 22.9% |

At 300 K the principal values are 0.173, 0.463 and 0.502, and the terms between branches give 65% of the mean. From 300 to 600 K the mean goes as T to the power −0.08, where particles with a classical heat capacity would give −1. The value at 50 K hangs on few modes, and is the least sure.

With the heat capacity C, the mean conductivity gives the diffusivity κ/C, which sets how fast a change of temperature spreads, and the effusivity √(κC), which sets how much heat a surface takes up.

| T (K) | κ (W/(m K)) | C (MJ/(m³ K)) | Diffusivity (mm²/s) | Effusivity (W √s/(m² K)) |
| --- | --- | --- | --- | --- |
| 100 | 0.555 | 1.17 | 0.476 | 800 |
| 300 | 0.379 | 1.60 | 0.237 | 780 |
| 600 | 0.360 | 1.81 | 0.199 | 810 |

#### Which phonons carry it

| Frequency (THz) | Particle conductivity at 300 K (mW/(m K)) |
| --- | --- |
| 0.00 to 2.50 | 119.3 |
| 2.50 to 5.00 | 6.1 |
| 5.00 to 7.49 | 1.6 |
| 7.49 to 9.99 | 1.4 |
| 9.99 to 12.49 | 0.5 |
| 12.49 to 14.99 | 0.4 |
| 14.99 to 17.49 | 2.2 |
| 17.49 to 19.99 | 1.0 |
| 19.99 to 22.48 | 0.5 |
| 22.48 to 24.98 | 0.0 |
| 24.98 to 27.48 | 0.0 |
| 27.48 to 29.98 | 0.0 |
| 29.98 to 32.48 | 0.0 |
| 32.48 to 34.97 | 0.0 |
| 34.97 to 37.47 | 0.0 |
| 37.47 to 39.97 | 0.1 |
| 39.97 to 42.47 | 0.0 |
| 42.47 to 44.97 | 0.1 |
| 44.97 to 47.46 | 0.0 |
| 47.46 to 49.96 | 0.0 |

| Mean free path up to (nm) | Share of the particle conductivity |
| --- | --- |
| 0.060 | 0.2% |
| 0.12 | 1.7% |
| 0.24 | 6.9% |
| 0.48 | 14.7% |
| 0.96 | 20.7% |
| 1.9 | 27.5% |
| 3.9 | 39.7% |
| 7.7 | 59.9% |
| 15 | 88.4% |

Walls a distance L apart add a rate of about v/L to each mode. This is the mean conductivity with them, taking the terms between branches as unchanged, beside that of an isotopically pure crystal.

| T (K) | Large crystal | L = 10 nm | L = 30 nm | L = 100 nm | L = 1,000 nm | No isotopes |
| --- | --- | --- | --- | --- | --- | --- |
| 100 | 0.555 | 0.334 | 0.414 | 0.489 | 0.546 | 0.556 |
| 300 | 0.379 | 0.334 | 0.357 | 0.371 | 0.378 | 0.380 |
| 600 | 0.360 | 0.345 | 0.353 | 0.357 | 0.359 | 0.360 |

#### Convergence

At 300 K, as means over directions in W/(m K):

| Run | Wave vectors | Range of the constants (Å) | As particles | Between branches | Total |
| --- | --- | --- | --- | --- | --- |
| Main | 108 | 6.07 | 0.133 | 0.246 | 0.379 |
| Coarser mesh | 40 | 6.07 | 0.096 | 0.240 | 0.336 |
| Coarser mesh and shorter range | 40 | 4.98 | 0.083 | 0.241 | 0.324 |

The runs' differences give an error bar on the mean at 300 K. Where the finer mesh gives more, what a mesh misses is taken to go as its spacing.

| Source | Arithmetic | Change (W/(m K)) |
| --- | --- | --- |
| Mesh, carried on to an endless one | (0.379 − 0.336)/(∛(108/40) − 1) | 0.110 |
| Range of the constants | 0.324 − 0.336 | −0.012 |

The root of the sum of their squares is 0.111 W/(m K).

A finite mesh misses the longest sound waves, and relaxation times treat collisions that keep the crystal momentum as if they resisted the flow. Both tend to make the value too low, and leaving out four-phonon scattering and defects makes it too high.

### The polymorph's values

| T (K) | Mean over directions (W/(m K)) | Share from coherence between branches | Spread among orderings |
| --- | --- | --- | --- |
| 100 | 0.575 | 28% | 0.016 |
| 200 | 0.419 | 50% | 0.0030 |
| 300 | 0.377 | 62% | 0.0015 |
| 600 | 0.350 | 79% | 0.0075 |
| 900 | 0.353 | 86% | 0.010 |

At 300 K the mean is 0.38 ± 0.11 W/(m K). That bar is the mean's alone, and covers the mesh and the range of the third-order constants, but those constants weren't tested against DFT for ordering F2-15 or ordering F2-1. It doesn't cover the harmonic supercell's size, four-phonon scattering, the shift of frequencies with temperature or defects, which may matter more.

At 300 K ordering F2-15 conducts 0.484, 0.469 and 0.186 W/(m K) along its conventional axes a, b and c. Half of its particle part comes from mean free paths under 7.3 nm, and grains of 30 nm would bring the average over the orderings down to 0.350 W/(m K).

The error bar is the weighted mean of the orderings' own, which are 0.107 for ordering F2-15 and 0.111 for ordering F2-1. The formula for the coherence counts beating within one layer, chain or molecular unit as flow, even where no force joins that unit to the next. So it can overstate the conductivity across weak bonds, and with it the mean, which the bar doesn't cover. In ordering F2-15 a coarser mesh changes the value at 300 K by −11%, so it isn't converged to better than that. This is the lattice's part alone. If it is a metal, as in the DFT that relaxed it, the electrons carry heat too and scatter the phonons, and both are left out. In ordering F2-1 a coarser mesh changes the value at 300 K by −11%, so it isn't converged to better than that. In ordering F2-1 the modes' widths at 300 K average 9% of their frequencies, counting none as over 100%, and modes wider than their frequency hold 0.0% of the heat capacity. The theory takes the widths to be small, so the value is far rougher than its bar. For these phonons DFT's structure of ordering F2-15 was relaxed afresh in the learned potential, which changed it by −0.9% in volume and up to 0.55 Å in an atom's place. The phonons are those of the result, which can differ from the search's structure too. With the force constants interpolated between the supercell's own wave vectors, ordering F2-15 has imaginary modes down to 0.22i THz, which are left out of any sum that meets them. At q = (0, 1/2, 1/2) in the conventional cell's reciprocal axes, interpolation gives 0.22i THz, and a supercell that holds that wave vector gives 0.18i THz. So the potential has a weak instability there, and values that hang on the lowest modes are unsure. For these phonons DFT's structure of ordering F2-1 was relaxed afresh in the learned potential, which changed it by −0.9% in volume and up to 0.33 Å in an atom's place. The phonons are those of the result, which can differ from the search's structure too. With the force constants interpolated between the supercell's own wave vectors, ordering F2-1 has imaginary modes down to 0.15i THz, which are left out of any sum that meets them. At q = (0, 1/2, 1/2) in the conventional cell's reciprocal axes, interpolation gives 0.09i THz, and a supercell that holds that wave vector gives 0.07i THz. That is too slight to show an instability. In ordering F2-15 48% of the rms force at 600 K isn't harmonic, so its values at that temperature and above are rough. For Pb in ordering F2-15 46% of the rms force isn't harmonic at 300 K, so that element's motion is rough from there. In ordering F2-1 44% of the rms force at 600 K isn't harmonic, so its values at that temperature and above are rough. For Pb in ordering F2-1 50% of the rms force isn't harmonic at 300 K, so that element's motion is rough from there. No separate long-range electric term is added to the phonons, so the splitting of longitudinal from transverse optical modes is missing at Γ and rough near it. The values are for a perfect crystal, and assume that the phase survives at each temperature.

The terms between branches here have Lorentzian lines, which overstate the pairs of modes that lie far apart in frequency. A rough test took the modes as damped oscillators instead, with 16 wave vectors, a small supercell and the widths found before. At 300 K it lowers the mean conductivity of ordering F2-15 by 7%, or 17% in the worst direction; and the mean conductivity of ordering F2-1 by 7%, or 19% in the worst direction. So the values with Lorentzians are probably too high by about that much, which their bars don't cover.

Further known sources of error: the Lorentzian lines, which overstate the terms between branches.

## Inelastic neutron scattering of polymorph F2

The phonons here are calculated in the learned interatomic potential that was used for the structure search.

A neutron that creates a phonon loses that phonon's energy, so the scattering at each momentum transfer Q maps the spectrum. For one mode of angular frequency ω and eigenvector e, the strength is |Σ b·exp(−Q·U·Q/2)·(Q·e)/√m|²·(n + 1)·ħ/(2ω). Σ runs over the primitive cell's N atoms, b is the natural element's coherent scattering length in pymatgen's table, U the atom's mean square displacement, m its mass and n the mode's occupation. The dynamical matrix is taken at Q with the atoms' positions in its phases, so e already holds the phase factor through which the atoms interfere. S(Q, E) is the sum of the strengths in an energy bin, averaged over the directions of Q, and divided by N and by the bin's width. Modes under 0.1 THz are left out.

Polymorph F2 is an ensemble of orderings. This covers ordering F2-15 (P1, 44 atoms) and ordering F2-1 (P1, 44 atoms), which stand for 59% and 38% of its weight at 300 K, each for itself and for any uncalculated orderings that are assigned to it.

### Ordering F2-15

The phonons are the learned potential's, from a supercell of 2024 atoms. In each of 40 shells of Q, 0.25 1/Å thick, 100 vectors were drawn at random. The table gives S(Q, E) in thousandths of fm² per meV and atom, averaged over ranges of Q in 1/Å. Empty rows are skipped. Below the optical modes the scattering comes from few of the vectors, and is the least sure. Warming fills the low modes, but its thermal factor also weakens every one-phonon line, so the warm spectrum can lie under the cold one at high energies.

| Energy (meV) | 20 K, Q 0 to 2 | 20 K, Q 2 to 4 | 20 K, Q 4 to 6 | 20 K, Q 6 to 8 | 20 K, Q 8 to 10 | 300 K, Q 2 to 10 |
| --- | --- | --- | --- | --- | --- | --- |
| 0.0 to 2.6 | 7.6 | 87.8 | 225.5 | 429.4 | 544.7 | 956.4 |
| 2.6 to 5.2 | 10.1 | 96.0 | 253.0 | 476.1 | 671.6 | 651.7 |
| 5.2 to 7.8 | 7.5 | 57.0 | 148.6 | 271.8 | 384.3 | 271.2 |
| 7.8 to 10.4 | 5.7 | 37.6 | 98.1 | 175.8 | 247.9 | 136.4 |
| 10.4 to 12.9 | 6.9 | 38.2 | 89.9 | 157.2 | 219.5 | 93.6 |
| 12.9 to 15.5 | 4.7 | 25.6 | 60.3 | 111.5 | 149.4 | 59.0 |
| 15.5 to 18.1 | 3.3 | 19.6 | 46.6 | 85.1 | 122.4 | 42.2 |
| 18.1 to 20.7 | 2.5 | 14.4 | 39.1 | 64.9 | 83.7 | 28.6 |
| 20.7 to 23.3 | 3.5 | 20.4 | 56.9 | 94.8 | 128.5 | 39.5 |
| 23.3 to 25.9 | 2.0 | 9.5 | 26.3 | 47.0 | 62.7 | 19.2 |
| 25.9 to 28.5 | 1.2 | 6.9 | 19.0 | 31.7 | 43.8 | 12.7 |
| 28.5 to 31.1 | 1.3 | 5.1 | 16.6 | 28.6 | 38.4 | 11.3 |
| 31.1 to 33.7 | 1.9 | 9.1 | 23.7 | 43.5 | 55.7 | 15.9 |
| 33.7 to 36.2 | 1.2 | 7.2 | 17.8 | 29.2 | 42.0 | 11.3 |
| 36.2 to 38.8 | 1.6 | 10.4 | 27.2 | 48.7 | 67.3 | 17.1 |
| 38.8 to 41.4 | 0.5 | 2.6 | 7.0 | 13.1 | 15.9 | 4.4 |
| 41.4 to 44.0 | 0.2 | 1.5 | 3.8 | 7.0 | 9.8 | 2.2 |
| 44.0 to 46.6 | 0.1 | 0.8 | 2.5 | 3.4 | 4.6 | 1.2 |
| 46.6 to 49.2 | 0.4 | 2.3 | 5.8 | 9.7 | 13.3 | 3.3 |
| 56.9 to 59.5 | 0.1 | 0.5 | 1.2 | 2.3 | 3.8 | 0.7 |
| 59.5 to 62.1 | 0.5 | 2.7 | 7.3 | 12.3 | 16.8 | 4.0 |
| 62.1 to 64.7 | 0.0 | 0.3 | 0.9 | 0.9 | 1.4 | 0.4 |
| 64.7 to 67.3 | 0.2 | 1.5 | 4.5 | 7.3 | 10.4 | 2.4 |
| 67.3 to 69.9 | 0.2 | 1.6 | 4.4 | 6.0 | 9.3 | 1.7 |
| 69.9 to 72.5 | 0.0 | 0.0 | 0.1 | 0.2 | 0.3 | 0.0 |
| 75.1 to 77.7 | 0.4 | 1.8 | 4.6 | 8.3 | 11.2 | 2.3 |
| 77.7 to 80.2 | 0.2 | 0.8 | 2.6 | 4.1 | 6.5 | 1.2 |
| 82.8 to 85.4 | 0.5 | 2.5 | 11.8 | 18.0 | 22.7 | 4.5 |
| 85.4 to 88.0 | 0.4 | 1.7 | 8.6 | 13.2 | 15.8 | 3.5 |
| 88.0 to 90.6 | 0.2 | 0.8 | 4.0 | 5.7 | 7.5 | 1.6 |
| 90.6 to 93.2 | 0.2 | 0.8 | 3.7 | 5.7 | 7.6 | 1.6 |
| 93.2 to 95.8 | 0.2 | 0.7 | 3.5 | 5.8 | 7.2 | 1.5 |
| 98.4 to 101.0 | 0.1 | 2.2 | 6.7 | 9.7 | 13.8 | 2.5 |
| 101.0 to 103.5 | 0.0 | 1.0 | 2.9 | 4.7 | 8.0 | 1.3 |
| 103.5 to 106.1 | 0.1 | 1.5 | 4.6 | 7.4 | 10.8 | 2.3 |
| 106.1 to 108.7 | 0.1 | 1.6 | 4.6 | 7.0 | 11.6 | 2.3 |
| 126.8 to 129.4 | 0.5 | 1.7 | 4.8 | 8.8 | 10.8 | 2.3 |
| 134.6 to 137.2 | 0.5 | 1.3 | 4.7 | 7.7 | 9.0 | 1.9 |
| 152.7 to 155.3 | 0.1 | 0.8 | 1.1 | 2.6 | 3.8 | 0.8 |
| 155.3 to 157.9 | 0.1 | 1.3 | 1.8 | 3.9 | 5.8 | 1.2 |
| 157.9 to 160.5 | 0.1 | 1.2 | 1.8 | 3.9 | 6.0 | 1.2 |
| 170.8 to 173.4 | 0.1 | 1.4 | 2.0 | 3.7 | 6.8 | 1.2 |
| 173.4 to 176.0 | 0.1 | 1.9 | 2.4 | 5.5 | 8.2 | 1.7 |
| 176.0 to 178.6 | 0.1 | 1.5 | 2.3 | 4.0 | 7.1 | 1.4 |
| 178.6 to 181.2 | 0.1 | 1.6 | 2.0 | 4.4 | 7.8 | 1.6 |
| 199.3 to 201.9 | 0.1 | 1.4 | 1.9 | 3.3 | 6.9 | 1.2 |
| 204.5 to 207.1 | 0.1 | 1.4 | 1.9 | 3.3 | 6.7 | 1.1 |

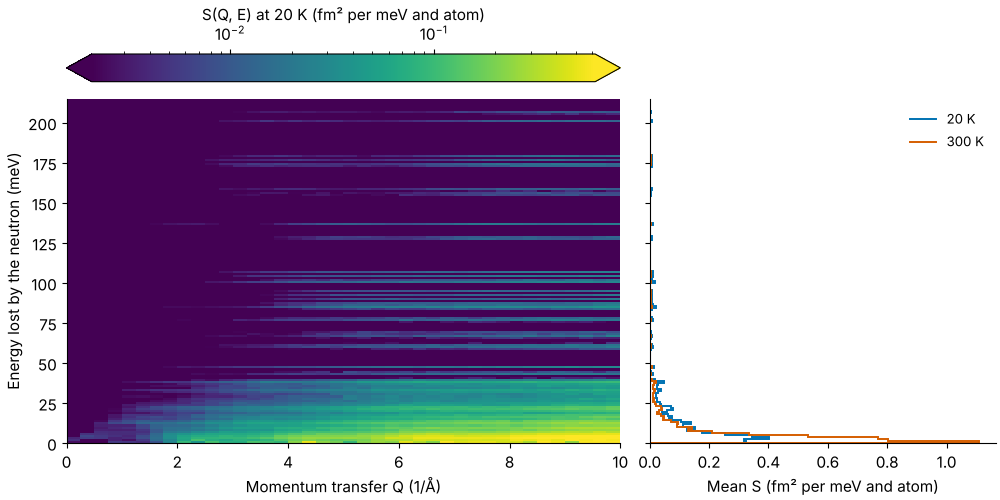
The coherent one-phonon scattering by a powder of ordering F2-15 at 20 K (left, on a logarithmic scale), and its mean over Q from 2 to 10 1/Å at two temperatures (right). The speckle comes from sampling 100 vectors in each shell of Q.

These are the peaks of the mean spectrum at 20 K. A peak is a bin, 1.29 meV wide, that stands over three combined standard errors above the dip between it and any higher one. The search starts after the first bin that lies wholly above 0.1 THz, and at most the ten highest are listed.

| Energy (meV) | THz | S (fm² per meV and atom) | Standard error of S over ten batches of directions |
| --- | --- | --- | --- |
| 3.2 | 0.78 | 0.4029 | ±0.0036 |
| 9.7 | 2.35 | 0.1528 | ±0.0006 |
| 12.3 | 2.97 | 0.1391 | ±0.0016 |
| 16.2 | 3.91 | 0.0761 | ±0.0013 |
| 21.4 | 5.16 | 0.0780 | ±0.0011 |
| 33.0 | 7.98 | 0.0370 | ±0.0005 |
| 38.2 | 9.23 | 0.0474 | ±0.0010 |
| 47.2 | 11.42 | 0.0156 | ±0.0003 |
| 84.8 | 20.50 | 0.0211 | ±0.0003 |
| 100.3 | 24.25 | 0.0162 | ±0.0003 |

### Ordering F2-1

The phonons are the learned potential's, from a supercell of 2024 atoms. In each of 40 shells of Q, 0.25 1/Å thick, 100 vectors were drawn at random. The table gives S(Q, E) in thousandths of fm² per meV and atom, averaged over ranges of Q in 1/Å. Empty rows are skipped. Below the optical modes the scattering comes from few of the vectors, and is the least sure. Warming fills the low modes, but its thermal factor also weakens every one-phonon line, so the warm spectrum can lie under the cold one at high energies.

| Energy (meV) | 20 K, Q 0 to 2 | 20 K, Q 2 to 4 | 20 K, Q 4 to 6 | 20 K, Q 6 to 8 | 20 K, Q 8 to 10 | 300 K, Q 2 to 10 |
| --- | --- | --- | --- | --- | --- | --- |
| 0.0 to 2.6 | 8.2 | 108.2 | 253.5 | 451.2 | 651.9 | 1045.2 |
| 2.6 to 5.2 | 10.1 | 95.4 | 252.0 | 462.4 | 655.6 | 612.0 |
| 5.2 to 7.8 | 7.6 | 56.2 | 150.3 | 271.6 | 387.0 | 260.3 |
| 7.8 to 10.4 | 5.7 | 37.0 | 95.9 | 171.8 | 237.9 | 130.4 |
| 10.4 to 12.9 | 6.8 | 38.6 | 90.8 | 161.3 | 221.0 | 91.6 |
| 12.9 to 15.5 | 5.0 | 26.9 | 61.7 | 114.8 | 155.6 | 59.6 |
| 15.5 to 18.1 | 3.2 | 18.8 | 46.2 | 82.8 | 113.7 | 39.7 |
| 18.1 to 20.7 | 2.5 | 14.0 | 39.0 | 63.6 | 86.1 | 29.2 |
| 20.7 to 23.3 | 3.8 | 22.1 | 60.0 | 101.2 | 138.0 | 42.4 |
| 23.3 to 25.9 | 1.9 | 9.3 | 25.4 | 43.7 | 58.2 | 17.8 |
| 25.9 to 28.5 | 1.0 | 6.1 | 17.0 | 28.9 | 39.6 | 11.5 |
| 28.5 to 31.1 | 1.3 | 5.2 | 17.2 | 30.0 | 38.1 | 11.7 |
| 31.1 to 33.7 | 1.7 | 8.9 | 23.2 | 42.0 | 54.1 | 15.4 |
| 33.7 to 36.2 | 1.6 | 9.0 | 22.9 | 39.0 | 57.4 | 14.7 |
| 36.2 to 38.8 | 0.8 | 6.1 | 15.9 | 29.1 | 37.6 | 9.8 |
| 38.8 to 41.4 | 1.1 | 5.0 | 13.2 | 22.9 | 30.8 | 8.1 |
| 41.4 to 44.0 | 0.1 | 0.9 | 2.2 | 3.7 | 5.1 | 1.2 |
| 44.0 to 46.6 | 0.3 | 1.4 | 4.0 | 6.7 | 9.1 | 2.1 |
| 46.6 to 49.2 | 0.4 | 2.3 | 5.9 | 9.7 | 13.6 | 3.2 |
| 57.0 to 59.5 | 0.3 | 1.6 | 4.2 | 7.6 | 10.2 | 2.2 |
| 59.5 to 62.1 | 0.0 | 0.1 | 0.4 | 0.4 | 0.8 | 0.2 |
| 62.1 to 64.7 | 0.3 | 1.8 | 4.7 | 7.2 | 10.6 | 2.5 |
| 64.7 to 67.3 | 0.1 | 0.5 | 1.7 | 2.7 | 3.5 | 0.9 |
| 67.3 to 69.9 | 0.3 | 2.5 | 6.5 | 9.5 | 15.3 | 3.0 |
| 69.9 to 72.5 | 0.0 | 0.2 | 0.5 | 1.0 | 1.2 | 0.2 |
| 75.1 to 77.7 | 0.3 | 1.2 | 3.1 | 5.6 | 7.7 | 1.5 |
| 77.7 to 80.3 | 0.3 | 1.4 | 4.2 | 7.0 | 10.1 | 2.1 |
| 82.8 to 85.4 | 0.6 | 2.6 | 12.2 | 18.2 | 23.6 | 4.8 |
| 85.4 to 88.0 | 0.4 | 1.6 | 8.1 | 12.9 | 15.0 | 3.2 |
| 88.0 to 90.6 | 0.2 | 0.8 | 4.0 | 5.8 | 7.5 | 1.6 |
| 90.6 to 93.2 | 0.2 | 0.8 | 3.7 | 5.7 | 7.5 | 1.7 |
| 93.2 to 95.8 | 0.2 | 0.7 | 3.6 | 5.7 | 7.3 | 1.5 |
| 98.4 to 101.0 | 0.1 | 2.5 | 8.0 | 12.0 | 17.1 | 3.1 |
| 101.0 to 103.6 | 0.0 | 0.6 | 1.5 | 2.4 | 4.3 | 0.6 |
| 103.6 to 106.1 | 0.1 | 1.5 | 4.6 | 7.3 | 10.8 | 2.3 |
| 106.1 to 108.7 | 0.1 | 1.6 | 4.5 | 6.9 | 11.5 | 2.2 |
| 126.9 to 129.4 | 0.5 | 1.6 | 4.8 | 8.7 | 10.8 | 2.4 |
| 134.6 to 137.2 | 0.5 | 1.3 | 4.7 | 7.7 | 9.0 | 1.9 |
| 152.7 to 155.3 | 0.1 | 0.8 | 1.2 | 2.7 | 3.7 | 0.8 |
| 155.3 to 157.9 | 0.1 | 1.5 | 2.1 | 4.5 | 6.9 | 1.5 |
| 157.9 to 160.5 | 0.1 | 1.0 | 1.4 | 3.4 | 5.1 | 1.0 |
| 170.9 to 173.5 | 0.1 | 1.6 | 2.2 | 4.4 | 7.8 | 1.3 |
| 173.5 to 176.0 | 0.1 | 2.2 | 3.0 | 6.5 | 10.1 | 2.0 |
| 176.0 to 178.6 | 0.1 | 0.9 | 1.4 | 2.4 | 4.3 | 0.9 |
| 178.6 to 181.2 | 0.1 | 1.6 | 2.0 | 4.3 | 7.5 | 1.5 |
| 201.9 to 204.5 | 0.1 | 1.4 | 1.9 | 3.3 | 6.9 | 1.2 |
| 204.5 to 207.1 | 0.1 | 1.3 | 1.9 | 3.4 | 6.8 | 1.2 |

These are the peaks of the mean spectrum at 20 K. A peak is a bin, 1.29 meV wide, that stands over three combined standard errors above the dip between it and any higher one. The search starts after the first bin that lies wholly above 0.1 THz, and at most the ten highest are listed.

| Energy (meV) | THz | S (fm² per meV and atom) | Standard error of S over ten batches of directions |
| --- | --- | --- | --- |
| 3.2 | 0.78 | 0.3992 | ±0.0044 |
| 9.7 | 2.35 | 0.1444 | ±0.0020 |
| 21.4 | 5.16 | 0.0845 | ±0.0012 |
| 27.8 | 6.73 | 0.0247 | ±0.0006 |
| 33.0 | 7.98 | 0.0361 | ±0.0007 |
| 35.6 | 8.61 | 0.0357 | ±0.0006 |
| 39.5 | 9.55 | 0.0350 | ±0.0005 |
| 84.8 | 20.50 | 0.0227 | ±0.0003 |
| 100.3 | 24.26 | 0.0199 | ±0.0003 |
| 106.8 | 25.82 | 0.0123 | ±0.0003 |

### Limits

As a test, six supercells were drawn from the harmonic phonons' own distribution of displacements, with zero-point motion. This is the rms force that the harmonic constants miss in them, as a share of the whole, at the first of 100, 300 and 600 K where it passes 40%. The test's supercell is smaller than the phonons', and has harmonic constants of its own. A large share need not shift an element's mean frequency much.

| T (K) | All atoms of ordering F2-15 | C | O | Sn | Pb |
| --- | --- | --- | --- | --- | --- |
| 300 | 33% | 26% | 37% | 34% | 46% |
| 600 | 48% | 35% | 53% | 52% | 65% |

| T (K) | All atoms of ordering F2-1 | C | O | Sn | Pb |
| --- | --- | --- | --- | --- | --- |
| 300 | 33% | 27% | 35% | 36% | 50% |
| 600 | 44% | 31% | 48% | 51% | 65% |

The bars cover the sampling alone. Incoherent scattering, absorption, scattering by several phonons and the modes' widths are left out, as is which Q and E an instrument can reach. For these phonons DFT's structure of ordering F2-15 was relaxed afresh in the learned potential, which changed it by −0.9% in volume and up to 0.55 Å in an atom's place. The phonons are those of the result, which can differ from the search's structure too. With the force constants interpolated between the supercell's own wave vectors, ordering F2-15 has imaginary modes down to 0.22i THz, which are left out of any sum that meets them. At q = (0, 1/2, 1/2) in the conventional cell's reciprocal axes, interpolation gives 0.22i THz, and a supercell that holds that wave vector gives 0.18i THz. So the potential has a weak instability there, and values that hang on the lowest modes are unsure. For these phonons DFT's structure of ordering F2-1 was relaxed afresh in the learned potential, which changed it by −0.9% in volume and up to 0.33 Å in an atom's place. The phonons are those of the result, which can differ from the search's structure too. With the force constants interpolated between the supercell's own wave vectors, ordering F2-1 has imaginary modes down to 0.15i THz, which are left out of any sum that meets them. At q = (0, 1/2, 1/2) in the conventional cell's reciprocal axes, interpolation gives 0.09i THz, and a supercell that holds that wave vector gives 0.07i THz. That is too slight to show an instability. In ordering F2-15 48% of the rms force at 600 K isn't harmonic, so its values at that temperature and above are rough. For Pb in ordering F2-15 46% of the rms force isn't harmonic at 300 K, so that element's motion is rough from there. In ordering F2-1 44% of the rms force at 600 K isn't harmonic, so its values at that temperature and above are rough. For Pb in ordering F2-1 50% of the rms force isn't harmonic at 300 K, so that element's motion is rough from there. No separate long-range electric term is added to the phonons, so the splitting of longitudinal from transverse optical modes is missing at Γ and rough near it.

## Powder patterns and thermal motion of polymorph F2

DFT here is VASP in r²SCAN+rVV10.

The phonons here are calculated in the learned interatomic potential that was used for the structure search.

A powder pattern is how a laboratory would recognise the phase. The lines' places follow from the cell by Bragg's law, λ = 2d sin θ, and their strengths from the structure factor F = Σ f·exp(−2π² g·U·g)·exp(2πi g·r), summed over the atoms. Here g is the reciprocal vector of length 1/d, r an atom's place, U its tensor of mean square displacements, and f its scattering strength. For X-rays f starts at the atomic number and falls with sin θ/λ, and for neutrons it's a fixed length, which doesn't grow with the atomic number. Both come from standard tables for neutral, natural atoms. The wavelength is set to λ = 1.5406 Å (copper Kα₁) throughout.

Polymorph F2 is an ensemble of orderings. Patterns were simulated for ordering F2-15 (P1, 44 atoms) and ordering F2-1 (P1, 44 atoms), which stand for 59% and 38% of its weight at 300 K, each for itself and for any uncalculated orderings that are assigned to it. The drawn pattern is their sum with those weights. Each is a periodic ordering, so disorder within a crystal isn't included.

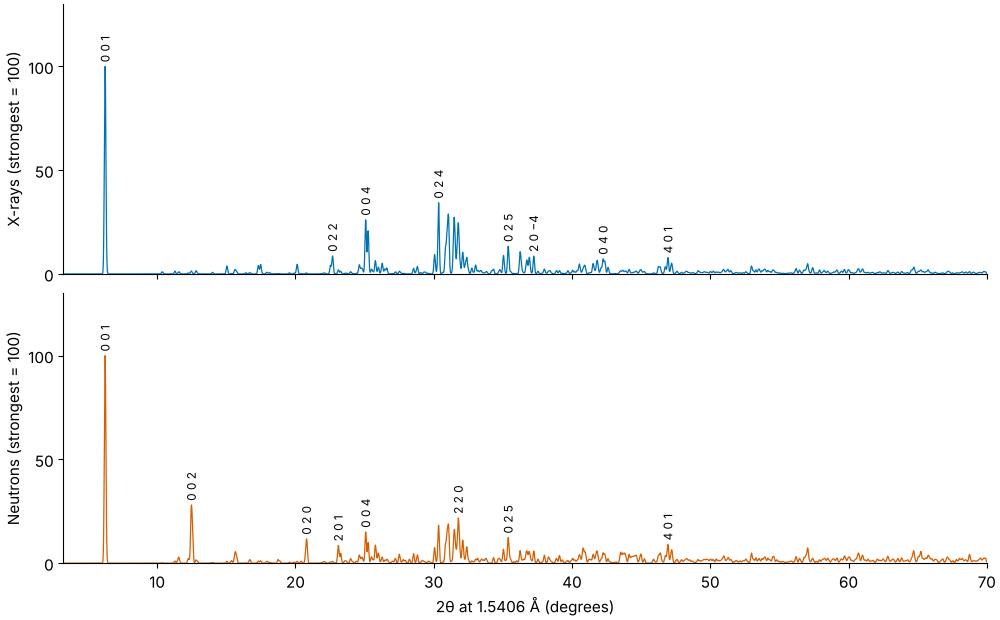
The calculated powder pattern of ordering F2-15 and ordering F2-1, added by their weights as separate crystallites, for X-rays (top) and neutrons (bottom). Lines are given a full width of 0.12°, and some strong peaks are labelled, in the conventional cell of ordering F2-15, by the reflection that adds the most at their top.

### Ordering F2-15

DFT's static cell, in P1, has a = 7.723, b = 8.540 and c = 14.485 Å, with α = 82.0°, β = 81.0° and γ = 89.9°. The thermal strain comes from the learned potential's phonons in twelve strained cells. To first order it is the elastic compliance times Σ E·γ/V, where E is a mode's energy with its zero-point part, γ its Grüneisen tensor and V the volume. At 300 K that gives 0.19%, 1.13% and 0.24% along a, b and c. The cell then has a = 7.738, b = 8.637 and c = 14.520 Å, with α = 82.0°, β = 80.9° and γ = 90.2°, which is 1.5% larger in volume. The fractional coordinates are left as DFT's.

#### Thermal motion

An atom of mass m has U = Σ E·e·e*/(m·ω²), averaged over the mesh's wave vectors and summed over the branches, where E is a mode's energy with its zero-point part and e the atom's part of its eigenvector. These come from the learned potential's harmonic phonons, on a mesh of 10×8×4. A finite mesh misses a little of the longest waves' motion. At 300 K the distinct sites have the following, in Å², with B = 8π²U for the mean.

| Element and Wyckoff letter | x | y | z | Least U | Middle | Greatest | Mean U | B |
| --- | --- | --- | --- | --- | --- | --- | --- | --- |
| C a | 0.2720 | 0.6844 | 0.9459 | 0.0128 | 0.0168 | 0.0421 | 0.0239 | 1.89 |
| C a | 0.2977 | 0.2179 | 0.0540 | 0.0135 | 0.0189 | 0.0392 | 0.0239 | 1.88 |
| C a | 0.8130 | 0.1511 | 0.0101 | 0.0175 | 0.0246 | 0.0385 | 0.0269 | 2.12 |
| C a | 0.8598 | 0.6461 | 0.0111 | 0.0176 | 0.0222 | 0.0352 | 0.0250 | 1.98 |
| O a | 0.2313 | 0.1020 | 0.0228 | 0.0152 | 0.0226 | 0.0632 | 0.0337 | 2.66 |
| O a | 0.3735 | 0.5792 | 0.9809 | 0.0162 | 0.0271 | 0.0435 | 0.0289 | 2.28 |
| O a | 0.4528 | 0.2742 | 0.0208 | 0.0203 | 0.0277 | 0.0411 | 0.0297 | 2.34 |
| O a | 0.8539 | 0.2238 | 0.9243 | 0.0200 | 0.0316 | 0.0563 | 0.0360 | 2.84 |
| O a | 0.2121 | 0.2781 | 0.1242 | 0.0180 | 0.0372 | 0.0521 | 0.0358 | 2.82 |
| O a | 0.2139 | 0.8006 | 0.9888 | 0.0142 | 0.0213 | 0.0542 | 0.0299 | 2.36 |
| O a | 0.2445 | 0.3357 | 0.8689 | 0.0150 | 0.0273 | 0.0398 | 0.0274 | 2.16 |
| O a | 0.4536 | 0.7772 | 0.1208 | 0.0166 | 0.0268 | 0.0386 | 0.0273 | 2.16 |
| O a | 0.9607 | 0.5186 | 0.0070 | 0.0167 | 0.0196 | 0.0363 | 0.0242 | 1.91 |
| O a | 0.7357 | 0.0098 | 0.0125 | 0.0167 | 0.0227 | 0.0405 | 0.0266 | 2.10 |
| O a | 0.8018 | 0.7095 | 0.9408 | 0.0227 | 0.0243 | 0.0825 | 0.0432 | 3.41 |
| O a | 0.2305 | 0.6732 | 0.8647 | 0.0160 | 0.0182 | 0.0565 | 0.0302 | 2.39 |
| O a | 0.8311 | 0.6881 | 0.0955 | 0.0200 | 0.0257 | 0.0392 | 0.0283 | 2.24 |
| O a | 0.8402 | 0.1974 | 0.0834 | 0.0181 | 0.0298 | 0.0745 | 0.0408 | 3.22 |
| O a | 0.5169 | 0.1309 | 0.8587 | 0.0188 | 0.0326 | 0.0434 | 0.0316 | 2.50 |
| O a | 0.1708 | 0.5767 | 0.1626 | 0.0146 | 0.0239 | 0.0335 | 0.0240 | 1.89 |
| Sn a | 0.5322 | 0.3058 | 0.6380 | 0.0218 | 0.0349 | 0.0438 | 0.0335 | 2.65 |
| Sn a | 0.1853 | 0.8272 | 0.1394 | 0.0154 | 0.0179 | 0.0350 | 0.0228 | 1.80 |
| Sn a | 0.6714 | 0.8752 | 0.1544 | 0.0135 | 0.0223 | 0.0285 | 0.0214 | 1.69 |
| Sn a | 0.0371 | 0.4847 | 0.8517 | 0.0156 | 0.0180 | 0.0450 | 0.0262 | 2.07 |
| Sn a | 0.5080 | 0.3908 | 0.8725 | 0.0214 | 0.0236 | 0.0440 | 0.0297 | 2.34 |
| Sn a | 0.2994 | 0.0768 | 0.5636 | 0.0274 | 0.0287 | 0.0334 | 0.0298 | 2.36 |
| Sn a | 0.5751 | 0.8378 | 0.4525 | 0.0234 | 0.0262 | 0.0314 | 0.0270 | 2.13 |
| Sn a | 0.7976 | 0.0693 | 0.5600 | 0.0235 | 0.0271 | 0.0309 | 0.0272 | 2.15 |
| Sn a | 0.5198 | 0.8177 | 0.6662 | 0.0225 | 0.0370 | 0.0433 | 0.0343 | 2.71 |
| Sn a | 0.3551 | 0.6032 | 0.3713 | 0.0223 | 0.0374 | 0.0434 | 0.0344 | 2.71 |
| Sn a | 0.9690 | 0.4142 | 0.1581 | 0.0133 | 0.0195 | 0.0344 | 0.0224 | 1.77 |
| Sn a | 0.4328 | 0.5163 | 0.1285 | 0.0191 | 0.0273 | 0.0344 | 0.0269 | 2.13 |
| Sn a | 0.2481 | 0.0841 | 0.8704 | 0.0142 | 0.0200 | 0.0448 | 0.0263 | 2.08 |
| Sn a | 0.7505 | 0.0183 | 0.8551 | 0.0171 | 0.0324 | 0.0401 | 0.0299 | 2.36 |
| Sn a | 0.0855 | 0.8325 | 0.4544 | 0.0267 | 0.0275 | 0.0384 | 0.0309 | 2.44 |
| Sn a | 0.0140 | 0.3029 | 0.6445 | 0.0198 | 0.0349 | 0.0429 | 0.0325 | 2.57 |
| Sn a | 0.0838 | 0.3276 | 0.4322 | 0.0230 | 0.0294 | 0.0372 | 0.0299 | 2.36 |
| Sn a | 0.5887 | 0.3208 | 0.4271 | 0.0238 | 0.0319 | 0.0428 | 0.0328 | 2.59 |
| Sn a | 0.2930 | 0.5815 | 0.5849 | 0.0237 | 0.0321 | 0.0360 | 0.0306 | 2.42 |
| Sn a | 0.7929 | 0.5877 | 0.5780 | 0.0214 | 0.0283 | 0.0382 | 0.0293 | 2.32 |
| Pb a | 0.8697 | 0.0813 | 0.3353 | 0.0218 | 0.0337 | 0.0412 | 0.0323 | 2.55 |
| Pb a | 0.8554 | 0.6155 | 0.3553 | 0.0199 | 0.0345 | 0.0405 | 0.0317 | 2.50 |
| Pb a | 0.3593 | 0.0929 | 0.3355 | 0.0261 | 0.0362 | 0.0576 | 0.0400 | 3.16 |
| Pb a | 0.0163 | 0.8185 | 0.6771 | 0.0231 | 0.0339 | 0.0486 | 0.0352 | 2.78 |

| T (K) | Mean U of C | Mean U of O | Mean U of Sn | Mean U of Pb |
| --- | --- | --- | --- | --- |
| 0 | 0.0035 | 0.0049 | 0.0023 | 0.0022 |
| 100 | 0.0095 | 0.0119 | 0.0099 | 0.0118 |
| 200 | 0.0171 | 0.0213 | 0.0194 | 0.0232 |
| 300 | 0.0249 | 0.0311 | 0.0289 | 0.0348 |
| 400 | 0.0328 | 0.0410 | 0.0385 | 0.0463 |
| 600 | 0.0486 | 0.0611 | 0.0576 | 0.0695 |
| 900 | 0.0726 | 0.0913 | 0.0864 | 0.1042 |

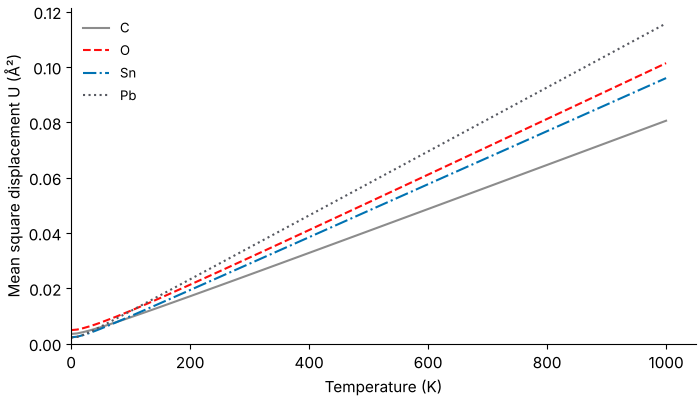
The harmonic mean square displacement along one direction in ordering F2-15, averaged over directions and over each element's atoms. What remains at 0 K is zero-point motion.

#### The strongest X-ray line, worked through

For 0 0 1, d = 14.1920 Å, so 2θ = 6.22° and sin θ/λ = 0.0352 per Å. Each element's sum is over its atoms in the calculated cell of 44, and holds their phases and thermal factors.

| Element | f (electrons) | Sum, real part | Imaginary part |
| --- | --- | --- | --- |
| C | 5.87 | 3.873 | 0.132 |
| O | 7.90 | 13.375 | 0.432 |
| Sn | 49.46 | −4.724 | −1.877 |
| Pb | 81.35 | −2.074 | 1.608 |

Adding f times each sum gives |F| = 277.2 electrons. The line's strength is |F|² times the number of equivalent reflections, 2, times the Lorentz and polarisation factor (1 + cos²2θ)/(sin²θ·cos θ) = 675.9. Neutrons have the same form without the factor 1 + cos²2θ.

#### Lines

From 2θ = 3.1° to 70°, 204 distinct reflections reach 1% of the strongest for X-rays or for neutrons. These are the 150 strongest. Reflections that overlap are listed apart.

| h k l | d (Å) | 2θ (°) | Equivalents | X-ray F (electrons) | X-ray strength (strongest = 100) | Neutron F (fm) | Neutron strength (strongest = 100) |
| --- | --- | --- | --- | --- | --- | --- | --- |
| 0 0 1 | 14.1920 | 6.22 | 2 | 277.2 | 100.0 | 54.9 | 100.0 |
| 1 0 0 | 7.6373 | 11.58 | 2 | 61.6 | 1.4 | 19.0 | 3.5 |
| 1 0 1 | 7.2283 | 12.23 | 2 | 38.8 | 0.5 | 16.6 | 2.4 |
| 0 0 2 | 7.0960 | 12.46 | 2 | 78.2 | 2.0 | 65.6 | 35.9 |
| 0 1 −1 | 6.9053 | 12.81 | 2 | 86.0 | 2.2 | 16.9 | 2.3 |
| 0 1 2 | 5.8841 | 15.04 | 2 | 116.0 | 2.9 | 11.4 | 0.8 |
| 1 1 1 | 5.6537 | 15.66 | 2 | 85.4 | 1.5 | 30.4 | 4.9 |
| 1 1 0 | 5.6238 | 15.75 | 2 | 87.0 | 1.5 | 27.5 | 4.0 |
| −1 1 1 | 5.2974 | 16.72 | 2 | 64.2 | 0.7 | 20.4 | 1.9 |
| 0 1 −2 | 5.1168 | 17.32 | 2 | 189.7 | 5.9 | 18.8 | 1.5 |
| 0 0 3 | 4.7307 | 18.74 | 2 | 45.9 | 0.3 | 26.2 | 2.6 |
| 0 1 3 | 4.4117 | 20.11 | 2 | 166.3 | 3.3 | 13.0 | 0.5 |
| 1 0 3 | 4.3470 | 20.41 | 2 | 43.8 | 0.2 | 21.4 | 1.4 |
| 0 2 0 | 4.2751 | 20.76 | 2 | 67.3 | 0.5 | 49.3 | 7.4 |
| 0 2 1 | 4.2631 | 20.82 | 2 | 36.0 | 0.1 | 40.9 | 5.1 |
| 0 2 −1 | 3.9425 | 22.53 | 2 | 249.6 | 5.9 | 18.6 | 0.9 |
| 0 2 2 | 3.9144 | 22.70 | 2 | 244.0 | 5.6 | 12.9 | 0.4 |
| 2 0 1 | 3.8461 | 23.11 | 2 | 105.6 | 1.0 | 40.1 | 4.0 |
| 2 0 0 | 3.8186 | 23.28 | 2 | 146.8 | 1.9 | 53.9 | 7.1 |
| 1 −1 3 | 3.7066 | 23.99 | 2 | 134.6 | 1.5 | 36.9 | 3.1 |
| 2 0 2 | 3.6141 | 24.61 | 2 | 249.8 | 4.9 | 46.2 | 4.7 |
| 0 0 4 | 3.5480 | 25.08 | 2 | 619.3 | 29.2 | 78.4 | 13.0 |
| 2 0 −1 | 3.5470 | 25.09 | 2 | 251.5 | 4.8 | 60.8 | 7.9 |
| 2 1 1 | 3.5236 | 25.26 | 2 | 267.2 | 5.4 | 31.9 | 2.1 |
| 2 −1 0 | 3.5209 | 25.27 | 2 | 258.8 | 5.0 | 39.3 | 3.2 |
| 2 −1 1 | 3.4917 | 25.49 | 2 | 177.7 | 2.3 | 41.4 | 3.5 |
| 2 1 0 | 3.4535 | 25.78 | 2 | 179.3 | 2.3 | 32.3 | 2.1 |
| 0 2 −2 | 3.4526 | 25.78 | 2 | 307.8 | 6.8 | 68.9 | 9.6 |
| 1 0 4 | 3.4360 | 25.91 | 2 | 64.8 | 0.3 | 27.2 | 1.5 |
| 2 1 2 | 3.3870 | 26.29 | 2 | 246.2 | 4.2 | 31.9 | 2.0 |
| −2 1 1 | 3.3475 | 26.61 | 2 | 249.6 | 4.2 | 37.2 | 2.6 |
| 2 −1 2 | 3.2738 | 27.22 | 2 | 68.5 | 0.3 | 38.4 | 2.7 |
| 2 0 3 | 3.2369 | 27.53 | 2 | 113.3 | 0.8 | 35.3 | 2.2 |
| 2 1 −1 | 3.2095 | 27.77 | 2 | 49.9 | 0.2 | 30.3 | 1.6 |
| 2 0 −2 | 3.1573 | 28.24 | 2 | 13.8 | 0.0 | 41.1 | 2.9 |
| 0 1 −4 | 3.1245 | 28.54 | 2 | 261.7 | 4.0 | 64.4 | 6.9 |
| 1 −1 4 | 3.0585 | 29.17 | 2 | 54.1 | 0.2 | 35.1 | 2.0 |
| 0 2 −3 | 2.9700 | 30.06 | 2 | 513.0 | 13.6 | 86.7 | 11.3 |
| 0 2 4 | 2.9421 | 30.36 | 2 | 702.6 | 25.1 | 90.9 | 12.2 |
| 2 −2 0 | 2.8854 | 30.97 | 2 | 712.5 | 24.7 | 114.9 | 18.8 |
| 2 2 1 | 2.8767 | 31.06 | 2 | 698.6 | 23.6 | 96.2 | 13.1 |
| 2 −2 1 | 2.8422 | 31.45 | 2 | 729.9 | 25.1 | 92.4 | 11.8 |
| 2 0 4 | 2.8369 | 31.51 | 2 | 420.8 | 8.3 | 69.2 | 6.6 |
| 2 2 2 | 2.8268 | 31.63 | 2 | 292.2 | 4.0 | 66.7 | 6.1 |
| 0 1 5 | 2.8154 | 31.76 | 2 | 255.7 | 3.0 | 64.2 | 5.6 |
| −2 2 1 | 2.8132 | 31.78 | 2 | 214.1 | 2.1 | 51.2 | 3.6 |
| 2 2 0 | 2.8119 | 31.80 | 2 | 719.3 | 23.8 | 120.9 | 19.8 |
| 0 3 2 | 2.7842 | 32.12 | 2 | 325.6 | 4.8 | 63.2 | 5.3 |
| 2 1 4 | 2.7712 | 32.28 | 2 | 365.4 | 5.9 | 40.2 | 2.1 |
| 2 0 −3 | 2.7620 | 32.39 | 2 | 492.7 | 10.7 | 90.5 | 10.7 |
| −2 1 3 | 2.7098 | 33.03 | 2 | 377.6 | 6.0 | 45.3 | 2.6 |
| 2 −2 2 | 2.6977 | 33.18 | 2 | 134.2 | 0.8 | 47.8 | 2.9 |
| 2 2 −1 | 2.6534 | 33.75 | 2 | 30.1 | 0.0 | 39.4 | 1.9 |
| 2 −1 4 | 2.6202 | 34.19 | 2 | 237.4 | 2.2 | 6.9 | 0.1 |
| 0 3 3 | 2.6096 | 34.34 | 2 | 236.1 | 2.2 | 46.8 | 2.6 |
| 3 0 1 | 2.5789 | 34.76 | 2 | 12.0 | 0.0 | 41.1 | 1.9 |
| 0 2 −4 | 2.5584 | 35.05 | 2 | 566.6 | 11.9 | 91.2 | 9.4 |
| 2 1 −3 | 2.5538 | 35.11 | 2 | 228.8 | 1.9 | 15.4 | 0.3 |
| 3 0 0 | 2.5458 | 35.23 | 2 | 24.5 | 0.0 | 42.6 | 2.0 |
| 0 2 5 | 2.5354 | 35.37 | 2 | 452.4 | 7.5 | 80.7 | 7.2 |
| 2 −2 3 | 2.4926 | 36.00 | 2 | 95.6 | 0.3 | 36.2 | 1.4 |
| 2 0 5 | 2.4769 | 36.24 | 2 | 606.0 | 12.7 | 87.4 | 8.1 |
| 2 2 4 | 2.4729 | 36.30 | 2 | 371.2 | 4.7 | 38.0 | 1.5 |
| −2 2 3 | 2.4351 | 36.88 | 2 | 398.1 | 5.3 | 68.2 | 4.8 |
| 2 0 −4 | 2.4128 | 37.24 | 2 | 595.5 | 11.6 | 83.7 | 7.1 |
| −2 1 4 | 2.3935 | 37.55 | 2 | 126.6 | 0.5 | 37.3 | 1.4 |
| 1 1 6 | 2.3665 | 37.99 | 2 | 103.0 | 0.3 | 42.7 | 1.8 |
| 0 0 6 | 2.3653 | 38.01 | 2 | 290.2 | 2.6 | 62.5 | 3.8 |
| 2 −3 0 | 2.3130 | 38.91 | 2 | 204.7 | 1.2 | 39.8 | 1.5 |
| 2 3 1 | 2.3033 | 39.08 | 2 | 216.8 | 1.4 | 59.9 | 3.3 |
| 2 3 2 | 2.2913 | 39.29 | 2 | 85.4 | 0.2 | 42.1 | 1.6 |
| 2 −2 4 | 2.2679 | 39.71 | 2 | 263.1 | 2.0 | 23.1 | 0.5 |
| 2 2 5 | 2.2495 | 40.05 | 2 | 304.1 | 2.6 | 60.8 | 3.3 |
| 0 2 −5 | 2.2243 | 40.52 | 2 | 452.6 | 5.5 | 58.1 | 2.9 |
| 2 2 −3 | 2.2198 | 40.61 | 2 | 242.1 | 1.6 | 49.8 | 2.1 |
| 3 −2 0 | 2.2127 | 40.75 | 2 | 132.2 | 0.5 | 53.4 | 2.5 |
| −2 2 4 | 2.2103 | 40.79 | 2 | 246.6 | 1.6 | 23.4 | 0.5 |
| 1 −1 6 | 2.2091 | 40.82 | 2 | 135.5 | 0.5 | 45.1 | 1.7 |
| 3 −2 1 | 2.2089 | 40.82 | 2 | 98.0 | 0.3 | 45.1 | 1.7 |
| 3 2 1 | 2.2076 | 40.84 | 2 | 127.0 | 0.4 | 53.4 | 2.4 |
| 0 2 6 | 2.2059 | 40.88 | 2 | 286.4 | 2.2 | 46.1 | 1.8 |
| 0 1 −6 | 2.2012 | 40.97 | 2 | 175.0 | 0.8 | 51.4 | 2.3 |
| 3 2 2 | 2.2005 | 40.98 | 2 | 78.6 | 0.2 | 40.9 | 1.4 |
| 2 −3 2 | 2.1881 | 41.22 | 2 | 149.1 | 0.6 | 49.5 | 2.1 |
| 2 0 6 | 2.1735 | 41.51 | 2 | 437.1 | 4.9 | 62.3 | 3.2 |
| 2 3 −1 | 2.1599 | 41.79 | 2 | 134.8 | 0.5 | 42.3 | 1.5 |
| 0 4 1 | 2.1591 | 41.80 | 2 | 534.2 | 7.2 | 80.0 | 5.3 |
| 0 4 0 | 2.1375 | 42.25 | 2 | 613.7 | 9.3 | 87.8 | 6.2 |
| 2 0 −5 | 2.1205 | 42.60 | 2 | 405.2 | 4.0 | 63.5 | 3.2 |
| −1 4 1 | 2.0786 | 43.50 | 2 | 216.2 | 1.1 | 61.7 | 2.9 |
| 1 4 1 | 2.0767 | 43.54 | 2 | 183.1 | 0.8 | 68.7 | 3.6 |
| 0 4 −1 | 2.0711 | 43.67 | 2 | 235.6 | 1.3 | 57.8 | 2.5 |
| 1 4 2 | 2.0651 | 43.80 | 2 | 180.8 | 0.7 | 67.6 | 3.5 |
| 2 −3 3 | 2.0640 | 43.83 | 2 | 78.4 | 0.1 | 55.5 | 2.3 |
| 2 −1 6 | 2.0510 | 44.12 | 2 | 246.5 | 1.4 | 51.5 | 2.0 |
| 1 1 7 | 2.0506 | 44.13 | 2 | 138.6 | 0.4 | 46.6 | 1.6 |
| 2 −2 5 | 2.0506 | 44.13 | 2 | 230.8 | 1.2 | 47.6 | 1.7 |
| −1 4 2 | 2.0412 | 44.34 | 2 | 113.3 | 0.3 | 44.2 | 1.4 |
| 2 3 −2 | 2.0321 | 44.55 | 2 | 91.5 | 0.2 | 49.5 | 1.8 |
| 0 0 7 | 2.0274 | 44.66 | 2 | 262.9 | 1.5 | 74.4 | 4.0 |
| 2 1 −5 | 2.0028 | 45.24 | 2 | 269.8 | 1.5 | 65.3 | 3.1 |
| 0 3 6 | 1.9614 | 46.25 | 2 | 342.8 | 2.4 | 54.3 | 2.0 |
| 0 2 −6 | 1.9559 | 46.39 | 2 | 367.7 | 2.7 | 82.3 | 4.6 |
| −2 3 4 | 1.9530 | 46.46 | 2 | 118.7 | 0.3 | 45.5 | 1.4 |
| 4 0 1 | 1.9339 | 46.95 | 2 | 753.7 | 11.0 | 134.4 | 12.1 |
| 4 0 2 | 1.9230 | 47.23 | 2 | 379.0 | 2.7 | 63.5 | 2.7 |
| 4 0 0 | 1.9093 | 47.59 | 2 | 269.4 | 1.4 | 53.2 | 1.9 |
| 2 3 6 | 1.8329 | 49.70 | 2 | 225.1 | 0.9 | 53.7 | 1.8 |
| −2 3 5 | 1.8083 | 50.43 | 2 | 240.9 | 1.0 | 62.3 | 2.3 |
| 2 −4 2 | 1.8028 | 50.59 | 2 | 263.3 | 1.1 | 51.3 | 1.6 |
| 2 4 4 | 1.7896 | 50.99 | 2 | 307.9 | 1.5 | 63.1 | 2.3 |
| −2 4 3 | 1.7799 | 51.29 | 2 | 305.7 | 1.5 | 50.4 | 1.5 |
| 0 2 −7 | 1.7392 | 52.58 | 2 | 256.1 | 1.0 | 55.5 | 1.7 |
| 0 2 8 | 1.7272 | 52.97 | 2 | 393.8 | 2.3 | 65.5 | 2.4 |
| 4 2 0 | 1.7267 | 52.99 | 2 | 197.4 | 0.6 | 55.3 | 1.7 |
| 2 1 8 | 1.7266 | 52.99 | 2 | 311.0 | 1.4 | 51.4 | 1.4 |
| 4 0 5 | 1.7174 | 53.30 | 2 | 366.8 | 2.0 | 65.7 | 2.3 |
| 2 4 5 | 1.7108 | 53.52 | 2 | 332.6 | 1.6 | 46.5 | 1.2 |
| −2 4 4 | 1.6975 | 53.97 | 2 | 376.4 | 2.0 | 66.8 | 2.4 |
| −2 1 7 | 1.6922 | 54.16 | 2 | 326.6 | 1.5 | 65.2 | 2.3 |
| 4 0 −3 | 1.6792 | 54.61 | 2 | 358.3 | 1.8 | 73.4 | 2.8 |
| 2 −4 4 | 1.6352 | 56.21 | 2 | 469.7 | 2.8 | 73.0 | 2.7 |
| 4 2 5 | 1.6290 | 56.44 | 2 | 426.2 | 2.3 | 73.3 | 2.7 |
| 2 4 6 | 1.6200 | 56.78 | 2 | 270.7 | 0.9 | 56.5 | 1.6 |
| 2 4 −3 | 1.6132 | 57.04 | 2 | 514.2 | 3.3 | 107.0 | 5.6 |
| −4 2 3 | 1.6033 | 57.43 | 2 | 427.0 | 2.2 | 51.8 | 1.3 |
| 0 1 9 | 1.5913 | 57.90 | 2 | 412.9 | 2.1 | 62.4 | 1.9 |
| 0 0 9 | 1.5769 | 58.48 | 2 | 320.4 | 1.2 | 68.8 | 2.2 |
| 4 −2 5 | 1.5605 | 59.16 | 2 | 396.5 | 1.8 | 68.8 | 2.2 |
| 2 −4 5 | 1.5393 | 60.06 | 2 | 393.3 | 1.7 | 78.5 | 2.8 |
| 4 2 −3 | 1.5256 | 60.65 | 2 | 412.0 | 1.8 | 83.9 | 3.1 |
| 2 4 7 | 1.5244 | 60.70 | 2 | 295.0 | 0.9 | 61.3 | 1.7 |
| −4 2 4 | 1.5232 | 60.76 | 2 | 347.2 | 1.3 | 74.3 | 2.4 |
| −2 4 6 | 1.5083 | 61.42 | 2 | 247.8 | 0.6 | 59.8 | 1.6 |
| 2 −1 9 | 1.4902 | 62.25 | 2 | 254.3 | 0.7 | 57.9 | 1.4 |
| 0 4 −6 | 1.4850 | 62.49 | 2 | 142.6 | 0.2 | 60.4 | 1.6 |
| 4 −2 6 | 1.4775 | 62.84 | 2 | 404.1 | 1.6 | 79.3 | 2.7 |
| 4 2 7 | 1.4698 | 63.22 | 2 | 282.4 | 0.8 | 72.0 | 2.2 |
| 2 1 −8 | 1.4622 | 63.58 | 2 | 260.1 | 0.7 | 64.6 | 1.7 |
| 4 −4 1 | 1.4391 | 64.72 | 2 | 483.8 | 2.2 | 100.5 | 4.1 |
| 4 4 1 | 1.4291 | 65.23 | 2 | 432.3 | 1.7 | 116.4 | 5.4 |
| 0 0 10 | 1.4192 | 65.74 | 2 | 381.5 | 1.3 | 64.8 | 1.7 |
| 4 0 8 | 1.4184 | 65.78 | 2 | 198.4 | 0.4 | 67.7 | 1.8 |
| −2 5 5 | 1.4167 | 65.87 | 2 | 258.8 | 0.6 | 62.1 | 1.5 |
| 2 −2 9 | 1.3993 | 66.80 | 2 | 224.0 | 0.4 | 74.1 | 2.1 |
| 4 0 −6 | 1.3810 | 67.80 | 2 | 164.1 | 0.2 | 64.7 | 1.6 |
| 0 4 −7 | 1.3771 | 68.02 | 2 | 180.6 | 0.3 | 67.9 | 1.7 |
| 0 4 9 | 1.3644 | 68.75 | 2 | 211.8 | 0.4 | 66.6 | 1.6 |
| −2 6 1 | 1.3504 | 69.56 | 2 | 257.6 | 0.5 | 75.3 | 2.1 |
| 2 −6 0 | 1.3466 | 69.78 | 2 | 391.0 | 1.2 | 72.2 | 1.9 |

### Ordering F2-1

DFT's static cell, in P1, has a = 7.720, b = 8.566 and c = 14.467 Å, with α = 81.6°, β = 80.0° and γ = 89.9°. The thermal strain comes from the learned potential's phonons in twelve strained cells. To first order it is the elastic compliance times Σ E·γ/V, where E is a mode's energy with its zero-point part, γ its Grüneisen tensor and V the volume. At 300 K that gives 0.60%, 0.65% and −0.46% along a, b and c. The cell then has a = 7.768, b = 8.622 and c = 14.401 Å, with α = 81.3°, β = 81.9° and γ = 89.6°, which is 1.3% larger in volume. The fractional coordinates are left as DFT's.

#### Thermal motion

An atom of mass m has U = Σ E·e·e*/(m·ω²), averaged over the mesh's wave vectors and summed over the branches, where E is a mode's energy with its zero-point part and e the atom's part of its eigenvector. These come from the learned potential's harmonic phonons, on a mesh of 10×8×4. A finite mesh misses a little of the longest waves' motion. At 300 K the distinct sites have the following, in Å², with B = 8π²U for the mean.

| Element and Wyckoff letter | x | y | z | Least U | Middle | Greatest | Mean U | B |
| --- | --- | --- | --- | --- | --- | --- | --- | --- |
| C a | 0.2848 | 0.6893 | 0.9451 | 0.0136 | 0.0164 | 0.0444 | 0.0248 | 1.96 |
| C a | 0.3032 | 0.2211 | 0.0549 | 0.0128 | 0.0194 | 0.0491 | 0.0271 | 2.14 |
| C a | 0.8186 | 0.1557 | 0.0118 | 0.0168 | 0.0217 | 0.0400 | 0.0262 | 2.07 |
| C a | 0.8715 | 0.6485 | 0.0116 | 0.0169 | 0.0204 | 0.0373 | 0.0249 | 1.97 |
| O a | 0.2394 | 0.1052 | 0.0232 | 0.0156 | 0.0242 | 0.0757 | 0.0385 | 3.04 |
| O a | 0.3861 | 0.5842 | 0.9794 | 0.0155 | 0.0278 | 0.0477 | 0.0304 | 2.40 |
| O a | 0.4586 | 0.2801 | 0.0204 | 0.0212 | 0.0278 | 0.0493 | 0.0328 | 2.59 |
| O a | 0.8617 | 0.2303 | 0.9253 | 0.0209 | 0.0267 | 0.0509 | 0.0328 | 2.59 |
| O a | 0.2159 | 0.2772 | 0.1264 | 0.0169 | 0.0392 | 0.0538 | 0.0367 | 2.89 |
| O a | 0.2264 | 0.8044 | 0.9884 | 0.0142 | 0.0218 | 0.0574 | 0.0312 | 2.46 |
| O a | 0.2552 | 0.3410 | 0.8688 | 0.0156 | 0.0298 | 0.0394 | 0.0283 | 2.23 |
| O a | 0.4629 | 0.7768 | 0.1219 | 0.0174 | 0.0266 | 0.0434 | 0.0292 | 2.30 |
| O a | 0.9723 | 0.5217 | 0.0074 | 0.0159 | 0.0176 | 0.0367 | 0.0234 | 1.85 |
| O a | 0.7446 | 0.0136 | 0.0135 | 0.0159 | 0.0222 | 0.0417 | 0.0266 | 2.10 |
| O a | 0.8135 | 0.7121 | 0.9417 | 0.0218 | 0.0230 | 0.0893 | 0.0447 | 3.53 |
| O a | 0.2440 | 0.6790 | 0.8637 | 0.0153 | 0.0199 | 0.0560 | 0.0304 | 2.40 |
| O a | 0.8425 | 0.6899 | 0.0964 | 0.0176 | 0.0252 | 0.0420 | 0.0283 | 2.23 |
| O a | 0.8416 | 0.2020 | 0.0854 | 0.0166 | 0.0279 | 0.0827 | 0.0424 | 3.35 |
| O a | 0.5300 | 0.1382 | 0.8574 | 0.0185 | 0.0294 | 0.0432 | 0.0304 | 2.40 |
| O a | 0.1800 | 0.5775 | 0.1625 | 0.0146 | 0.0253 | 0.0321 | 0.0240 | 1.89 |
| Sn a | 0.5033 | 0.2920 | 0.6366 | 0.0213 | 0.0402 | 0.0539 | 0.0384 | 3.04 |
| Sn a | 0.1934 | 0.8271 | 0.1408 | 0.0141 | 0.0187 | 0.0375 | 0.0234 | 1.85 |
| Sn a | 0.6795 | 0.8743 | 0.1558 | 0.0132 | 0.0228 | 0.0297 | 0.0219 | 1.73 |
| Sn a | 0.0480 | 0.4892 | 0.8522 | 0.0147 | 0.0170 | 0.0441 | 0.0253 | 2.00 |
| Sn a | 0.5193 | 0.3956 | 0.8715 | 0.0224 | 0.0247 | 0.0420 | 0.0297 | 2.34 |
| Sn a | 0.8332 | 0.6060 | 0.3657 | 0.0207 | 0.0429 | 0.0452 | 0.0363 | 2.86 |
| Sn a | 0.2768 | 0.0695 | 0.5582 | 0.0290 | 0.0342 | 0.0427 | 0.0353 | 2.79 |
| Sn a | 0.5626 | 0.8333 | 0.4535 | 0.0231 | 0.0312 | 0.0348 | 0.0297 | 2.35 |
| Sn a | 0.7820 | 0.0684 | 0.5568 | 0.0234 | 0.0302 | 0.0348 | 0.0295 | 2.33 |
| Sn a | 0.3445 | 0.6004 | 0.3703 | 0.0216 | 0.0402 | 0.0413 | 0.0344 | 2.71 |
| Sn a | 0.9740 | 0.4204 | 0.1620 | 0.0135 | 0.0180 | 0.0358 | 0.0224 | 1.77 |
| Sn a | 0.4427 | 0.5176 | 0.1274 | 0.0186 | 0.0300 | 0.0343 | 0.0276 | 2.18 |
| Sn a | 0.2596 | 0.0903 | 0.8706 | 0.0152 | 0.0252 | 0.0406 | 0.0270 | 2.13 |
| Sn a | 0.7656 | 0.0285 | 0.8544 | 0.0151 | 0.0307 | 0.0429 | 0.0296 | 2.34 |
| Sn a | 0.0664 | 0.8225 | 0.4491 | 0.0271 | 0.0329 | 0.0410 | 0.0337 | 2.66 |
| Sn a | 0.9969 | 0.2978 | 0.6441 | 0.0209 | 0.0356 | 0.0447 | 0.0337 | 2.66 |
| Sn a | 0.0673 | 0.3253 | 0.4293 | 0.0230 | 0.0310 | 0.0354 | 0.0298 | 2.35 |
| Sn a | 0.5760 | 0.3179 | 0.4236 | 0.0223 | 0.0361 | 0.0430 | 0.0338 | 2.67 |
| Sn a | 0.2730 | 0.5750 | 0.5830 | 0.0226 | 0.0317 | 0.0365 | 0.0303 | 2.39 |
| Sn a | 0.7706 | 0.5757 | 0.5813 | 0.0253 | 0.0360 | 0.0427 | 0.0347 | 2.74 |
| Pb a | 0.8581 | 0.0794 | 0.3314 | 0.0221 | 0.0367 | 0.0479 | 0.0356 | 2.81 |
| Pb a | 0.3495 | 0.0875 | 0.3328 | 0.0258 | 0.0458 | 0.0518 | 0.0411 | 3.25 |
| Pb a | 0.4913 | 0.8103 | 0.6777 | 0.0215 | 0.0389 | 0.0497 | 0.0367 | 2.90 |
| Pb a | 0.9924 | 0.8112 | 0.6744 | 0.0246 | 0.0374 | 0.0522 | 0.0381 | 3.01 |

| T (K) | Mean U of C | Mean U of O | Mean U of Sn | Mean U of Pb |
| --- | --- | --- | --- | --- |
| 0 | 0.0035 | 0.0049 | 0.0023 | 0.0022 |
| 100 | 0.0098 | 0.0121 | 0.0104 | 0.0128 |
| 200 | 0.0177 | 0.0218 | 0.0203 | 0.0253 |
| 300 | 0.0257 | 0.0319 | 0.0303 | 0.0379 |
| 400 | 0.0339 | 0.0421 | 0.0404 | 0.0504 |
| 600 | 0.0503 | 0.0626 | 0.0605 | 0.0756 |
| 900 | 0.0751 | 0.0936 | 0.0907 | 0.1134 |

#### The strongest X-ray line, worked through

For 0 0 1, d = 14.0942 Å, so 2θ = 6.27° and sin θ/λ = 0.0355 per Å. Each element's sum is over its atoms in the calculated cell of 44, and holds their phases and thermal factors.

| Element | f (electrons) | Sum, real part | Imaginary part |
| --- | --- | --- | --- |
| C | 5.87 | 3.869 | 0.147 |
| O | 7.90 | 13.343 | 0.458 |
| Sn | 49.45 | −4.916 | −0.138 |
| Pb | 81.34 | −1.878 | −0.048 |

Adding f times each sum gives |F| = 267.8 electrons. The line's strength is |F|² times the number of equivalent reflections, 2, times the Lorentz and polarisation factor (1 + cos²2θ)/(sin²θ·cos θ) = 666.6. Neutrons have the same form without the factor 1 + cos²2θ.

#### Lines

From 2θ = 3.1° to 70°, 209 distinct reflections reach 1% of the strongest for X-rays or for neutrons. These are the 150 strongest. Reflections that overlap are listed apart.

| h k l | d (Å) | 2θ (°) | Equivalents | X-ray F (electrons) | X-ray strength (strongest = 100) | Neutron F (fm) | Neutron strength (strongest = 100) |
| --- | --- | --- | --- | --- | --- | --- | --- |
| 0 0 1 | 14.0942 | 6.27 | 2 | 267.8 | 100.0 | 54.9 | 100.0 |
| 0 1 0 | 8.5225 | 10.37 | 2 | 60.1 | 1.8 | 2.8 | 0.1 |
| 0 1 1 | 7.8357 | 11.28 | 2 | 82.8 | 2.9 | 12.8 | 1.7 |
| 1 0 0 | 7.6897 | 11.50 | 2 | 36.6 | 0.6 | 18.0 | 3.2 |
| 1 0 1 | 7.1913 | 12.30 | 2 | 38.9 | 0.5 | 17.0 | 2.5 |
| 0 0 2 | 7.0471 | 12.55 | 2 | 45.8 | 0.7 | 63.1 | 33.1 |
| 0 1 2 | 5.8850 | 15.04 | 2 | 136.3 | 4.4 | 12.8 | 1.0 |
| 1 −1 0 | 5.7496 | 15.40 | 2 | 50.1 | 0.6 | 18.4 | 1.9 |
| 1 1 1 | 5.6778 | 15.59 | 2 | 52.4 | 0.6 | 26.4 | 3.8 |
| 1 1 0 | 5.6697 | 15.62 | 2 | 54.3 | 0.7 | 23.4 | 3.0 |
| −1 1 1 | 5.3166 | 16.66 | 2 | 46.1 | 0.4 | 18.7 | 1.7 |
| 0 1 −2 | 5.0680 | 17.48 | 2 | 253.2 | 11.2 | 25.1 | 2.7 |
| 0 0 3 | 4.6981 | 18.87 | 2 | 43.6 | 0.3 | 25.3 | 2.4 |
| 0 1 3 | 4.4052 | 20.14 | 2 | 213.4 | 6.0 | 18.0 | 1.1 |
| 0 2 0 | 4.2613 | 20.83 | 2 | 34.5 | 0.1 | 48.7 | 7.3 |
| 0 2 1 | 4.2611 | 20.83 | 2 | 32.7 | 0.1 | 44.1 | 6.0 |
| 0 2 −1 | 3.9183 | 22.68 | 2 | 239.2 | 5.8 | 17.3 | 0.8 |
| 0 2 2 | 3.9179 | 22.68 | 2 | 239.8 | 5.9 | 11.6 | 0.4 |
| 2 0 1 | 3.8500 | 23.08 | 2 | 88.4 | 0.8 | 49.7 | 6.2 |
| 2 0 0 | 3.8448 | 23.11 | 2 | 162.9 | 2.6 | 57.0 | 8.2 |
| 1 −1 3 | 3.6448 | 24.40 | 2 | 91.9 | 0.7 | 30.6 | 2.1 |
| 2 0 2 | 3.5956 | 24.74 | 2 | 240.5 | 4.9 | 37.5 | 3.1 |
| 2 0 −1 | 3.5829 | 24.83 | 2 | 221.5 | 4.1 | 49.5 | 5.4 |
| 2 1 1 | 3.5450 | 25.10 | 2 | 304.3 | 7.7 | 37.1 | 2.9 |
| 0 0 4 | 3.5236 | 25.26 | 2 | 587.9 | 28.2 | 74.8 | 11.9 |
| 2 −1 0 | 3.5233 | 25.26 | 2 | 268.4 | 5.9 | 39.6 | 3.3 |
| 2 1 0 | 3.4864 | 25.53 | 2 | 161.0 | 2.1 | 29.7 | 1.8 |
| 2 −1 1 | 3.4734 | 25.63 | 2 | 162.0 | 2.1 | 38.1 | 3.0 |
| 0 2 −2 | 3.4246 | 26.00 | 2 | 298.8 | 6.9 | 67.9 | 9.2 |
| 2 1 2 | 3.3914 | 26.26 | 2 | 265.8 | 5.3 | 34.5 | 2.3 |
| −2 1 1 | 3.3654 | 26.46 | 2 | 281.3 | 5.8 | 42.5 | 3.5 |
| 2 1 −1 | 3.2438 | 27.47 | 2 | 55.8 | 0.2 | 31.7 | 1.8 |
| 2 −1 2 | 3.2395 | 27.51 | 2 | 115.0 | 0.9 | 42.9 | 3.3 |
| 2 0 3 | 3.2058 | 27.81 | 2 | 86.0 | 0.5 | 31.7 | 1.8 |
| 2 0 −2 | 3.1909 | 27.94 | 2 | 65.8 | 0.3 | 42.8 | 3.2 |
| 0 1 −4 | 3.0953 | 28.82 | 2 | 324.4 | 6.5 | 73.2 | 8.8 |
| 2 1 3 | 3.0952 | 28.82 | 2 | 184.8 | 2.1 | 17.8 | 0.5 |
| −2 1 2 | 3.0701 | 29.06 | 2 | 162.8 | 1.6 | 23.8 | 0.9 |
| 1 −1 4 | 3.0094 | 29.66 | 2 | 64.9 | 0.2 | 35.2 | 1.9 |
| 0 2 −3 | 2.9429 | 30.35 | 2 | 512.5 | 14.5 | 85.0 | 10.8 |
| 0 2 4 | 2.9425 | 30.35 | 2 | 712.7 | 28.0 | 93.8 | 13.2 |
| 2 2 1 | 2.8961 | 30.85 | 2 | 734.3 | 28.7 | 117.5 | 20.0 |
| 2 −2 0 | 2.8748 | 31.08 | 2 | 695.5 | 25.4 | 118.3 | 20.0 |
| 0 3 0 | 2.8408 | 31.47 | 2 | 197.0 | 2.0 | 16.0 | 0.4 |
| 2 2 2 | 2.8389 | 31.49 | 2 | 329.4 | 5.5 | 58.6 | 4.8 |
| 2 2 0 | 2.8348 | 31.53 | 2 | 648.4 | 21.4 | 98.1 | 13.4 |
| 2 −2 1 | 2.8189 | 31.72 | 2 | 725.7 | 26.4 | 88.5 | 10.8 |
| −2 2 1 | 2.8147 | 31.77 | 2 | 169.6 | 1.4 | 35.6 | 1.7 |
| 0 1 5 | 2.8056 | 31.87 | 2 | 255.9 | 3.3 | 65.3 | 5.8 |
| 2 0 4 | 2.8025 | 31.91 | 2 | 409.7 | 8.3 | 69.5 | 6.6 |
| 2 0 −3 | 2.7885 | 32.07 | 2 | 534.8 | 14.0 | 99.4 | 13.3 |
| 0 3 2 | 2.7847 | 32.12 | 2 | 372.0 | 6.8 | 69.4 | 6.5 |
| 1 1 5 | 2.7593 | 32.42 | 2 | 55.8 | 0.1 | 35.6 | 1.7 |
| 2 1 4 | 2.7535 | 32.49 | 2 | 306.2 | 4.5 | 32.9 | 1.4 |
| −2 1 3 | 2.7321 | 32.75 | 2 | 383.0 | 6.9 | 44.2 | 2.5 |
| 2 2 −1 | 2.6753 | 33.47 | 2 | 140.6 | 0.9 | 52.6 | 3.4 |
| 2 −2 2 | 2.6654 | 33.60 | 2 | 152.0 | 1.0 | 50.4 | 3.1 |
| 0 3 3 | 2.6119 | 34.31 | 2 | 195.2 | 1.6 | 43.9 | 2.3 |
| 3 0 1 | 2.5871 | 34.65 | 2 | 39.2 | 0.1 | 41.1 | 2.0 |
| 2 −1 4 | 2.5795 | 34.75 | 2 | 267.0 | 2.9 | 7.2 | 0.1 |
| 2 1 −3 | 2.5753 | 34.81 | 2 | 246.8 | 2.5 | 16.8 | 0.3 |
| 3 0 0 | 2.5632 | 34.98 | 2 | 29.0 | 0.0 | 42.0 | 2.0 |
| 1 −1 5 | 2.5348 | 35.38 | 2 | 96.9 | 0.4 | 38.8 | 1.7 |
| 0 2 −4 | 2.5340 | 35.39 | 2 | 576.3 | 13.1 | 92.5 | 9.6 |
| 0 2 5 | 2.5337 | 35.40 | 2 | 430.2 | 7.3 | 74.6 | 6.2 |
| 2 2 4 | 2.4694 | 36.35 | 2 | 329.6 | 4.1 | 32.8 | 1.1 |
| 2 2 −2 | 2.4613 | 36.48 | 2 | 176.0 | 1.1 | 45.0 | 2.2 |
| −2 2 3 | 2.4480 | 36.68 | 2 | 374.0 | 5.1 | 67.4 | 4.8 |
| 2 0 5 | 2.4440 | 36.74 | 2 | 586.8 | 12.5 | 85.5 | 7.7 |
| 2 0 −4 | 2.4321 | 36.93 | 2 | 572.8 | 11.8 | 74.2 | 5.7 |
| 2 1 5 | 2.4292 | 36.98 | 2 | 224.9 | 1.8 | 45.1 | 2.1 |
| −2 1 4 | 2.4119 | 37.25 | 2 | 223.6 | 1.8 | 50.0 | 2.6 |
| 0 0 6 | 2.3490 | 38.29 | 2 | 286.9 | 2.7 | 62.0 | 3.7 |
| 2 3 1 | 2.3162 | 38.85 | 2 | 198.1 | 1.3 | 52.2 | 2.6 |
| 2 3 2 | 2.3018 | 39.10 | 2 | 128.8 | 0.5 | 47.2 | 2.1 |
| 2 −3 0 | 2.3003 | 39.13 | 2 | 219.9 | 1.5 | 41.2 | 1.6 |
| 2 2 5 | 2.2414 | 40.20 | 2 | 282.8 | 2.4 | 59.1 | 3.1 |
| 2 2 −3 | 2.2334 | 40.35 | 2 | 238.4 | 1.7 | 37.3 | 1.2 |
| 2 −2 4 | 2.2316 | 40.38 | 2 | 253.7 | 1.9 | 24.5 | 0.5 |
| 3 2 1 | 2.2248 | 40.51 | 2 | 115.5 | 0.4 | 52.6 | 2.4 |
| 3 2 2 | 2.2125 | 40.75 | 2 | 81.7 | 0.2 | 42.0 | 1.5 |
| 3 −2 0 | 2.2103 | 40.79 | 2 | 117.5 | 0.4 | 52.2 | 2.4 |
| 0 2 −5 | 2.2029 | 40.94 | 2 | 413.4 | 4.9 | 56.5 | 2.8 |
| 0 2 6 | 2.2026 | 40.94 | 2 | 239.7 | 1.6 | 42.7 | 1.6 |
| 3 −2 1 | 2.1983 | 41.02 | 2 | 96.3 | 0.3 | 44.6 | 1.7 |
| 0 1 −6 | 2.1818 | 41.35 | 2 | 201.6 | 1.1 | 54.0 | 2.5 |
| 2 3 −1 | 2.1722 | 41.54 | 2 | 187.2 | 1.0 | 50.6 | 2.1 |
| 0 3 5 | 2.1717 | 41.55 | 2 | 268.4 | 2.0 | 41.0 | 1.4 |
| 2 −3 2 | 2.1629 | 41.73 | 2 | 176.7 | 0.9 | 53.3 | 2.4 |
| 0 4 1 | 2.1554 | 41.88 | 2 | 522.6 | 7.4 | 78.5 | 5.1 |
| 2 1 6 | 2.1462 | 42.07 | 2 | 289.8 | 2.3 | 25.4 | 0.5 |
| 2 0 6 | 2.1439 | 42.11 | 2 | 406.5 | 4.4 | 57.2 | 2.7 |
| 2 0 −5 | 2.1340 | 42.32 | 2 | 340.5 | 3.1 | 55.1 | 2.5 |
| 0 4 0 | 2.1306 | 42.39 | 2 | 613.2 | 10.0 | 87.6 | 6.2 |
| 1 4 1 | 2.0794 | 43.49 | 2 | 157.5 | 0.6 | 64.2 | 3.2 |
| −1 4 1 | 2.0714 | 43.66 | 2 | 170.8 | 0.7 | 57.4 | 2.5 |
| 1 4 2 | 2.0685 | 43.73 | 2 | 174.7 | 0.8 | 67.7 | 3.5 |
| 0 4 −1 | 2.0612 | 43.89 | 2 | 217.6 | 1.2 | 54.6 | 2.3 |
| 2 3 −2 | 2.0421 | 44.32 | 2 | 86.2 | 0.2 | 50.8 | 1.9 |
| −1 4 2 | 2.0382 | 44.41 | 2 | 136.5 | 0.4 | 47.9 | 1.7 |
| 2 −3 3 | 2.0359 | 44.46 | 2 | 79.3 | 0.1 | 54.0 | 2.2 |
| 0 1 7 | 2.0293 | 44.62 | 2 | 158.0 | 0.6 | 45.7 | 1.6 |
| 2 −1 6 | 2.0180 | 44.88 | 2 | 256.4 | 1.5 | 51.3 | 1.9 |
| 2 −2 5 | 2.0166 | 44.91 | 2 | 226.8 | 1.2 | 46.6 | 1.6 |
| 0 0 7 | 2.0135 | 44.99 | 2 | 288.2 | 1.9 | 78.0 | 4.4 |
| 2 1 −5 | 2.0130 | 45.00 | 2 | 314.6 | 2.3 | 68.4 | 3.4 |
| 2 3 5 | 1.9757 | 45.89 | 2 | 147.8 | 0.5 | 48.9 | 1.7 |
| 0 3 6 | 1.9617 | 46.24 | 2 | 392.7 | 3.4 | 61.3 | 2.6 |
| −2 3 4 | 1.9603 | 46.28 | 2 | 120.4 | 0.3 | 47.9 | 1.6 |
| 4 0 1 | 1.9419 | 46.74 | 2 | 596.7 | 7.6 | 99.4 | 6.8 |
| 0 2 −6 | 1.9372 | 46.86 | 2 | 321.0 | 2.2 | 73.4 | 3.7 |
| 4 0 2 | 1.9250 | 47.18 | 2 | 504.4 | 5.3 | 92.5 | 5.8 |
| 4 0 0 | 1.9224 | 47.24 | 2 | 333.4 | 2.3 | 72.0 | 3.5 |
| 2 3 6 | 1.8294 | 49.80 | 2 | 197.7 | 0.7 | 51.5 | 1.6 |
| −2 3 5 | 1.8161 | 50.19 | 2 | 251.2 | 1.1 | 64.2 | 2.5 |
| 2 4 4 | 1.7937 | 50.86 | 2 | 273.6 | 1.3 | 58.9 | 2.1 |
| 4 0 −2 | 1.7915 | 50.93 | 2 | 314.7 | 1.7 | 55.0 | 1.8 |
| −2 4 3 | 1.7810 | 51.25 | 2 | 354.1 | 2.2 | 58.1 | 2.0 |
| 0 1 8 | 1.7794 | 51.30 | 2 | 194.9 | 0.7 | 51.1 | 1.5 |
| 0 2 −7 | 1.7227 | 53.12 | 2 | 252.6 | 1.0 | 53.4 | 1.6 |
| 0 2 8 | 1.7226 | 53.13 | 2 | 363.1 | 2.1 | 60.1 | 2.0 |
| 2 4 5 | 1.7129 | 53.45 | 2 | 364.7 | 2.1 | 45.0 | 1.1 |
| −2 4 4 | 1.7009 | 53.86 | 2 | 364.8 | 2.1 | 62.9 | 2.1 |
| −2 1 7 | 1.6997 | 53.90 | 2 | 348.2 | 1.9 | 70.5 | 2.7 |
| 2 4 6 | 1.6202 | 56.77 | 2 | 293.7 | 1.2 | 68.2 | 2.3 |
| 2 4 −3 | 1.6169 | 56.90 | 2 | 520.9 | 3.7 | 106.5 | 5.6 |
| −4 2 3 | 1.6143 | 57.00 | 2 | 393.1 | 2.1 | 52.0 | 1.3 |
| 2 −4 4 | 1.6129 | 57.06 | 2 | 445.4 | 2.7 | 71.7 | 2.5 |
| 0 1 9 | 1.5833 | 58.22 | 2 | 466.2 | 2.8 | 70.9 | 2.4 |
| 0 0 9 | 1.5660 | 58.93 | 2 | 285.1 | 1.0 | 60.7 | 1.7 |
| 4 2 6 | 1.5476 | 59.70 | 2 | 403.0 | 2.0 | 69.4 | 2.2 |
| 4 2 −3 | 1.5416 | 59.96 | 2 | 453.5 | 2.5 | 84.1 | 3.2 |
| 4 −2 5 | 1.5411 | 59.98 | 2 | 371.0 | 1.7 | 58.2 | 1.5 |
| −4 2 4 | 1.5350 | 60.24 | 2 | 340.9 | 1.4 | 68.6 | 2.1 |
| 2 −4 5 | 1.5170 | 61.03 | 2 | 370.5 | 1.6 | 72.4 | 2.3 |
| 2 −1 9 | 1.4681 | 63.30 | 2 | 295.5 | 0.9 | 65.5 | 1.8 |
| 2 1 −8 | 1.4644 | 63.47 | 2 | 312.2 | 1.0 | 64.9 | 1.8 |
| 4 2 7 | 1.4625 | 63.56 | 2 | 276.5 | 0.8 | 62.6 | 1.6 |
| 4 −2 6 | 1.4571 | 63.83 | 2 | 416.5 | 1.8 | 85.6 | 3.1 |
| 4 2 −4 | 1.4563 | 63.87 | 2 | 318.0 | 1.1 | 66.2 | 1.8 |
| 4 4 2 | 1.4481 | 64.27 | 2 | 370.5 | 1.4 | 62.6 | 1.6 |
| 4 4 1 | 1.4400 | 64.68 | 2 | 395.9 | 1.6 | 104.3 | 4.4 |
| 4 −4 1 | 1.4305 | 65.16 | 2 | 447.7 | 2.0 | 88.3 | 3.2 |
| −2 5 5 | 1.4190 | 65.75 | 2 | 277.0 | 0.8 | 64.4 | 1.7 |
| 4 0 8 | 1.4013 | 66.70 | 2 | 174.8 | 0.3 | 63.1 | 1.6 |
| 4 0 −6 | 1.3943 | 67.07 | 2 | 205.3 | 0.4 | 72.7 | 2.1 |
| 0 4 −7 | 1.3642 | 68.76 | 2 | 190.9 | 0.3 | 68.8 | 1.8 |
| 0 4 9 | 1.3640 | 68.77 | 2 | 230.5 | 0.5 | 70.1 | 1.8 |
| 2 6 1 | 1.3445 | 69.91 | 2 | 382.0 | 1.3 | 71.3 | 1.9 |
| −2 6 1 | 1.3444 | 69.92 | 2 | 223.3 | 0.4 | 68.8 | 1.7 |

### Limits

As a test, six supercells were drawn from the harmonic phonons' own distribution of displacements, with zero-point motion. This is the rms force that the harmonic constants miss in them, as a share of the whole, at the first of 100, 300 and 600 K where it passes 40%. The test's supercell is smaller than the phonons', and has harmonic constants of its own. A large share need not shift an element's mean frequency much.

| T (K) | All atoms of ordering F2-15 | C | O | Sn | Pb |
| --- | --- | --- | --- | --- | --- |
| 300 | 33% | 26% | 37% | 34% | 46% |
| 600 | 48% | 35% | 53% | 52% | 65% |

| T (K) | All atoms of ordering F2-1 | C | O | Sn | Pb |
| --- | --- | --- | --- | --- | --- |
| 300 | 33% | 27% | 35% | 36% | 50% |
| 600 | 44% | 31% | 48% | 51% | 65% |

Texture, absorption, anomalous scattering and diffuse scattering are left out. The peaks' angles have no error bar, since the learned potential's relaxed structure is too far from DFT's for their lines to be compared. Each ordering is periodic, so lines that come only from its order would be weaker, broader or absent in a disordered sample. For these phonons DFT's structure of ordering F2-15 was relaxed afresh in the learned potential, which changed it by −0.9% in volume and up to 0.55 Å in an atom's place. Only the thermal motion and expansion come from the result, which can differ from the search's structure too. With the force constants interpolated between the supercell's own wave vectors, ordering F2-15 has imaginary modes down to 0.22i THz, which are left out of any sum that meets them. At q = (0, 1/2, 1/2) in the conventional cell's reciprocal axes, interpolation gives 0.22i THz, and a supercell that holds that wave vector gives 0.18i THz. So the potential has a weak instability there, and values that hang on the lowest modes are unsure. For these phonons DFT's structure of ordering F2-1 was relaxed afresh in the learned potential, which changed it by −0.9% in volume and up to 0.33 Å in an atom's place. Only the thermal motion and expansion come from the result, which can differ from the search's structure too. With the force constants interpolated between the supercell's own wave vectors, ordering F2-1 has imaginary modes down to 0.15i THz, which are left out of any sum that meets them. At q = (0, 1/2, 1/2) in the conventional cell's reciprocal axes, interpolation gives 0.09i THz, and a supercell that holds that wave vector gives 0.07i THz. That is too slight to show an instability. In ordering F2-15 48% of the rms force at 600 K isn't harmonic, so its values at that temperature and above are rough. For Pb in ordering F2-15 46% of the rms force isn't harmonic at 300 K, so that element's motion is rough from there. In ordering F2-1 44% of the rms force at 600 K isn't harmonic, so its values at that temperature and above are rough. For Pb in ordering F2-1 50% of the rms force isn't harmonic at 300 K, so that element's motion is rough from there. No separate long-range electric term is added to the phonons, so the splitting of longitudinal from transverse optical modes is missing at Γ and rough near it.

The expansion behind the warm cell proved to hang on the size of the strains used to find it, so that cell and its lines' angles are rough.

## Local structure and the atoms' vibrations of polymorph F2

The phonons here are calculated in the learned interatomic potential that was used for the structure search.

Total scattering and X-ray absorption fine structure see distances between atoms, blurred by vibration. Neighbours tend to move together, so the blur is less than their separate motions would give. For two atoms joined by the unit vector d, the mean square relative displacement is σ² = d·U₁·d + d·U₂·d − 2⟨(d·u₁)(d·u₂)⟩, where U is an atom's own mean square displacement and the last term is summed over all the phonons with their phases.

Polymorph F2 is an ensemble of orderings. This covers ordering F2-15 (P1, 44 atoms) and ordering F2-1 (P1, 44 atoms), which stand for 59% and 38% of its weight at 300 K, each for itself and for any uncalculated orderings that are assigned to it.

### Ordering F2-15

The phonons are the learned potential's, from a supercell of 2024 atoms and a mesh of 10×8×4 wave vectors. Distances are those of its static structure, with no thermal expansion.

#### Near contacts

Each row is a set of contacts that symmetry makes equal, in the first shell of its two elements. Two elements are listed if their shortest distance is within 1.25 times the larger of their nearest-neighbour distances. A shell ends at the widest gap in their distances that begins within 1.35 times the shortest. σ² is in Å². The last column is the share of the two atoms' separate motion at 300 K that their moving together removes.

| Pair | Length (Å) | In the primitive cell | σ² at 20 K | σ² at 100 K | σ² at 200 K | σ² at 300 K | σ² at 450 K | σ² at 600 K | Correlation |
| --- | --- | --- | --- | --- | --- | --- | --- | --- | --- |
| C–O | 1.225 | 1 | 0.0015 | 0.0015 | 0.0015 | 0.0016 | 0.0016 | 0.0017 | 97% |
| C–O | 1.230 | 1 | 0.0016 | 0.0016 | 0.0016 | 0.0016 | 0.0016 | 0.0017 | 97% |
| C–O | 1.281 | 1 | 0.0018 | 0.0018 | 0.0018 | 0.0019 | 0.0020 | 0.0021 | 94% |
| C–O | 1.283 | 1 | 0.0018 | 0.0019 | 0.0019 | 0.0019 | 0.0020 | 0.0021 | 97% |
| C–O | 1.283 | 1 | 0.0019 | 0.0019 | 0.0019 | 0.0019 | 0.0020 | 0.0022 | 94% |
| C–O | 1.284 | 1 | 0.0018 | 0.0019 | 0.0019 | 0.0019 | 0.0020 | 0.0021 | 96% |
| C–O | 1.287 | 1 | 0.0019 | 0.0019 | 0.0019 | 0.0019 | 0.0020 | 0.0022 | 96% |
| C–O | 1.288 | 1 | 0.0019 | 0.0019 | 0.0019 | 0.0019 | 0.0020 | 0.0022 | 97% |
| C–O | 1.303 | 1 | 0.0019 | 0.0019 | 0.0020 | 0.0020 | 0.0021 | 0.0023 | 96% |
| C–O | 1.307 | 1 | 0.0020 | 0.0020 | 0.0020 | 0.0020 | 0.0021 | 0.0023 | 95% |
| C–O | 1.336 | 1 | 0.0021 | 0.0021 | 0.0021 | 0.0022 | 0.0023 | 0.0026 | 95% |
| C–O | 1.344 | 1 | 0.0021 | 0.0022 | 0.0022 | 0.0022 | 0.0024 | 0.0026 | 94% |
| Sn–O | 2.030 | 1 | 0.0022 | 0.0023 | 0.0025 | 0.0030 | 0.0038 | 0.0047 | 93% |
| Sn–O | 2.036 | 1 | 0.0023 | 0.0024 | 0.0027 | 0.0032 | 0.0041 | 0.0052 | 95% |
| Sn–O | 2.066 | 1 | 0.0024 | 0.0025 | 0.0029 | 0.0034 | 0.0044 | 0.0056 | 94% |
| Sn–O | 2.076 | 1 | 0.0025 | 0.0026 | 0.0029 | 0.0034 | 0.0044 | 0.0056 | 95% |
| Sn–O | 2.078 | 1 | 0.0025 | 0.0027 | 0.0031 | 0.0037 | 0.0049 | 0.0062 | 96% |
| Sn–O | 2.088 | 1 | 0.0025 | 0.0027 | 0.0031 | 0.0037 | 0.0049 | 0.0062 | 94% |
| Sn–O | 2.091 | 1 | 0.0026 | 0.0028 | 0.0034 | 0.0041 | 0.0055 | 0.0070 | 89% |
| Sn–O | 2.093 | 1 | 0.0026 | 0.0027 | 0.0030 | 0.0037 | 0.0048 | 0.0060 | 95% |
| Sn–O | 2.119 | 1 | 0.0027 | 0.0029 | 0.0034 | 0.0042 | 0.0055 | 0.0070 | 87% |
| Sn–O | 2.120 | 1 | 0.0028 | 0.0030 | 0.0037 | 0.0046 | 0.0062 | 0.0079 | 88% |
| Sn–O | 2.172 | 1 | 0.0029 | 0.0031 | 0.0040 | 0.0052 | 0.0071 | 0.0091 | 87% |
| Sn–O | 2.181 | 1 | 0.0029 | 0.0031 | 0.0038 | 0.0049 | 0.0066 | 0.0085 | 89% |
| Sn–O | 2.187 | 1 | 0.0030 | 0.0033 | 0.0042 | 0.0055 | 0.0075 | 0.0097 | 87% |
| Sn–O | 2.188 | 1 | 0.0033 | 0.0036 | 0.0045 | 0.0059 | 0.0081 | 0.0105 | 88% |
| Sn–O | 2.193 | 1 | 0.0032 | 0.0035 | 0.0045 | 0.0058 | 0.0081 | 0.0104 | 86% |
| Sn–O | 2.196 | 1 | 0.0036 | 0.0040 | 0.0051 | 0.0067 | 0.0093 | 0.0121 | 84% |
| Sn–O | 2.212 | 1 | 0.0035 | 0.0041 | 0.0056 | 0.0076 | 0.0107 | 0.0140 | 89% |
| Sn–O | 2.225 | 1 | 0.0039 | 0.0045 | 0.0062 | 0.0083 | 0.0118 | 0.0154 | 88% |
| Sn–O | 2.226 | 1 | 0.0033 | 0.0038 | 0.0053 | 0.0070 | 0.0099 | 0.0128 | 87% |
| Sn–O | 2.238 | 1 | 0.0032 | 0.0036 | 0.0047 | 0.0061 | 0.0085 | 0.0110 | 87% |
| Sn–O | 2.250 | 1 | 0.0042 | 0.0049 | 0.0068 | 0.0092 | 0.0130 | 0.0170 | 80% |
| Sn–O | 2.258 | 1 | 0.0035 | 0.0039 | 0.0052 | 0.0069 | 0.0096 | 0.0124 | 82% |
| Sn–O | 2.283 | 1 | 0.0036 | 0.0041 | 0.0056 | 0.0074 | 0.0104 | 0.0135 | 80% |
| Sn–O | 2.303 | 1 | 0.0042 | 0.0050 | 0.0072 | 0.0098 | 0.0140 | 0.0183 | 82% |
| Pb–O | 3.202 | 1 | 0.0061 | 0.0155 | 0.0286 | 0.0422 | 0.0626 | 0.0832 | 16% |
| Pb–O | 3.374 | 1 | 0.0067 | 0.0148 | 0.0267 | 0.0390 | 0.0578 | 0.0767 | 26% |
| Pb–O | 3.637 | 1 | 0.0094 | 0.0216 | 0.0399 | 0.0589 | 0.0877 | 0.1165 | 8% |
| Pb–O | 3.786 | 1 | 0.0068 | 0.0164 | 0.0304 | 0.0448 | 0.0666 | 0.0885 | 13% |
| Pb–O | 3.794 | 1 | 0.0057 | 0.0125 | 0.0227 | 0.0333 | 0.0494 | 0.0655 | 27% |
| Pb–O | 4.016 | 1 | 0.0097 | 0.0241 | 0.0454 | 0.0672 | 0.1002 | 0.1333 | 8% |
| Pb–O | 4.299 | 1 | 0.0113 | 0.0289 | 0.0548 | 0.0812 | 0.1212 | 0.1612 | 6% |
| Sn–Pb | 3.112 | 1 | 0.0024 | 0.0043 | 0.0079 | 0.0116 | 0.0173 | 0.0229 | 73% |
| Sn–Pb | 3.132 | 1 | 0.0026 | 0.0052 | 0.0097 | 0.0144 | 0.0214 | 0.0285 | 75% |
| Sn–Pb | 3.146 | 1 | 0.0025 | 0.0048 | 0.0088 | 0.0130 | 0.0194 | 0.0257 | 72% |
| Sn–Pb | 3.157 | 1 | 0.0026 | 0.0051 | 0.0094 | 0.0139 | 0.0206 | 0.0275 | 74% |
| Sn–Pb | 3.161 | 1 | 0.0028 | 0.0059 | 0.0110 | 0.0163 | 0.0243 | 0.0323 | 76% |
| Sn–Pb | 3.174 | 1 | 0.0027 | 0.0055 | 0.0102 | 0.0151 | 0.0226 | 0.0300 | 73% |
| Sn–Pb | 3.174 | 1 | 0.0029 | 0.0061 | 0.0114 | 0.0169 | 0.0251 | 0.0334 | 71% |
| Sn–Pb | 3.177 | 1 | 0.0029 | 0.0061 | 0.0114 | 0.0169 | 0.0253 | 0.0336 | 75% |
| Sn–Pb | 3.177 | 1 | 0.0029 | 0.0061 | 0.0115 | 0.0170 | 0.0254 | 0.0338 | 73% |
| Sn–Pb | 3.199 | 1 | 0.0030 | 0.0066 | 0.0124 | 0.0184 | 0.0274 | 0.0365 | 73% |
| Sn–Pb | 3.202 | 1 | 0.0032 | 0.0071 | 0.0135 | 0.0200 | 0.0298 | 0.0397 | 73% |
| Sn–Pb | 3.234 | 1 | 0.0035 | 0.0087 | 0.0166 | 0.0246 | 0.0368 | 0.0489 | 74% |
| Sn–Pb | 3.236 | 1 | 0.0035 | 0.0087 | 0.0167 | 0.0248 | 0.0371 | 0.0494 | 71% |
| Sn–Pb | 3.238 | 1 | 0.0033 | 0.0078 | 0.0149 | 0.0221 | 0.0330 | 0.0440 | 64% |
| Sn–Pb | 3.241 | 1 | 0.0034 | 0.0081 | 0.0154 | 0.0229 | 0.0341 | 0.0454 | 65% |
| Sn–Pb | 3.250 | 1 | 0.0033 | 0.0077 | 0.0146 | 0.0217 | 0.0324 | 0.0431 | 64% |
| Sn–Pb | 3.260 | 1 | 0.0035 | 0.0088 | 0.0169 | 0.0251 | 0.0375 | 0.0500 | 59% |
| Sn–Pb | 3.265 | 1 | 0.0036 | 0.0090 | 0.0172 | 0.0256 | 0.0383 | 0.0509 | 62% |
| Sn–Pb | 3.272 | 1 | 0.0035 | 0.0087 | 0.0165 | 0.0246 | 0.0367 | 0.0489 | 63% |
| Sn–Pb | 3.324 | 1 | 0.0042 | 0.0118 | 0.0228 | 0.0340 | 0.0508 | 0.0677 | 59% |
| Pb–Pb | 3.597 | 1 | 0.0048 | 0.0160 | 0.0314 | 0.0469 | 0.0703 | 0.0937 | 46% |
| Pb–Pb | 3.669 | 1 | 0.0049 | 0.0168 | 0.0329 | 0.0493 | 0.0738 | 0.0983 | 28% |
| Pb–Pb | 4.079 | 1 | 0.0073 | 0.0283 | 0.0560 | 0.0838 | 0.1256 | 0.1674 | 7% |

Where a shell is narrow, a measurement sees its thermal σ² and the static variance of its lengths added together. By kind, and split at any gap of over 0.2 Å, these are:

| Pair | Contacts in the primitive cell | Mean length (Å) | Static variance (Å²) | Thermal σ² at 20 K (Å²) | At 300 K | Range of lengths (Å) | Range of σ² at 300 K |
| --- | --- | --- | --- | --- | --- | --- | --- |
| C–O | 12 | 1.288 | 0.0011 | 0.0019 | 0.0019 | 1.225 to 1.344 | 0.0016 to 0.0022 |
| Sn–O | 24 | 2.163 | 0.0061 | 0.0031 | 0.0056 | 2.030 to 2.303 | 0.0030 to 0.0098 |
| Pb–O from 3.20 Å | 2 | 3.288 | 0.0074 | 0.0064 | 0.0406 | 3.202 to 3.374 | 0.0390 to 0.0422 |
| Pb–O from 3.64 Å | 3 | 3.739 | 0.0052 | 0.0073 | 0.0457 | 3.637 to 3.794 | 0.0333 to 0.0589 |
| Pb–O from 4.02 Å | 1 | 4.016 | 0.0000 | 0.0097 | 0.0672 | 4.016 to 4.016 | 0.0672 to 0.0672 |
| Pb–O from 4.30 Å | 1 | 4.299 | 0.0000 | 0.0113 | 0.0812 | 4.299 to 4.299 | 0.0812 to 0.0812 |
| Sn–Pb | 20 | 3.207 | 0.0028 | 0.0031 | 0.0199 | 3.112 to 3.324 | 0.0116 to 0.0340 |
| Pb–Pb from 3.60 Å | 2 | 3.633 | 0.0013 | 0.0048 | 0.0481 | 3.597 to 3.669 | 0.0469 to 0.0493 |
| Pb–Pb from 4.08 Å | 1 | 4.079 | 0.0000 | 0.0073 | 0.0838 | 4.079 to 4.079 | 0.0838 to 0.0838 |

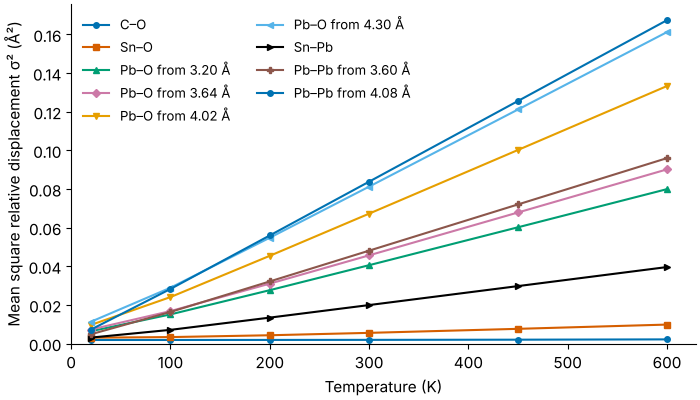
The mean σ² of each kind of near contact in ordering F2-15. A stiff bond has a small value that rises slowly.

#### Pair distribution

Every pair within 13.5 Å adds a Gaussian of variance σ² at its distance. With ρᵢⱼ(r) the pairs of two elements per Å and per atom, each counted from both of its atoms, ρ the atoms per Å³ and w an element's weight, G(r) = Σ wᵢ·wⱼ·ρᵢⱼ(r)/(⟨w⟩²·r) − 4πr·ρ. Here ρ = 1/21.038. For X-rays w is taken as the atomic number, and for neutrons it is the natural element's scattering length in pymatgen's table. At 300 K, in 1/Å²:

| r (Å) | X-rays | neutrons |
| --- | --- | --- |
| 1.20 | −0.68 | 0.20 |
| 1.30 | −0.65 | 2.01 |
| 1.40 | −0.82 | −0.50 |
| 1.50 | −0.90 | −0.89 |
| 1.60 | −0.96 | −0.96 |
| 1.70 | −1.02 | −1.02 |
| 1.80 | −1.08 | −1.08 |
| 1.90 | −1.12 | −1.11 |
| 2.00 | −0.93 | −0.54 |
| 2.10 | −0.62 | 0.43 |
| 2.20 | −0.69 | 1.29 |
| 2.30 | −1.04 | −0.03 |
| 2.40 | −1.33 | −1.15 |
| 2.50 | −1.41 | −1.22 |
| 2.60 | −1.42 | −0.98 |
| 2.70 | −1.39 | −0.57 |
| 2.80 | −1.22 | −0.27 |
| 2.90 | −0.33 | 0.27 |
| 3.00 | 1.46 | 1.11 |
| 3.10 | 3.14 | 1.76 |
| 3.20 | 3.66 | 1.84 |
| 3.30 | 2.83 | 1.29 |
| 3.40 | 1.47 | 0.56 |
| 3.50 | 0.81 | 0.19 |
| 3.60 | 0.65 | 0.04 |
| 3.70 | 0.66 | 0.04 |
| 3.80 | 0.58 | 0.07 |
| 3.90 | 0.27 | 0.02 |
| 4.00 | −0.07 | −0.07 |
| 4.10 | −0.20 | −0.07 |
| 4.20 | −0.21 | 0.03 |
| 4.30 | −0.27 | 0.07 |
| 4.40 | −0.45 | 0.03 |
| 4.50 | −0.59 | 0.03 |
| 4.60 | −0.63 | 0.07 |
| 4.70 | −0.64 | 0.06 |
| 4.80 | −0.67 | −0.02 |
| 4.90 | −0.67 | −0.09 |
| 5.00 | −0.59 | −0.16 |
| 5.10 | −0.44 | −0.28 |
| 5.20 | −0.26 | −0.39 |
| 5.30 | −0.06 | −0.36 |
| 5.40 | 0.12 | −0.26 |
| 5.50 | 0.22 | −0.15 |
| 5.60 | 0.28 | −0.10 |
| 5.70 | 0.28 | −0.10 |
| 5.80 | 0.22 | −0.08 |
| 5.90 | 0.11 | −0.02 |
| 6.00 | 0.04 | 0.07 |
| 6.10 | 0.10 | 0.17 |
| 6.20 | 0.34 | 0.27 |
| 6.30 | 0.64 | 0.34 |
| 6.40 | 0.88 | 0.36 |
| 6.50 | 0.96 | 0.31 |
| 6.60 | 0.87 | 0.20 |
| 6.70 | 0.67 | 0.08 |
| 6.80 | 0.37 | −0.01 |
| 6.90 | 0.04 | −0.06 |
| 7.00 | −0.22 | −0.06 |
| 7.10 | −0.39 | −0.04 |
| 7.20 | −0.48 | −0.04 |
| 7.30 | −0.51 | −0.07 |
| 7.40 | −0.53 | −0.11 |
| 7.50 | −0.58 | −0.17 |
| 7.60 | −0.67 | −0.24 |
| 7.70 | −0.78 | −0.30 |
| 7.80 | −0.84 | −0.33 |
| 7.90 | −0.84 | −0.33 |
| 8.00 | −0.74 | −0.28 |

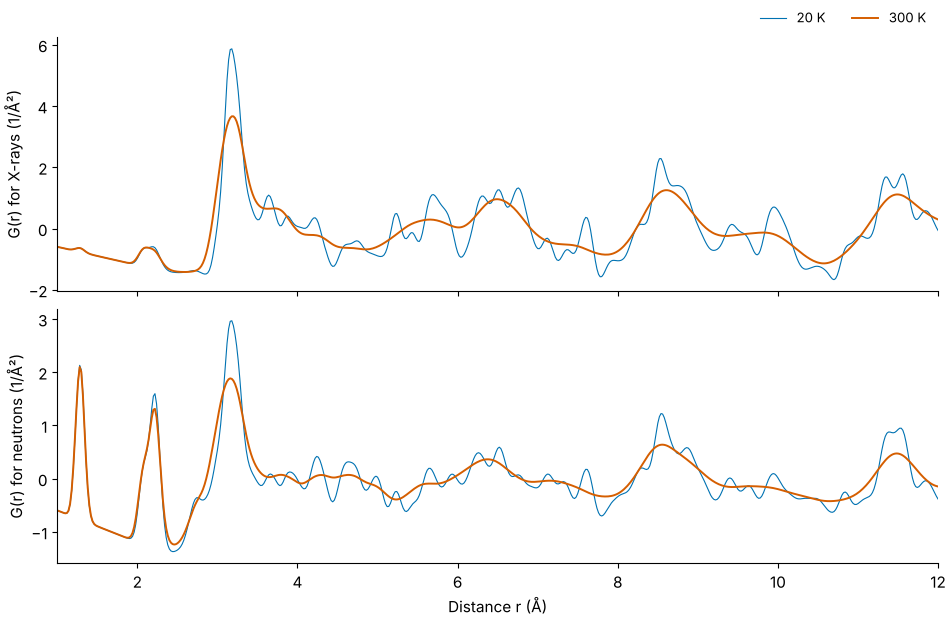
The reduced pair distribution function of ordering F2-15 at 20 and 300 K, weighted for X-rays and for neutrons. The peaks' widths come from harmonic vibration alone, with no instrument's blur.

#### Kinetic energies and isotopes

An atom's kinetic energy K is half of its share of every mode's energy, and its mean force constant is its mass times its mean square angular frequency. K exceeds the classical 3kT/2 by an amount that, when hot, goes as the force constant over the mass, so among one element's sites the stiffest draws the heavy isotopes most. Modes too soft to count elsewhere are given their classical energy here. For a nominal isotope one unit heavier than the element's mean mass m, whether or not it has one, ln β = (K/kT − 3/2)/(m + 1), to first order in the mass. For the first site below at 300 K that is (98.511/25.852 − 1.5)/(12.01 + 1) = 177.59×10⁻³. Between two phases at equilibrium the difference of their 1000 ln β is the vibrational part of the fractionation, per thousand. In the heaviest elements the nucleus's size matters more.

| Element | Atoms | Nearest neighbour (Å) | K at 20 K (meV) | K at 300 K | K at 600 K | Force constant (N/m) | 1000 ln β at 300 K | At 600 K |
| --- | --- | --- | --- | --- | --- | --- | --- | --- |
| C | 1 | 1.281 | 92.764 | 98.511 | 116.807 | 864 | 177.59 | 58.35 |
| C | 1 | 1.283 | 92.611 | 98.447 | 116.730 | 862 | 177.40 | 58.23 |
| C | 1 | 1.225 | 91.516 | 97.990 | 116.866 | 878 | 176.04 | 58.43 |
| C | 1 | 1.230 | 91.337 | 97.654 | 116.489 | 866 | 175.04 | 57.87 |
| O | 1 | 1.283 | 45.937 | 61.043 | 91.049 | 376 | 50.67 | 15.35 |
| O | 1 | 1.288 | 46.245 | 61.199 | 91.129 | 378 | 51.02 | 15.44 |
| O | 1 | 1.283 | 47.028 | 61.323 | 91.200 | 381 | 51.30 | 15.52 |
| O | 1 | 1.303 | 43.310 | 59.413 | 89.982 | 345 | 46.95 | 14.14 |
| O | 1 | 1.287 | 42.980 | 59.702 | 90.337 | 358 | 47.61 | 14.54 |
| O | 1 | 1.281 | 46.447 | 61.426 | 91.348 | 386 | 51.54 | 15.69 |
| O | 1 | 2.066 | 38.047 | 52.059 | 84.687 | 186 | 30.22 | 8.11 |
| O | 1 | 2.030 | 35.877 | 51.000 | 84.132 | 172 | 27.81 | 7.48 |
| O | 1 | 1.336 | 45.980 | 59.807 | 89.910 | 337 | 47.85 | 14.06 |
| O | 1 | 1.344 | 45.678 | 60.168 | 90.136 | 343 | 48.67 | 14.31 |
| O | 1 | 1.230 | 44.001 | 62.067 | 92.518 | 438 | 52.99 | 17.02 |
| O | 1 | 1.284 | 45.357 | 60.292 | 90.619 | 365 | 48.96 | 14.86 |
| O | 1 | 1.307 | 44.177 | 59.678 | 90.073 | 346 | 47.56 | 14.24 |
| O | 1 | 1.225 | 44.544 | 62.412 | 92.785 | 447 | 53.78 | 17.33 |
| O | 1 | 2.036 | 34.489 | 50.135 | 83.650 | 159 | 25.84 | 6.93 |
| O | 1 | 2.076 | 38.172 | 51.920 | 84.590 | 183 | 29.91 | 8.00 |
| Sn | 1 | 2.976 | 7.554 | 39.344 | 77.840 | 53 | 0.18 | 0.05 |
| Sn | 1 | 2.088 | 11.984 | 40.577 | 78.483 | 177 | 0.58 | 0.15 |
| Sn | 1 | 2.030 | 11.927 | 40.547 | 78.472 | 175 | 0.57 | 0.15 |
| Sn | 1 | 2.066 | 11.158 | 40.260 | 78.321 | 146 | 0.48 | 0.12 |
| Sn | 1 | 2.093 | 11.132 | 40.344 | 78.362 | 153 | 0.51 | 0.13 |
| Sn | 1 | 3.098 | 7.635 | 39.320 | 77.828 | 51 | 0.18 | 0.04 |
| Sn | 1 | 3.024 | 8.049 | 39.389 | 77.863 | 58 | 0.20 | 0.05 |
| Sn | 1 | 3.109 | 8.017 | 39.381 | 77.859 | 57 | 0.19 | 0.05 |
| Sn | 1 | 3.024 | 6.758 | 39.226 | 77.781 | 42 | 0.14 | 0.04 |
| Sn | 1 | 3.008 | 7.358 | 39.310 | 77.823 | 50 | 0.17 | 0.04 |
| Sn | 1 | 2.091 | 11.322 | 40.264 | 78.320 | 146 | 0.48 | 0.12 |
| Sn | 1 | 2.076 | 11.275 | 40.412 | 78.398 | 160 | 0.53 | 0.14 |
| Sn | 1 | 2.078 | 11.985 | 40.583 | 78.486 | 177 | 0.58 | 0.15 |
| Sn | 1 | 2.036 | 10.653 | 40.276 | 78.331 | 148 | 0.48 | 0.13 |
| Sn | 1 | 3.103 | 7.845 | 39.352 | 77.844 | 54 | 0.19 | 0.05 |
| Sn | 1 | 2.993 | 7.126 | 39.278 | 77.807 | 47 | 0.16 | 0.04 |
| Sn | 1 | 2.993 | 7.753 | 39.351 | 77.843 | 54 | 0.19 | 0.05 |
| Sn | 1 | 2.976 | 7.609 | 39.334 | 77.835 | 53 | 0.18 | 0.05 |
| Sn | 1 | 3.008 | 7.442 | 39.306 | 77.821 | 50 | 0.17 | 0.04 |
| Sn | 1 | 3.093 | 7.576 | 39.317 | 77.826 | 51 | 0.17 | 0.04 |
| Pb | 1 | 3.146 | 5.124 | 39.017 | 77.676 | 39 | 0.04 | 0.01 |
| Pb | 1 | 3.112 | 5.463 | 39.059 | 77.697 | 46 | 0.05 | 0.01 |
| Pb | 1 | 3.161 | 5.003 | 39.004 | 77.669 | 37 | 0.04 | 0.01 |
| Pb | 1 | 3.157 | 5.074 | 39.014 | 77.674 | 39 | 0.04 | 0.01 |

### Ordering F2-1

The phonons are the learned potential's, from a supercell of 2024 atoms and a mesh of 10×8×4 wave vectors. Distances are those of its static structure, with no thermal expansion.

#### Near contacts

Each row is a set of contacts that symmetry makes equal, in the first shell of its two elements. Two elements are listed if their shortest distance is within 1.25 times the larger of their nearest-neighbour distances. A shell ends at the widest gap in their distances that begins within 1.35 times the shortest. σ² is in Å². The last column is the share of the two atoms' separate motion at 300 K that their moving together removes.

| Pair | Length (Å) | In the primitive cell | σ² at 20 K | σ² at 100 K | σ² at 200 K | σ² at 300 K | σ² at 450 K | σ² at 600 K | Correlation |
| --- | --- | --- | --- | --- | --- | --- | --- | --- | --- |
| C–O | 1.224 | 1 | 0.0015 | 0.0015 | 0.0015 | 0.0016 | 0.0016 | 0.0017 | 96% |
| C–O | 1.227 | 1 | 0.0015 | 0.0015 | 0.0016 | 0.0016 | 0.0016 | 0.0017 | 96% |
| C–O | 1.282 | 1 | 0.0018 | 0.0018 | 0.0019 | 0.0019 | 0.0020 | 0.0021 | 94% |
| C–O | 1.282 | 1 | 0.0018 | 0.0018 | 0.0019 | 0.0019 | 0.0020 | 0.0021 | 96% |
| C–O | 1.285 | 1 | 0.0019 | 0.0019 | 0.0019 | 0.0019 | 0.0020 | 0.0021 | 98% |
| C–O | 1.286 | 1 | 0.0019 | 0.0019 | 0.0019 | 0.0019 | 0.0020 | 0.0022 | 95% |
| C–O | 1.287 | 1 | 0.0019 | 0.0019 | 0.0019 | 0.0019 | 0.0020 | 0.0022 | 97% |
| C–O | 1.287 | 1 | 0.0019 | 0.0019 | 0.0019 | 0.0019 | 0.0020 | 0.0022 | 96% |
| C–O | 1.305 | 1 | 0.0019 | 0.0020 | 0.0020 | 0.0020 | 0.0021 | 0.0023 | 95% |
| C–O | 1.307 | 1 | 0.0020 | 0.0020 | 0.0020 | 0.0020 | 0.0021 | 0.0023 | 95% |
| C–O | 1.338 | 1 | 0.0021 | 0.0021 | 0.0022 | 0.0022 | 0.0023 | 0.0026 | 95% |
| C–O | 1.340 | 1 | 0.0021 | 0.0021 | 0.0022 | 0.0022 | 0.0024 | 0.0026 | 94% |
| Sn–O | 2.026 | 1 | 0.0022 | 0.0022 | 0.0025 | 0.0029 | 0.0037 | 0.0045 | 94% |
| Sn–O | 2.037 | 1 | 0.0023 | 0.0024 | 0.0027 | 0.0032 | 0.0041 | 0.0052 | 94% |
| Sn–O | 2.057 | 1 | 0.0023 | 0.0024 | 0.0028 | 0.0033 | 0.0043 | 0.0054 | 93% |
| Sn–O | 2.079 | 1 | 0.0025 | 0.0026 | 0.0029 | 0.0034 | 0.0045 | 0.0056 | 94% |
| Sn–O | 2.084 | 1 | 0.0025 | 0.0027 | 0.0031 | 0.0037 | 0.0049 | 0.0062 | 94% |
| Sn–O | 2.087 | 1 | 0.0026 | 0.0027 | 0.0031 | 0.0038 | 0.0050 | 0.0063 | 95% |
| Sn–O | 2.087 | 1 | 0.0025 | 0.0027 | 0.0032 | 0.0040 | 0.0053 | 0.0067 | 90% |
| Sn–O | 2.091 | 1 | 0.0026 | 0.0027 | 0.0030 | 0.0036 | 0.0047 | 0.0059 | 95% |
| Sn–O | 2.094 | 1 | 0.0026 | 0.0027 | 0.0032 | 0.0039 | 0.0051 | 0.0065 | 88% |
| Sn–O | 2.136 | 1 | 0.0028 | 0.0031 | 0.0038 | 0.0047 | 0.0063 | 0.0081 | 87% |
| Sn–O | 2.172 | 1 | 0.0030 | 0.0033 | 0.0041 | 0.0053 | 0.0073 | 0.0094 | 88% |
| Sn–O | 2.182 | 1 | 0.0032 | 0.0035 | 0.0044 | 0.0057 | 0.0078 | 0.0100 | 89% |
| Sn–O | 2.186 | 1 | 0.0029 | 0.0031 | 0.0039 | 0.0050 | 0.0069 | 0.0088 | 89% |
| Sn–O | 2.186 | 1 | 0.0030 | 0.0033 | 0.0042 | 0.0055 | 0.0076 | 0.0097 | 86% |
| Sn–O | 2.193 | 1 | 0.0035 | 0.0040 | 0.0051 | 0.0067 | 0.0093 | 0.0121 | 84% |
| Sn–O | 2.197 | 1 | 0.0031 | 0.0035 | 0.0046 | 0.0060 | 0.0083 | 0.0108 | 85% |
| Sn–O | 2.229 | 1 | 0.0033 | 0.0038 | 0.0053 | 0.0071 | 0.0100 | 0.0131 | 88% |
| Sn–O | 2.229 | 1 | 0.0037 | 0.0044 | 0.0063 | 0.0085 | 0.0121 | 0.0158 | 87% |
| Sn–O | 2.234 | 1 | 0.0040 | 0.0046 | 0.0064 | 0.0087 | 0.0123 | 0.0161 | 88% |
| Sn–O | 2.235 | 1 | 0.0041 | 0.0047 | 0.0063 | 0.0084 | 0.0119 | 0.0155 | 83% |
| Sn–O | 2.254 | 1 | 0.0034 | 0.0039 | 0.0053 | 0.0071 | 0.0099 | 0.0129 | 84% |
| Sn–O | 2.261 | 1 | 0.0034 | 0.0038 | 0.0051 | 0.0068 | 0.0095 | 0.0123 | 79% |
| Sn–O | 2.267 | 1 | 0.0035 | 0.0040 | 0.0053 | 0.0071 | 0.0099 | 0.0129 | 80% |
| Sn–O | 2.289 | 1 | 0.0041 | 0.0047 | 0.0066 | 0.0089 | 0.0127 | 0.0165 | 82% |
| Pb–O | 3.048 | 1 | 0.0058 | 0.0113 | 0.0199 | 0.0290 | 0.0428 | 0.0568 | 31% |
| Sn–Pb | 3.128 | 1 | 0.0024 | 0.0044 | 0.0081 | 0.0119 | 0.0177 | 0.0235 | 74% |
| Sn–Pb | 3.148 | 1 | 0.0025 | 0.0049 | 0.0090 | 0.0133 | 0.0198 | 0.0263 | 73% |
| Sn–Pb | 3.156 | 1 | 0.0026 | 0.0052 | 0.0096 | 0.0142 | 0.0211 | 0.0281 | 74% |
| Sn–Pb | 3.160 | 1 | 0.0027 | 0.0054 | 0.0100 | 0.0147 | 0.0219 | 0.0292 | 74% |
| Sn–Pb | 3.171 | 1 | 0.0030 | 0.0064 | 0.0121 | 0.0180 | 0.0268 | 0.0356 | 79% |
| Sn–Pb | 3.180 | 1 | 0.0030 | 0.0066 | 0.0125 | 0.0185 | 0.0275 | 0.0366 | 79% |
| Sn–Pb | 3.181 | 1 | 0.0029 | 0.0064 | 0.0121 | 0.0179 | 0.0267 | 0.0355 | 72% |
| Sn–Pb | 3.192 | 1 | 0.0031 | 0.0069 | 0.0130 | 0.0193 | 0.0288 | 0.0383 | 69% |
| Sn–Pb | 3.193 | 1 | 0.0030 | 0.0067 | 0.0127 | 0.0188 | 0.0281 | 0.0374 | 72% |
| Sn–Pb | 3.203 | 1 | 0.0032 | 0.0072 | 0.0137 | 0.0203 | 0.0304 | 0.0404 | 73% |
| Sn–Pb | 3.215 | 1 | 0.0033 | 0.0081 | 0.0153 | 0.0228 | 0.0340 | 0.0453 | 70% |
| Sn–Pb | 3.217 | 1 | 0.0033 | 0.0078 | 0.0149 | 0.0221 | 0.0331 | 0.0440 | 71% |
| Sn–Pb | 3.221 | 1 | 0.0031 | 0.0070 | 0.0132 | 0.0195 | 0.0291 | 0.0388 | 71% |
| Sn–Pb | 3.231 | 1 | 0.0033 | 0.0080 | 0.0151 | 0.0225 | 0.0336 | 0.0447 | 70% |
| Sn–Pb | 3.245 | 1 | 0.0034 | 0.0080 | 0.0152 | 0.0226 | 0.0337 | 0.0449 | 68% |
| Sn–Pb | 3.274 | 1 | 0.0037 | 0.0095 | 0.0182 | 0.0271 | 0.0405 | 0.0539 | 67% |
| Sn–Pb | 3.284 | 1 | 0.0038 | 0.0102 | 0.0196 | 0.0292 | 0.0436 | 0.0581 | 63% |
| Sn–Pb | 3.284 | 1 | 0.0038 | 0.0100 | 0.0191 | 0.0285 | 0.0426 | 0.0567 | 57% |
| Sn–Pb | 3.288 | 1 | 0.0036 | 0.0091 | 0.0173 | 0.0258 | 0.0385 | 0.0513 | 68% |
| Sn–Pb | 3.302 | 1 | 0.0039 | 0.0103 | 0.0199 | 0.0296 | 0.0443 | 0.0590 | 54% |
| Pb–Pb | 3.580 | 1 | 0.0047 | 0.0158 | 0.0311 | 0.0465 | 0.0696 | 0.0927 | 51% |
| Pb–Pb | 3.597 | 1 | 0.0051 | 0.0175 | 0.0343 | 0.0514 | 0.0769 | 0.1025 | 46% |
| Pb–Pb | 4.001 | 1 | 0.0076 | 0.0297 | 0.0589 | 0.0881 | 0.1321 | 0.1761 | 6% |
| Pb–Pb | 4.046 | 1 | 0.0078 | 0.0311 | 0.0616 | 0.0923 | 0.1383 | 0.1843 | 4% |

Where a shell is narrow, a measurement sees its thermal σ² and the static variance of its lengths added together. By kind, and split at any gap of over 0.2 Å, these are:

| Pair | Contacts in the primitive cell | Mean length (Å) | Static variance (Å²) | Thermal σ² at 20 K (Å²) | At 300 K | Range of lengths (Å) | Range of σ² at 300 K |
| --- | --- | --- | --- | --- | --- | --- | --- |
| C–O | 12 | 1.287 | 0.0011 | 0.0019 | 0.0019 | 1.224 to 1.340 | 0.0016 to 0.0022 |
| Sn–O | 24 | 2.162 | 0.0062 | 0.0031 | 0.0056 | 2.026 to 2.289 | 0.0029 to 0.0089 |
| Pb–O | 1 | 3.048 | 0.0000 | 0.0058 | 0.0290 | 3.048 to 3.048 | 0.0290 to 0.0290 |
| Sn–Pb | 20 | 3.214 | 0.0026 | 0.0032 | 0.0208 | 3.128 to 3.302 | 0.0119 to 0.0296 |
| Pb–Pb from 3.58 Å | 2 | 3.588 | 0.0001 | 0.0049 | 0.0489 | 3.580 to 3.597 | 0.0465 to 0.0514 |
| Pb–Pb from 4.00 Å | 2 | 4.024 | 0.0005 | 0.0077 | 0.0902 | 4.001 to 4.046 | 0.0881 to 0.0923 |

#### Pair distribution

Every pair within 13.5 Å adds a Gaussian of variance σ² at its distance. With ρᵢⱼ(r) the pairs of two elements per Å and per atom, each counted from both of its atoms, ρ the atoms per Å³ and w an element's weight, G(r) = Σ wᵢ·wⱼ·ρᵢⱼ(r)/(⟨w⟩²·r) − 4πr·ρ. Here ρ = 1/20.991. For X-rays w is taken as the atomic number, and for neutrons it is the natural element's scattering length in pymatgen's table. At 300 K, in 1/Å²:

| r (Å) | X-rays | neutrons |
| --- | --- | --- |
| 1.20 | −0.68 | 0.21 |
| 1.30 | −0.65 | 2.00 |
| 1.40 | −0.82 | −0.50 |
| 1.50 | −0.90 | −0.90 |
| 1.60 | −0.96 | −0.96 |
| 1.70 | −1.02 | −1.02 |
| 1.80 | −1.08 | −1.08 |
| 1.90 | −1.12 | −1.11 |
| 2.00 | −0.92 | −0.51 |
| 2.10 | −0.63 | 0.41 |
| 2.20 | −0.70 | 1.27 |
| 2.30 | −1.04 | −0.01 |
| 2.40 | −1.34 | −1.17 |
| 2.50 | −1.41 | −1.22 |
| 2.60 | −1.42 | −0.96 |
| 2.70 | −1.39 | −0.56 |
| 2.80 | −1.19 | −0.26 |
| 2.90 | −0.26 | 0.32 |
| 3.00 | 1.51 | 1.15 |
| 3.10 | 3.04 | 1.70 |
| 3.20 | 3.46 | 1.72 |
| 3.30 | 2.68 | 1.18 |
| 3.40 | 1.39 | 0.51 |
| 3.50 | 0.78 | 0.19 |
| 3.60 | 0.65 | 0.08 |
| 3.70 | 0.67 | 0.06 |
| 3.80 | 0.55 | 0.05 |
| 3.90 | 0.28 | 0.03 |
| 4.00 | 0.06 | 0.01 |
| 4.10 | −0.04 | 0.02 |
| 4.20 | −0.07 | 0.06 |
| 4.30 | −0.14 | 0.08 |
| 4.40 | −0.32 | 0.10 |
| 4.50 | −0.51 | 0.14 |
| 4.60 | −0.61 | 0.17 |
| 4.70 | −0.70 | 0.09 |
| 4.80 | −0.77 | −0.09 |
| 4.90 | −0.76 | −0.22 |
| 5.00 | −0.63 | −0.28 |
| 5.10 | −0.46 | −0.39 |
| 5.20 | −0.31 | −0.49 |
| 5.30 | −0.15 | −0.47 |
| 5.40 | 0.00 | −0.33 |
| 5.50 | 0.08 | −0.19 |
| 5.60 | 0.13 | −0.12 |
| 5.70 | 0.18 | −0.06 |
| 5.80 | 0.21 | 0.00 |
| 5.90 | 0.17 | 0.07 |
| 6.00 | 0.12 | 0.14 |
| 6.10 | 0.16 | 0.21 |
| 6.20 | 0.34 | 0.28 |
| 6.30 | 0.62 | 0.31 |
| 6.40 | 0.87 | 0.31 |
| 6.50 | 0.99 | 0.30 |
| 6.60 | 0.97 | 0.29 |
| 6.70 | 0.83 | 0.29 |
| 6.80 | 0.53 | 0.25 |
| 6.90 | 0.16 | 0.18 |
| 7.00 | −0.17 | 0.08 |
| 7.10 | −0.41 | −0.04 |
| 7.20 | −0.54 | −0.14 |
| 7.30 | −0.58 | −0.22 |
| 7.40 | −0.55 | −0.25 |
| 7.50 | −0.51 | −0.26 |
| 7.60 | −0.52 | −0.27 |
| 7.70 | −0.57 | −0.30 |
| 7.80 | −0.65 | −0.33 |
| 7.90 | −0.71 | −0.34 |
| 8.00 | −0.68 | −0.32 |

#### Kinetic energies and isotopes

An atom's kinetic energy K is half of its share of every mode's energy, and its mean force constant is its mass times its mean square angular frequency. K exceeds the classical 3kT/2 by an amount that, when hot, goes as the force constant over the mass, so among one element's sites the stiffest draws the heavy isotopes most. Modes too soft to count elsewhere are given their classical energy here. For a nominal isotope one unit heavier than the element's mean mass m, whether or not it has one, ln β = (K/kT − 3/2)/(m + 1), to first order in the mass. For the first site below at 300 K that is (98.377/25.852 − 1.5)/(12.01 + 1) = 177.19×10⁻³. Between two phases at equilibrium the difference of their 1000 ln β is the vibrational part of the fractionation, per thousand. In the heaviest elements the nucleus's size matters more.

| Element | Atoms | Nearest neighbour (Å) | K at 20 K (meV) | K at 300 K | K at 600 K | Force constant (N/m) | 1000 ln β at 300 K | At 600 K |
| --- | --- | --- | --- | --- | --- | --- | --- | --- |
| C | 1 | 1.282 | 92.597 | 98.377 | 116.694 | 861 | 177.19 | 58.18 |
| C | 1 | 1.282 | 92.666 | 98.490 | 116.770 | 863 | 177.52 | 58.29 |
| C | 1 | 1.224 | 91.731 | 98.177 | 117.008 | 882 | 176.59 | 58.65 |
| C | 1 | 1.227 | 91.322 | 97.669 | 116.530 | 868 | 175.08 | 57.93 |
| O | 1 | 1.282 | 46.339 | 61.281 | 91.202 | 381 | 51.21 | 15.53 |
| O | 1 | 1.287 | 46.196 | 61.226 | 91.168 | 380 | 51.08 | 15.49 |
| O | 1 | 1.285 | 47.219 | 61.412 | 91.237 | 381 | 51.50 | 15.57 |
| O | 1 | 1.305 | 43.610 | 59.440 | 89.965 | 344 | 47.02 | 14.12 |
| O | 1 | 1.286 | 43.058 | 59.729 | 90.356 | 359 | 47.67 | 14.56 |
| O | 1 | 1.282 | 45.929 | 61.126 | 91.155 | 380 | 50.85 | 15.47 |
| O | 1 | 2.057 | 37.791 | 51.898 | 84.598 | 183 | 29.86 | 8.01 |
| O | 1 | 2.026 | 36.195 | 51.239 | 84.272 | 175 | 28.36 | 7.64 |
| O | 1 | 1.338 | 45.999 | 59.793 | 89.889 | 336 | 47.82 | 14.03 |
| O | 1 | 1.340 | 45.286 | 60.088 | 90.133 | 344 | 48.49 | 14.31 |
| O | 1 | 1.227 | 43.876 | 62.203 | 92.658 | 443 | 53.31 | 17.18 |
| O | 1 | 1.287 | 45.048 | 60.043 | 90.437 | 359 | 48.39 | 14.66 |
| O | 1 | 1.307 | 43.966 | 59.604 | 90.032 | 345 | 47.39 | 14.19 |
| O | 1 | 1.224 | 44.579 | 62.437 | 92.805 | 448 | 53.84 | 17.35 |
| O | 1 | 2.037 | 34.681 | 50.182 | 83.671 | 159 | 25.95 | 6.96 |
| O | 1 | 2.079 | 38.848 | 52.431 | 84.887 | 191 | 31.07 | 8.34 |
| Sn | 1 | 2.986 | 7.479 | 39.335 | 77.836 | 53 | 0.18 | 0.05 |
| Sn | 1 | 2.084 | 12.042 | 40.609 | 78.501 | 180 | 0.59 | 0.15 |
| Sn | 1 | 2.026 | 11.931 | 40.544 | 78.471 | 175 | 0.57 | 0.15 |
| Sn | 1 | 2.057 | 11.400 | 40.320 | 78.352 | 152 | 0.50 | 0.13 |
| Sn | 1 | 2.091 | 11.199 | 40.384 | 78.383 | 158 | 0.52 | 0.13 |
| Sn | 1 | 3.014 | 7.196 | 39.287 | 77.812 | 48 | 0.16 | 0.04 |
| Sn | 1 | 3.061 | 7.552 | 39.310 | 77.823 | 50 | 0.17 | 0.04 |
| Sn | 1 | 3.079 | 7.990 | 39.378 | 77.857 | 57 | 0.19 | 0.05 |
| Sn | 1 | 3.060 | 7.962 | 39.372 | 77.854 | 56 | 0.19 | 0.05 |
| Sn | 1 | 2.989 | 7.409 | 39.322 | 77.829 | 51 | 0.18 | 0.04 |
| Sn | 1 | 2.087 | 11.161 | 40.221 | 78.299 | 142 | 0.47 | 0.12 |
| Sn | 1 | 2.079 | 11.288 | 40.402 | 78.392 | 159 | 0.52 | 0.14 |
| Sn | 1 | 2.087 | 11.830 | 40.541 | 78.465 | 173 | 0.57 | 0.15 |
| Sn | 1 | 2.037 | 10.570 | 40.257 | 78.321 | 146 | 0.48 | 0.12 |
| Sn | 1 | 3.061 | 7.617 | 39.321 | 77.828 | 51 | 0.18 | 0.04 |
| Sn | 1 | 3.039 | 7.058 | 39.264 | 77.800 | 46 | 0.16 | 0.04 |
| Sn | 1 | 3.039 | 7.331 | 39.280 | 77.808 | 47 | 0.16 | 0.04 |
| Sn | 1 | 2.986 | 7.784 | 39.362 | 77.849 | 55 | 0.19 | 0.05 |
| Sn | 1 | 2.989 | 7.513 | 39.318 | 77.827 | 51 | 0.17 | 0.04 |
| Sn | 1 | 3.014 | 7.728 | 39.346 | 77.841 | 54 | 0.18 | 0.05 |
| Pb | 1 | 3.148 | 5.062 | 39.011 | 77.673 | 38 | 0.04 | 0.01 |
| Pb | 1 | 3.160 | 4.966 | 39.001 | 77.668 | 37 | 0.04 | 0.01 |
| Pb | 1 | 3.048 | 5.050 | 39.011 | 77.673 | 38 | 0.04 | 0.01 |
| Pb | 1 | 3.156 | 5.123 | 39.018 | 77.676 | 40 | 0.04 | 0.01 |

### Limits

As a test, six supercells were drawn from the harmonic phonons' own distribution of displacements, with zero-point motion. This is the rms force that the harmonic constants miss in them, as a share of the whole, at the first of 100, 300 and 600 K where it passes 40%. The test's supercell is smaller than the phonons', and has harmonic constants of its own. A large share need not shift an element's mean frequency much.

| T (K) | All atoms of ordering F2-15 | C | O | Sn | Pb |
| --- | --- | --- | --- | --- | --- |
| 300 | 33% | 26% | 37% | 34% | 46% |
| 600 | 48% | 35% | 53% | 52% | 65% |

| T (K) | All atoms of ordering F2-1 | C | O | Sn | Pb |
| --- | --- | --- | --- | --- | --- |
| 300 | 33% | 27% | 35% | 36% | 50% |
| 600 | 44% | 31% | 48% | 51% | 65% |

The motion is harmonic, so the peaks are symmetric. These values have no error bar of their own. For these phonons DFT's structure of ordering F2-15 was relaxed afresh in the learned potential, which changed it by −0.9% in volume and up to 0.55 Å in an atom's place. The phonons are those of the result, which can differ from the search's structure too. With the force constants interpolated between the supercell's own wave vectors, ordering F2-15 has imaginary modes down to 0.22i THz, which are left out of any sum that meets them. At q = (0, 1/2, 1/2) in the conventional cell's reciprocal axes, interpolation gives 0.22i THz, and a supercell that holds that wave vector gives 0.18i THz. So the potential has a weak instability there, and values that hang on the lowest modes are unsure. For these phonons DFT's structure of ordering F2-1 was relaxed afresh in the learned potential, which changed it by −0.9% in volume and up to 0.33 Å in an atom's place. The phonons are those of the result, which can differ from the search's structure too. With the force constants interpolated between the supercell's own wave vectors, ordering F2-1 has imaginary modes down to 0.15i THz, which are left out of any sum that meets them. At q = (0, 1/2, 1/2) in the conventional cell's reciprocal axes, interpolation gives 0.09i THz, and a supercell that holds that wave vector gives 0.07i THz. That is too slight to show an instability. In ordering F2-15 48% of the rms force at 600 K isn't harmonic, so its values at that temperature and above are rough. For Pb in ordering F2-15 46% of the rms force isn't harmonic at 300 K, so that element's motion is rough from there. In ordering F2-1 44% of the rms force at 600 K isn't harmonic, so its values at that temperature and above are rough. For Pb in ordering F2-1 50% of the rms force isn't harmonic at 300 K, so that element's motion is rough from there. No separate long-range electric term is added to the phonons, so the splitting of longitudinal from transverse optical modes is missing at Γ and rough near it. The Sn–Pb shell has no clear end, as the next distance after 3.324 Å is 3.483 Å. A shell ends at the widest gap in its distances that begins within 1.35 times the shortest. For loose contacts a small change of structure can move that end far, so their counts and means can't be compared between polymorphs. The Pb–O contacts stop at 4.299 Å, and the next is at 4.606 Å.

## Optical properties of Sn5PbCO4 in polymorph F2

Values are weighted means over 2 orderings of this polymorph, ordering F2-15 (P1) (59%) and ordering F2-1 (P1) (38%), which together stand for 96% of its weight at 300 K. Each one's share includes the orderings that it stands for, which have no DFT of their own.

### Ordering F2-15 (P1)

#### Set-up

The cell has 44 atoms, and these vectors in Å, which fix the axes x, y and z and all fractional coordinates: a₁ = (7.7227, 0.0016, -0.0039); a₂ = (0.0161, 8.5396, 0.0007); a₃ = (2.2782, 2.0090, 14.1633). The ground state is that of r²SCAN+rVV10 in VASP, at 600 eV on a 5×4×3 mesh, with 456 valence electrons.

```
       N       E                     dE             d eps       ncg     rms          rms(c)
DAV:   1    -0.878729838285E+03   -0.87873E+03   -0.17858E+01 31288   0.811E+01    0.629E+00
DAV:   2    -0.875511415262E+03    0.32184E+01   -0.20341E+01 32688   0.442E+01    0.272E+00
DAV:   3    -0.875572776451E+03   -0.61361E-01   -0.31515E+00 32816   0.222E+01    0.189E+00
DAV:   4    -0.875590158217E+03   -0.17382E-01   -0.10438E+00 32632   0.158E+01    0.104E+00
DAV:   5    -0.875612244655E+03   -0.22086E-01   -0.27997E-01 31720   0.668E+00    0.630E-01
DAV:   6    -0.875616475013E+03   -0.42304E-02   -0.72926E-02 31216   0.443E+00    0.314E-01
DAV:   7    -0.875616547470E+03   -0.72457E-04   -0.23954E-02 30832   0.233E+00    0.154E-01
DAV:   8    -0.875617022909E+03   -0.47544E-03   -0.10430E-02 31560   0.138E+00    0.144E-01
DAV:   9    -0.875617036218E+03   -0.13309E-04   -0.27158E-03 30424   0.586E-01    0.111E-01
DAV:  10    -0.875616514460E+03    0.52176E-03   -0.47738E-04 25960   0.309E-01    0.447E-02
DAV:  11    -0.875616370263E+03    0.14420E-03   -0.62753E-04 24616   0.241E-01    0.304E-02
DAV:  12    -0.875616346967E+03    0.23297E-04   -0.18862E-04 24560   0.125E-01    0.264E-02
DAV:  13    -0.875616334019E+03    0.12948E-04   -0.89369E-06 12368   0.568E-02
   1 F= -.87561633E+03 E0= -.87559452E+03  d E =-.436210E-01
```

Its density was then held while many empty bands were found on other meshes. ε₂ is the sum of the squared dipoles of all the vertical transitions at each energy, broadened by Gaussians of 0.2 eV, and ε₁ follows from it by the Kramers–Kronig relation. This treats electrons and holes as independent, so it has no excitons, no local fields and no transitions that need a phonon. These are the optical run's main settings.

```
ENCUT = 600
NBANDS = 491
ISMEAR = 0
SIGMA = 0.2
METAGGA = R2SCAN
LUSE_VDW = True
BPARAM = 11.95
CPARAM = 0.0093
ICHARG = 11
LOPTICS = True
OMEGAMAX = 120
NEDOS = 12001
CSHIFT = 0.01
```

#### Convergence

Bands cross the Fermi level, so there is no gap, and the free electrons screen light with a plasma energy ωp, which their velocities at the Fermi level set. The run has no spin. Magnetic order or a larger cell, which it doesn't allow, could open a gap. A run is complete up to its top band's lowest level, measured from the Fermi level, and VASP rounds the number of bands up to suit its processors.

On the 3×2×2 mesh VASP gives this tensor of ωp², in eV²:

```
 plasma frequency squared (from intraband transitions)
      39.845      -0.004      -0.039
      -0.004       0.135       0.006
      -0.039       0.006       0.008
```

On the 3×3×2 mesh VASP gives this tensor of ωp², in eV²:

```
 plasma frequency squared (from intraband transitions)
      19.618       0.436      -0.018
       0.436       4.621       0.004
      -0.018       0.004       0.004
```

On the 4×3×2 mesh VASP gives this tensor of ωp², in eV²:

```
 plasma frequency squared (from intraband transitions)
      36.675       4.445      -0.024
       4.445      28.429      -0.019
      -0.024      -0.019       0.013
```

| Mesh | Distinct points | Bands | Complete to (eV) | ωp² along x (eV²) | Along y | Along z |
| --- | --- | --- | --- | --- | --- | --- |
| 3×2×2 | 8 | 496 | 22.19 | 39.84 | 0.14 | 0.01 |
| 3×3×2 | 10 | 496 | 22.13 | 19.62 | 4.62 | 0.00 |
| 4×3×2 | 14 | 496 | 22.22 | 36.67 | 28.43 | 0.01 |

A metal's sums are rough, so the meshes are averaged. The free electrons add −ωp² / (ω (ω + iγ)) to the tensor, with an assumed damping γ of 0.1 eV. VASP's mean ωp² is 14.372 eV², whose root is 3.79 eV.

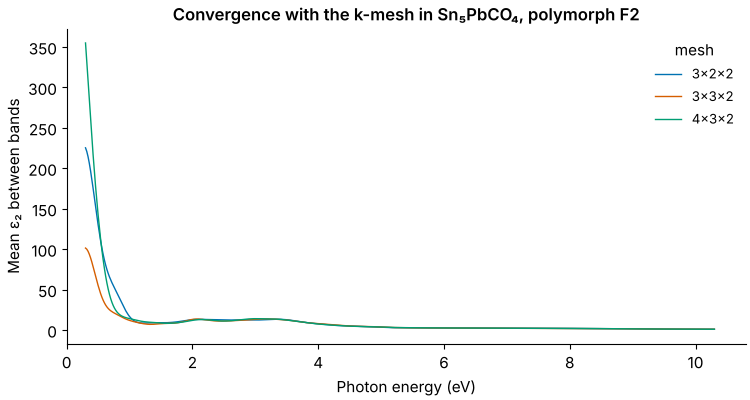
Ordering F2-15 (P1). The mean ε₂ of transitions between bands on each k-mesh, as calculated, with no shift and no further smoothing.

#### The spectrum

 These are rows of VASP's imaginary part, every 0.1 eV and then every 0.5, on the 4×3×2 mesh, which has only the transitions between bands.

```
  frequency dependent IMAGINARY DIELECTRIC FUNCTION (independent particle, no local field effects) density-density
     E(ev)      X         Y         Z
    0.100000  590.391835  355.327583    0.431784
    0.200000  771.778310  502.800067    0.630084
    0.300000  598.559354  465.966406    0.594085
    0.400000  346.923114  368.726906    0.491602
    0.500000  166.726727  260.305519    0.439723
    0.600000   73.456926  155.047673    0.434540
    0.700000   36.057849   80.058451    0.452437
    0.800000   22.881528   43.719479    0.509125
    0.900000   17.553405   31.307255    0.619382
    1.000000   14.329904   27.281860    0.790901
    1.100000   11.923361   23.998196    1.071888
    1.200000   10.674063   20.030147    1.545477
    1.300000   10.450330   16.710190    2.248197
    1.400000   10.176614   14.424950    3.097594
    1.500000    9.281843   12.777809    3.893241
    1.600000    8.305069   12.209993    4.504588
    1.700000    7.921111   12.748656    5.209842
    1.800000    8.200844   13.269597    6.737339
    1.900000    8.833219   13.518379    9.416188
    2.000000    9.525519   14.348401   12.160793
    2.100000    9.905113   15.471225   13.478990
    2.200000    9.638834   15.583821   13.441349
    2.300000    8.965138   14.262832   13.233850
    2.400000    8.461837   12.182543   13.652577
    2.500000    8.270732   10.269037   14.998230
    2.600000    8.013617    9.113963   17.288761
    2.700000    7.418647    8.758879   20.293176
    2.800000    6.672456    8.903243   23.556264
    2.900000    6.092117    9.134734   26.159166
    3.000000    5.822848    9.051307   27.389228
    3.100000    5.818502    8.514567   27.650436
    3.200000    5.894292    7.769910   27.741627
    3.300000    5.842857    7.132480   27.822651
    3.400000    5.558151    6.628559   27.363047
    3.500000    5.128985    6.128102   25.849833
    3.600000    4.749493    5.649050   23.506731
    3.700000    4.496810    5.266644   20.944518
    3.800000    4.347340    4.959676   18.416311
    3.900000    4.303104    4.705059   15.935387
    4.000000    4.333877    4.495199   13.648341
    4.100000    4.352535    4.276533   11.792888
    4.200000    4.316485    4.006811   10.402426
    4.300000    4.276593    3.700080    9.232170
    4.400000    4.328183    3.405689    8.042576
    4.500000    4.529267    3.171862    6.822386
    4.600000    4.860748    3.025879    5.741432
    4.700000    5.223903    2.965431    4.929867
    4.800000    5.430413    2.946515    4.342122
    4.900000    5.288428    2.917311    3.865090
    5.000000    4.810317    2.871015    3.451935
    5.100000    4.241407    2.837713    3.121027
    5.200000    3.794530    2.840463    2.897853
    5.300000    3.486695    2.874553    2.760085
    5.400000    3.262848    2.911347    2.651881
    5.500000    3.111109    2.927196    2.542841
    5.600000    3.031043    2.918131    2.433186
    5.700000    2.987780    2.884785    2.331245
    5.800000    2.935394    2.830920    2.250424
    5.900000    2.877886    2.765023    2.201361
    6.000000    2.852400    2.702405    2.172944
    6.100000    2.851554    2.658004    2.142364
    6.200000    2.831291    2.632276    2.111185
    6.300000    2.768257    2.616678    2.092885
    6.400000    2.672185    2.607455    2.073797
    6.500000    2.573580    2.616190    2.036707
    6.600000    2.499537    2.658965    1.986598
    6.700000    2.447812    2.728746    1.934127
    6.800000    2.395408    2.795933    1.893724
    6.900000    2.328474    2.828778    1.882718
    7.000000    2.253572    2.798927    1.900061
    7.100000    2.192044    2.708050    1.919244
    7.200000    2.159303    2.607686    1.912482
    7.300000    2.150451    2.553524    1.882675
    7.400000    2.154759    2.550038    1.858762
    7.500000    2.167758    2.552136    1.858567
    7.600000    2.186964    2.515506    1.879712
    7.700000    2.201952    2.434656    1.914499
    7.800000    2.195366    2.334678    1.951383
    7.900000    2.161160    2.238914    1.978039
    8.000000    2.103407    2.159934    1.990605
    8.100000    2.018186    2.105922    1.988841
    8.200000    1.906229    2.071604    1.969974
    8.300000    1.791388    2.035244    1.927806
    8.400000    1.702106    1.985500    1.855000
    8.500000    1.647834    1.938687    1.754957
    8.600000    1.624846    1.906708    1.643254
    8.700000    1.614137    1.872714    1.532526
    8.800000    1.575375    1.814479    1.428731
    8.900000    1.487263    1.729143    1.340207
    9.000000    1.380052    1.628556    1.272522
    9.100000    1.296139    1.529627    1.221361
    9.200000    1.245225    1.452583    1.182939
    9.300000    1.214244    1.407099    1.156411
    9.400000    1.196214    1.383469    1.137274
    9.500000    1.186794    1.361156    1.121000
    9.600000    1.172646    1.322921    1.107066
    9.700000    1.146464    1.269828    1.093761
    9.800000    1.114443    1.212729    1.075990
    9.900000    1.079402    1.153016    1.055828
   10.000000    1.035857    1.087463    1.040996
   10.100000    0.989019    1.022763    1.032589
   10.200000    0.956129    0.973482    1.029079
   10.300000    0.942205    0.948561    1.030521
   10.500000    0.932830    0.937802    1.020978
   11.000000    0.970760    0.867478    0.941082
   11.500000    0.912302    0.764819    0.851336
   12.000000    0.898785    0.764665    0.817061
   12.500000    0.852323    0.728642    0.778266
   13.000000    0.772110    0.684299    0.759764
   13.500000    0.755171    0.678260    0.693447
   14.000000    0.755122    0.674060    0.668156
   14.500000    0.737584    0.654823    0.667324
   15.000000    0.769679    0.654849    0.672798
   15.500000    0.702782    0.646597    0.645862
   16.000000    0.670408    0.613214    0.652626
   16.500000    0.617354    0.613006    0.650762
   17.000000    0.580828    0.619155    0.623748
   17.500000    0.567479    0.623897    0.642988
   18.000000    0.530281    0.621343    0.618532
   18.500000    0.528928    0.634936    0.624355
   19.000000    0.534632    0.634870    0.609534
   19.500000    0.538444    0.610828    0.600637
   20.000000    0.476701    0.560084    0.562009
   20.500000    0.428588    0.488654    0.501835
   21.000000    0.421940    0.454563    0.461948
   21.500000    0.392270    0.410504    0.428965
   22.000000    0.406615    0.415292    0.432824
```

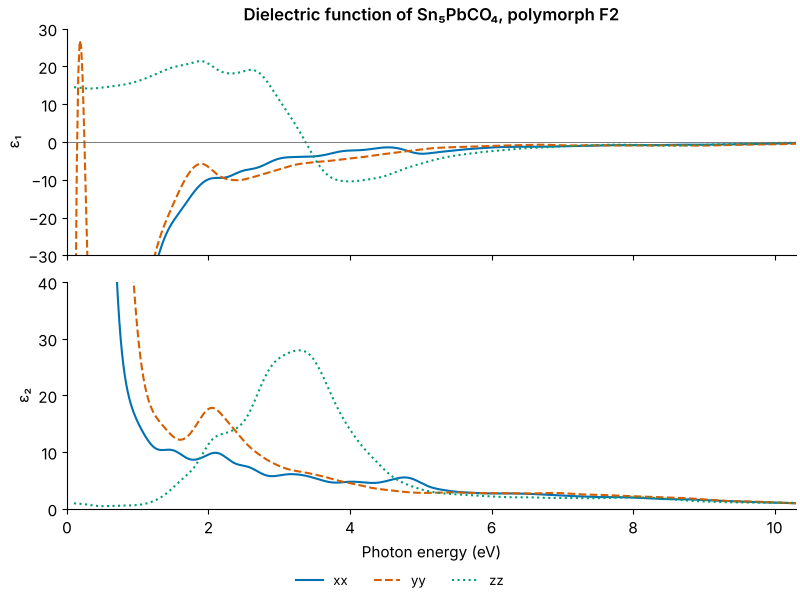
Ordering F2-15 (P1). The real (top) and imaginary (bottom) diagonal parts of the dielectric tensor from independent transitions in r²SCAN+rVV10, with the free electrons' term. It is drawn from 0.1 eV, with the scales cut.

The table gives the tensor that results, in the axes above, each value as a mean over 0.02 eV. The complex index is n + ik = √ε, the absorption coefficient is α = 4πk/λ, and the reflectance face on is |(√ε − 1)/(√ε + 1)|². In the table n, k and α are those of the mean of the tensor's diagonal, and R is the mean over its three principal polarisations.

| Energy (eV) | ε₁ xx | ε₁ yy | ε₁ zz | ε₂ xx | ε₂ yy | ε₂ zz | n | k | α (1/µm) | R (%) |
| --- | --- | --- | --- | --- | --- | --- | --- | --- | --- | --- |
| 0.2 | -420.84 | 25.56 | 14.32 | 690.99 | 463.75 | 0.87 | 11.803 | 16.318 | 33.08 | 71.5 |
| 0.3 | -289.41 | -39.62 | 14.15 | 454.58 | 370.06 | 0.71 | 9.734 | 14.132 | 42.97 | 70.9 |
| 0.4 | -273.17 | -91.36 | 14.20 | 301.40 | 271.09 | 0.52 | 7.318 | 13.051 | 52.91 | 71.0 |
| 0.5 | -245.59 | -105.08 | 14.40 | 172.18 | 188.62 | 0.45 | 5.120 | 11.760 | 59.60 | 71.5 |
| 0.6 | -192.59 | -98.40 | 14.64 | 84.75 | 130.92 | 0.48 | 3.523 | 10.224 | 62.18 | 71.9 |
| 0.7 | -138.56 | -86.40 | 14.88 | 41.80 | 94.87 | 0.52 | 2.609 | 8.766 | 62.19 | 72.2 |
| 0.8 | -99.23 | -77.83 | 15.17 | 25.09 | 70.09 | 0.55 | 2.089 | 7.637 | 61.93 | 72.4 |
| 0.9 | -73.84 | -69.18 | 15.57 | 18.60 | 48.04 | 0.58 | 1.665 | 6.727 | 61.37 | 72.7 |
| 1.0 | -57.28 | -56.51 | 16.09 | 15.30 | 31.11 | 0.67 | 1.338 | 5.861 | 59.41 | 72.7 |
| 1.1 | -45.70 | -43.44 | 16.75 | 12.94 | 21.83 | 0.86 | 1.176 | 5.051 | 56.31 | 72.4 |
| 1.2 | -36.77 | -33.26 | 17.51 | 11.20 | 17.58 | 1.23 | 1.152 | 4.340 | 52.78 | 71.6 |
| 1.3 | -29.67 | -26.07 | 18.33 | 10.41 | 15.50 | 1.81 | 1.235 | 3.741 | 49.29 | 70.2 |
| 1.4 | -24.49 | -20.90 | 19.13 | 10.40 | 14.02 | 2.64 | 1.381 | 3.265 | 46.33 | 68.6 |
| 1.5 | -21.03 | -16.55 | 19.79 | 10.32 | 12.74 | 3.73 | 1.547 | 2.885 | 43.87 | 66.8 |
| 1.6 | -18.37 | -12.46 | 20.20 | 9.68 | 12.18 | 4.90 | 1.740 | 2.563 | 41.57 | 64.6 |
| 1.7 | -15.72 | -8.96 | 20.58 | 8.91 | 12.73 | 6.01 | 1.994 | 2.311 | 39.82 | 61.8 |
| 1.8 | -13.13 | -6.59 | 21.12 | 8.65 | 14.25 | 7.35 | 2.298 | 2.194 | 40.02 | 59.4 |
| 1.9 | -11.09 | -5.79 | 21.39 | 8.98 | 16.20 | 9.31 | 2.559 | 2.246 | 43.25 | 58.0 |
| 2.0 | -9.89 | -6.63 | 20.73 | 9.57 | 17.61 | 11.40 | 2.678 | 2.401 | 48.67 | 57.7 |
| 2.1 | -9.53 | -8.25 | 19.44 | 9.87 | 17.61 | 12.70 | 2.642 | 2.535 | 53.95 | 58.1 |
| 2.2 | -9.50 | -9.45 | 18.48 | 9.45 | 16.42 | 13.21 | 2.537 | 2.568 | 57.26 | 58.8 |
| 2.3 | -9.08 | -9.97 | 18.14 | 8.55 | 14.93 | 13.60 | 2.456 | 2.517 | 58.67 | 59.2 |
| 2.4 | -8.24 | -10.13 | 18.26 | 7.88 | 13.44 | 14.23 | 2.431 | 2.438 | 59.30 | 59.2 |
| 2.5 | -7.56 | -9.94 | 18.74 | 7.58 | 11.97 | 15.42 | 2.457 | 2.372 | 60.11 | 59.1 |
| 2.6 | -7.19 | -9.47 | 19.08 | 7.20 | 10.71 | 17.56 | 2.516 | 2.350 | 61.93 | 59.4 |
| 2.7 | -6.75 | -8.93 | 18.52 | 6.55 | 9.71 | 20.44 | 2.570 | 2.379 | 65.11 | 59.8 |
| 2.8 | -5.97 | -8.37 | 16.70 | 5.95 | 8.85 | 23.28 | 2.598 | 2.442 | 69.31 | 59.5 |
| 2.9 | -5.07 | -7.79 | 14.01 | 5.74 | 8.13 | 25.36 | 2.595 | 2.520 | 74.07 | 58.6 |
| 3.0 | -4.40 | -7.23 | 11.12 | 5.87 | 7.54 | 26.58 | 2.565 | 2.598 | 79.01 | 57.5 |
| 3.1 | -4.09 | -6.66 | 8.31 | 6.06 | 7.07 | 27.32 | 2.519 | 2.676 | 84.08 | 56.9 |
| 3.2 | -3.99 | -6.16 | 5.45 | 6.10 | 6.76 | 27.81 | 2.457 | 2.758 | 89.45 | 56.7 |
| 3.3 | -3.96 | -5.78 | 2.36 | 5.99 | 6.54 | 27.95 | 2.372 | 2.844 | 95.11 | 56.8 |
| 3.4 | -3.92 | -5.54 | -0.99 | 5.75 | 6.31 | 27.50 | 2.253 | 2.926 | 100.83 | 57.1 |
| 3.5 | -3.82 | -5.35 | -4.34 | 5.41 | 6.05 | 26.12 | 2.098 | 2.984 | 105.86 | 57.5 |
| 3.6 | -3.58 | -5.17 | -7.12 | 5.03 | 5.76 | 23.84 | 1.924 | 2.999 | 109.43 | 57.7 |
| 3.7 | -3.20 | -5.02 | -8.99 | 4.73 | 5.43 | 21.10 | 1.755 | 2.969 | 111.35 | 57.5 |
| 3.8 | -2.75 | -4.82 | -9.98 | 4.61 | 5.07 | 18.38 | 1.610 | 2.905 | 111.90 | 56.9 |
| 3.9 | -2.41 | -4.57 | -10.35 | 4.67 | 4.76 | 16.00 | 1.497 | 2.832 | 111.94 | 56.1 |
| 4.0 | -2.27 | -4.34 | -10.44 | 4.77 | 4.51 | 13.97 | 1.401 | 2.765 | 112.10 | 55.8 |
| 4.1 | -2.21 | -4.16 | -10.33 | 4.74 | 4.25 | 12.18 | 1.308 | 2.698 | 112.10 | 55.9 |
| 4.2 | -2.09 | -3.95 | -10.08 | 4.63 | 3.96 | 10.63 | 1.222 | 2.621 | 111.55 | 55.7 |
| 4.3 | -1.87 | -3.68 | -9.79 | 4.55 | 3.70 | 9.26 | 1.150 | 2.538 | 110.60 | 55.2 |
| 4.4 | -1.61 | -3.40 | -9.47 | 4.61 | 3.50 | 7.96 | 1.092 | 2.454 | 109.42 | 54.5 |
| 4.5 | -1.44 | -3.16 | -8.97 | 4.84 | 3.34 | 6.72 | 1.048 | 2.371 | 108.13 | 54.1 |
| 4.6 | -1.47 | -2.93 | -8.30 | 5.16 | 3.20 | 5.67 | 1.018 | 2.296 | 107.03 | 54.1 |
| 4.7 | -1.76 | -2.70 | -7.56 | 5.44 | 3.05 | 4.89 | 0.997 | 2.237 | 106.55 | 54.2 |
| 4.8 | -2.28 | -2.46 | -6.90 | 5.51 | 2.93 | 4.31 | 0.968 | 2.195 | 106.78 | 54.5 |
| 4.9 | -2.83 | -2.22 | -6.30 | 5.19 | 2.85 | 3.83 | 0.920 | 2.152 | 106.87 | 54.7 |
| 5.0 | -3.11 | -1.99 | -5.74 | 4.58 | 2.80 | 3.43 | 0.864 | 2.088 | 105.82 | 54.6 |
| 5.1 | -3.04 | -1.78 | -5.20 | 3.99 | 2.80 | 3.11 | 0.823 | 2.005 | 103.63 | 53.7 |
| 5.2 | -2.81 | -1.61 | -4.70 | 3.59 | 2.83 | 2.89 | 0.807 | 1.921 | 101.26 | 52.4 |
| 5.3 | -2.59 | -1.49 | -4.25 | 3.34 | 2.86 | 2.74 | 0.805 | 1.851 | 99.44 | 50.9 |
| 5.4 | -2.39 | -1.42 | -3.88 | 3.15 | 2.88 | 2.63 | 0.806 | 1.792 | 98.06 | 49.6 |
| 5.5 | -2.19 | -1.35 | -3.56 | 3.00 | 2.87 | 2.55 | 0.807 | 1.738 | 96.90 | 48.3 |
| 5.6 | -2.01 | -1.30 | -3.30 | 2.89 | 2.84 | 2.47 | 0.809 | 1.690 | 95.91 | 47.0 |
| 5.7 | -1.85 | -1.24 | -3.06 | 2.82 | 2.80 | 2.38 | 0.811 | 1.644 | 95.01 | 45.8 |
| 5.8 | -1.71 | -1.16 | -2.83 | 2.76 | 2.77 | 2.29 | 0.815 | 1.601 | 94.10 | 44.5 |
| 5.9 | -1.58 | -1.08 | -2.61 | 2.72 | 2.75 | 2.23 | 0.822 | 1.560 | 93.27 | 43.2 |
| 6.0 | -1.46 | -1.01 | -2.43 | 2.69 | 2.74 | 2.18 | 0.833 | 1.525 | 92.71 | 41.9 |
| 6.1 | -1.37 | -0.96 | -2.26 | 2.70 | 2.75 | 2.11 | 0.842 | 1.496 | 92.47 | 40.9 |
| 6.2 | -1.31 | -0.92 | -2.08 | 2.70 | 2.74 | 2.05 | 0.850 | 1.470 | 92.37 | 39.9 |
| 6.3 | -1.29 | -0.89 | -1.90 | 2.69 | 2.72 | 2.02 | 0.857 | 1.447 | 92.39 | 39.0 |
| 6.4 | -1.27 | -0.86 | -1.75 | 2.67 | 2.70 | 2.02 | 0.863 | 1.427 | 92.54 | 38.1 |
| 6.5 | -1.26 | -0.80 | -1.64 | 2.64 | 2.68 | 2.02 | 0.868 | 1.409 | 92.83 | 37.3 |
| 6.6 | -1.26 | -0.74 | -1.56 | 2.59 | 2.70 | 2.00 | 0.871 | 1.394 | 93.28 | 36.8 |
| 6.7 | -1.25 | -0.73 | -1.47 | 2.52 | 2.75 | 1.95 | 0.871 | 1.381 | 93.81 | 36.4 |
| 6.8 | -1.23 | -0.76 | -1.36 | 2.44 | 2.79 | 1.91 | 0.870 | 1.368 | 94.27 | 36.0 |
| 6.9 | -1.19 | -0.82 | -1.24 | 2.37 | 2.78 | 1.90 | 0.867 | 1.355 | 94.74 | 35.5 |
| 7.0 | -1.14 | -0.88 | -1.15 | 2.31 | 2.75 | 1.90 | 0.863 | 1.343 | 95.31 | 35.1 |
| 7.1 | -1.11 | -0.93 | -1.09 | 2.26 | 2.67 | 1.90 | 0.855 | 1.331 | 95.78 | 34.8 |
| 7.2 | -1.07 | -0.93 | -1.03 | 2.21 | 2.58 | 1.88 | 0.846 | 1.313 | 95.85 | 34.4 |
| 7.3 | -1.03 | -0.90 | -0.96 | 2.15 | 2.52 | 1.85 | 0.841 | 1.292 | 95.62 | 33.8 |
| 7.4 | -0.98 | -0.88 | -0.88 | 2.10 | 2.50 | 1.84 | 0.843 | 1.274 | 95.53 | 33.0 |
| 7.5 | -0.92 | -0.90 | -0.80 | 2.06 | 2.47 | 1.86 | 0.846 | 1.260 | 95.76 | 32.4 |
| 7.6 | -0.87 | -0.92 | -0.74 | 2.05 | 2.42 | 1.90 | 0.849 | 1.250 | 96.29 | 31.9 |
| 7.7 | -0.85 | -0.92 | -0.71 | 2.05 | 2.36 | 1.94 | 0.850 | 1.245 | 97.17 | 31.6 |
| 7.8 | -0.85 | -0.92 | -0.72 | 2.04 | 2.30 | 1.98 | 0.847 | 1.243 | 98.29 | 31.6 |
| 7.9 | -0.86 | -0.91 | -0.73 | 2.01 | 2.25 | 1.99 | 0.839 | 1.241 | 99.34 | 31.8 |
| 8.0 | -0.87 | -0.90 | -0.75 | 1.97 | 2.21 | 1.99 | 0.830 | 1.237 | 100.31 | 32.0 |
| 8.1 | -0.87 | -0.90 | -0.79 | 1.91 | 2.17 | 1.99 | 0.819 | 1.235 | 101.38 | 32.2 |
| 8.2 | -0.86 | -0.91 | -0.84 | 1.85 | 2.12 | 1.97 | 0.803 | 1.232 | 102.38 | 32.7 |
| 8.3 | -0.84 | -0.92 | -0.90 | 1.78 | 2.06 | 1.91 | 0.783 | 1.224 | 102.98 | 33.0 |
| 8.4 | -0.80 | -0.91 | -0.94 | 1.73 | 2.00 | 1.83 | 0.764 | 1.211 | 103.11 | 33.3 |
| 8.5 | -0.75 | -0.89 | -0.96 | 1.69 | 1.96 | 1.72 | 0.749 | 1.196 | 103.03 | 33.3 |
| 8.6 | -0.72 | -0.90 | -0.96 | 1.68 | 1.93 | 1.62 | 0.737 | 1.183 | 103.10 | 33.3 |
| 8.7 | -0.71 | -0.92 | -0.93 | 1.67 | 1.89 | 1.51 | 0.722 | 1.172 | 103.36 | 33.6 |
| 8.8 | -0.72 | -0.96 | -0.88 | 1.64 | 1.82 | 1.42 | 0.702 | 1.160 | 103.42 | 33.9 |
| 8.9 | -0.73 | -0.97 | -0.81 | 1.59 | 1.73 | 1.34 | 0.681 | 1.141 | 102.96 | 34.1 |
| 9.0 | -0.73 | -0.96 | -0.75 | 1.53 | 1.63 | 1.28 | 0.663 | 1.118 | 102.00 | 34.0 |
| 9.1 | -0.70 | -0.93 | -0.69 | 1.47 | 1.54 | 1.24 | 0.648 | 1.093 | 100.77 | 33.7 |
| 9.2 | -0.67 | -0.89 | -0.63 | 1.42 | 1.46 | 1.20 | 0.638 | 1.066 | 99.42 | 33.2 |
| 9.3 | -0.65 | -0.83 | -0.57 | 1.39 | 1.39 | 1.17 | 0.631 | 1.041 | 98.08 | 32.5 |
| 9.4 | -0.64 | -0.77 | -0.52 | 1.35 | 1.34 | 1.14 | 0.627 | 1.017 | 96.90 | 31.8 |
| 9.5 | -0.62 | -0.72 | -0.47 | 1.30 | 1.32 | 1.12 | 0.625 | 0.997 | 95.96 | 31.1 |
| 9.6 | -0.60 | -0.69 | -0.42 | 1.24 | 1.31 | 1.10 | 0.621 | 0.978 | 95.16 | 30.6 |
| 9.7 | -0.56 | -0.69 | -0.38 | 1.18 | 1.28 | 1.09 | 0.616 | 0.960 | 94.35 | 30.1 |
| 9.8 | -0.52 | -0.68 | -0.34 | 1.14 | 1.23 | 1.07 | 0.611 | 0.941 | 93.47 | 29.7 |
| 9.9 | -0.48 | -0.66 | -0.31 | 1.11 | 1.17 | 1.06 | 0.605 | 0.922 | 92.49 | 29.3 |
| 10.0 | -0.45 | -0.63 | -0.27 | 1.07 | 1.11 | 1.05 | 0.599 | 0.900 | 91.24 | 28.8 |
| 10.1 | -0.41 | -0.59 | -0.24 | 1.03 | 1.05 | 1.05 | 0.595 | 0.876 | 89.64 | 28.2 |
| 10.2 | -0.36 | -0.53 | -0.21 | 0.99 | 1.00 | 1.04 | 0.595 | 0.850 | 87.90 | 27.2 |
| 10.5 | -0.22 | -0.38 | -0.18 | 0.95 | 0.95 | 1.01 | 0.610 | 0.794 | 84.54 | 24.4 |
| 11.0 | -0.08 | -0.23 | -0.08 | 0.95 | 0.86 | 0.94 | 0.630 | 0.728 | 81.12 | 21.1 |
| 11.5 | 0.00 | -0.09 | 0.01 | 0.90 | 0.77 | 0.84 | 0.638 | 0.657 | 76.61 | 18.2 |
| 12.0 | 0.08 | 0.02 | 0.13 | 0.85 | 0.76 | 0.81 | 0.666 | 0.604 | 73.47 | 15.3 |
| 12.5 | 0.13 | 0.13 | 0.20 | 0.83 | 0.72 | 0.80 | 0.689 | 0.566 | 71.68 | 13.2 |
| 13.0 | 0.20 | 0.20 | 0.22 | 0.77 | 0.69 | 0.76 | 0.700 | 0.530 | 69.84 | 11.7 |
| 13.5 | 0.28 | 0.27 | 0.28 | 0.74 | 0.68 | 0.70 | 0.721 | 0.491 | 67.23 | 10.0 |
| 14.0 | 0.33 | 0.32 | 0.36 | 0.76 | 0.67 | 0.67 | 0.746 | 0.469 | 66.54 | 8.7 |
| 14.5 | 0.35 | 0.37 | 0.43 | 0.75 | 0.65 | 0.67 | 0.765 | 0.452 | 66.40 | 7.8 |
| 15.0 | 0.36 | 0.41 | 0.44 | 0.78 | 0.65 | 0.67 | 0.777 | 0.449 | 68.30 | 7.5 |
| 15.5 | 0.32 | 0.44 | 0.49 | 0.72 | 0.65 | 0.65 | 0.777 | 0.434 | 68.12 | 7.2 |
| 16.0 | 0.34 | 0.45 | 0.50 | 0.68 | 0.62 | 0.65 | 0.777 | 0.418 | 67.74 | 6.8 |
| 16.5 | 0.36 | 0.50 | 0.52 | 0.61 | 0.61 | 0.65 | 0.784 | 0.396 | 66.30 | 6.2 |
| 17.0 | 0.39 | 0.51 | 0.53 | 0.58 | 0.62 | 0.63 | 0.792 | 0.385 | 66.28 | 5.8 |
| 17.5 | 0.43 | 0.54 | 0.55 | 0.56 | 0.62 | 0.64 | 0.806 | 0.377 | 66.80 | 5.3 |
| 18.0 | 0.45 | 0.53 | 0.55 | 0.54 | 0.63 | 0.63 | 0.805 | 0.373 | 68.00 | 5.3 |
| 18.5 | 0.49 | 0.53 | 0.53 | 0.53 | 0.63 | 0.62 | 0.808 | 0.368 | 69.01 | 5.1 |
| 19.0 | 0.50 | 0.50 | 0.54 | 0.53 | 0.64 | 0.61 | 0.806 | 0.368 | 70.86 | 5.1 |
| 19.5 | 0.46 | 0.46 | 0.49 | 0.53 | 0.61 | 0.60 | 0.780 | 0.371 | 73.26 | 5.6 |
| 20.0 | 0.47 | 0.44 | 0.49 | 0.47 | 0.56 | 0.56 | 0.765 | 0.347 | 70.42 | 5.4 |
| 20.5 | 0.49 | 0.44 | 0.48 | 0.44 | 0.49 | 0.50 | 0.754 | 0.316 | 65.72 | 5.1 |
| 21.0 | 0.52 | 0.47 | 0.50 | 0.42 | 0.45 | 0.47 | 0.764 | 0.292 | 62.25 | 4.4 |
| 21.5 | 0.54 | 0.49 | 0.53 | 0.39 | 0.40 | 0.42 | 0.766 | 0.265 | 57.78 | 3.9 |
| 22.0 | 0.58 | 0.54 | 0.58 | 0.39 | 0.41 | 0.42 | 0.795 | 0.257 | 57.38 | 3.3 |

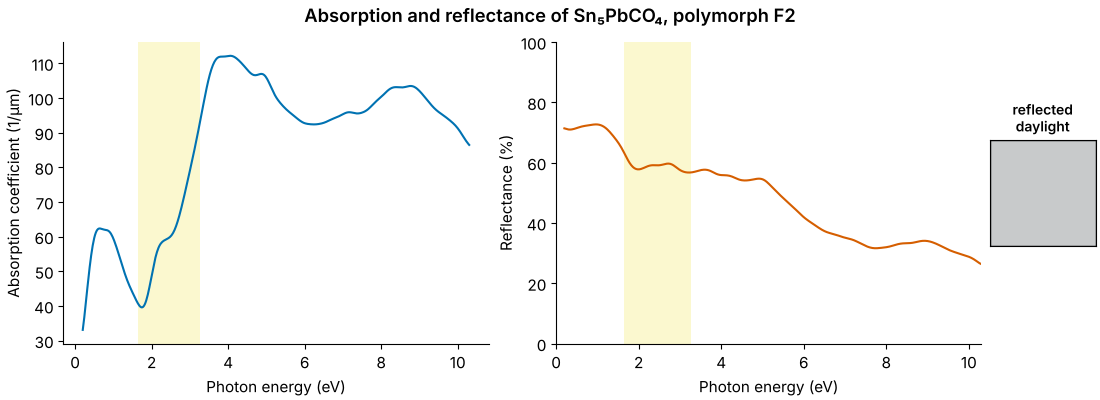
Ordering F2-15 (P1). The absorption coefficient of the mean permittivity (left), and the reflectance face on as a mean over polarisations, smoothed by 0.05 eV (middle). Yellow marks the visible range. The square is the colour of reflected daylight.

Reflected daylight has the CIELAB coordinates L* 81, a* -1, b* -1, which is light grey.

These are the most prominent peaks of the mean ε₂ between bands below 10 eV, after smoothing by 0.1 eV.

| Energy (eV) | ε₂ |
| --- | --- |
| 3.18 | 13.44 |

#### Energy loss and films

A fast electron loses energy in proportion to −Im(1/ε), which peaks at a plasmon, where ε₁ passes through zero. A peak at which ε₁ stays far from zero comes from transitions between bands, and the main plasmon can lie above the range shown. Local fields, which are left out, move such peaks.

A free-standing film of thickness d passes the share |(1 − r²) e^(iδ) / (1 − r² e^(2iδ))|² of the light, with r = (√ε − 1)/(√ε + 1) and δ = 2π √ε d/λ. The table gives it in %, for the mean permittivity.

| Wavelength (nm) | 5 nm | 20 nm | 50 nm |
| --- | --- | --- | --- |
| 193 | 67.4 | 20.5 | 1.4 |
| 248 | 62.1 | 14.5 | 0.7 |
| 355 | 39.9 | 6.8 | 0.3 |
| 405 | 43.1 | 9.6 | 0.9 |
| 486 | 52.6 | 15.4 | 2.8 |
| 589 | 54.3 | 16.6 | 3.5 |
| 656 | 61.8 | 22.9 | 6.4 |
| 1064 | 70.0 | 22.7 | 3.7 |
| 1550 | 48.3 | 8.8 | 1.0 |
| 2500 | 27.3 | 3.7 | 0.4 |

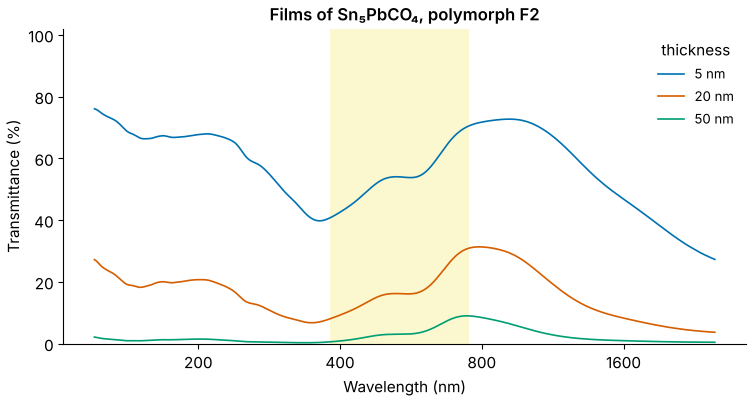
Ordering F2-15 (P1). The transmittance of free-standing films of fine grains. Yellow marks the visible range.

#### Error bars

Each value was found again on each mesh alone. Its error bar is their standard deviation. The meshes are close to each other, and all have the same count along a₃, so that covers only part of the sampling's error, and not the smearing, the functional or the assumed damping.

|  | Value | 3×2×2 | 3×3×2 | 4×3×2 | ± |
| --- | --- | --- | --- | --- | --- |
| Plasma edge along x, where ε₁ first rises through zero (eV) | 11.49 | 11.81 | 4.52 | 12.73 | 4.50 |
| Plasma energy of the free electrons, as a root mean square (eV) | 3.79 | 3.65 | 2.84 | 4.66 | 0.91 |
| Greatest principal plasma energy (eV) | 5.67 | 6.31 | 4.43 | 6.21 | 1.06 |
| Reflectance at 193 nm (%) | 37.9 | 37.6 | 33.2 | 43.1 | 4.9 |
| Reflectance at 450 nm (%) | 59.7 | 63.0 | 50.0 | 63.7 | 7.7 |
| Reflectance at 589 nm (%) | 58.1 | 60.2 | 50.2 | 63.2 | 6.8 |
| Reflectance at 1550 nm (%) | 72.4 | 72.2 | 66.4 | 75.2 | 4.5 |

### Ordering F2-1 (P1)

#### Set-up

The cell has 44 atoms, and these vectors in Å, which fix the axes x, y and z and all fractional coordinates: a₁ = (7.7201, 0.0014, -0.0071); a₂ = (0.0084, 8.5663, -0.0056); a₃ = (2.5314, 2.1292, 14.0834). The ground state is that of r²SCAN+rVV10 in VASP, at 600 eV on a 5×4×3 mesh, with 456 valence electrons.

```
       N       E                     dE             d eps       ncg     rms          rms(c)
DAV:   1    -0.879080171982E+03   -0.87908E+03   -0.18725E+01 31440   0.783E+01    0.729E+00
DAV:   2    -0.875575154071E+03    0.35050E+01   -0.28524E+01 32576   0.479E+01    0.305E+00
DAV:   3    -0.875676517574E+03   -0.10136E+00   -0.35102E+00 32624   0.223E+01    0.211E+00
DAV:   4    -0.875669950364E+03    0.65672E-02   -0.11217E+00 32576   0.153E+01    0.107E+00
DAV:   5    -0.875702404043E+03   -0.32454E-01   -0.39087E-01 31528   0.767E+00    0.716E-01
DAV:   6    -0.875707467512E+03   -0.50635E-02   -0.75953E-02 30128   0.452E+00    0.394E-01
DAV:   7    -0.875707937594E+03   -0.47008E-03   -0.27732E-02 31784   0.246E+00    0.145E-01
DAV:   8    -0.875708405600E+03   -0.46801E-03   -0.10313E-02 30856   0.136E+00    0.154E-01
DAV:   9    -0.875708398114E+03    0.74861E-05   -0.23977E-03 31816   0.530E-01    0.121E-01
DAV:  10    -0.875707877111E+03    0.52100E-03   -0.49327E-04 28560   0.349E-01    0.454E-02
DAV:  11    -0.875707693053E+03    0.18406E-03   -0.63897E-04 23312   0.230E-01    0.336E-02
DAV:  12    -0.875707667704E+03    0.25349E-04   -0.16092E-04 23616   0.124E-01    0.259E-02
DAV:  13    -0.875707641212E+03    0.26492E-04   -0.82151E-06 12360   0.602E-02    0.196E-02
DAV:  14    -0.875707629030E+03    0.12181E-04   -0.76241E-05 17736   0.108E-01
   1 F= -.87570763E+03 E0= -.87569027E+03  d E =-.347241E-01
```

Its density was then held while many empty bands were found on other meshes. ε₂ is the sum of the squared dipoles of all the vertical transitions at each energy, broadened by Gaussians of 0.2 eV, and ε₁ follows from it by the Kramers–Kronig relation. This treats electrons and holes as independent, so it has no excitons, no local fields and no transitions that need a phonon. These are the optical run's main settings.

```
ENCUT = 600
NBANDS = 490
ISMEAR = 0
SIGMA = 0.2
METAGGA = R2SCAN
LUSE_VDW = True
BPARAM = 11.95
CPARAM = 0.0093
ICHARG = 11
LOPTICS = True
OMEGAMAX = 120
NEDOS = 12001
CSHIFT = 0.01
```

#### Convergence

Bands cross the Fermi level, so there is no gap, and the free electrons screen light with a plasma energy ωp, which their velocities at the Fermi level set. The run has no spin. Magnetic order or a larger cell, which it doesn't allow, could open a gap. A run is complete up to its top band's lowest level, measured from the Fermi level, and VASP rounds the number of bands up to suit its processors.

On the 3×2×2 mesh VASP gives this tensor of ωp², in eV²:

```
 plasma frequency squared (from intraband transitions)
      44.091      -0.497      -0.060
      -0.497       1.634       0.004
      -0.060       0.004       0.009
```

On the 3×3×2 mesh VASP gives this tensor of ωp², in eV²:

```
 plasma frequency squared (from intraband transitions)
      18.133       0.669      -0.028
       0.669       4.288       0.001
      -0.028       0.001       0.004
```

On the 4×3×2 mesh VASP gives this tensor of ωp², in eV²:

```
 plasma frequency squared (from intraband transitions)
      40.761       1.359      -0.032
       1.359      31.810      -0.034
      -0.032      -0.034       0.017
```

| Mesh | Distinct points | Bands | Complete to (eV) | ωp² along x (eV²) | Along y | Along z |
| --- | --- | --- | --- | --- | --- | --- |
| 3×2×2 | 8 | 496 | 22.22 | 44.09 | 1.63 | 0.01 |
| 3×3×2 | 10 | 496 | 22.17 | 18.13 | 4.29 | 0.00 |
| 4×3×2 | 14 | 496 | 22.2 | 40.76 | 31.81 | 0.02 |

A metal's sums are rough, so the meshes are averaged. The free electrons add −ωp² / (ω (ω + iγ)) to the tensor, with an assumed damping γ of 0.1 eV. VASP's mean ωp² is 15.639 eV², whose root is 3.95 eV. That is rough, and its filling is smeared by 0.2 eV. The calculation of the carriers, which interpolates the bands to a far denser mesh, gave principal plasma energies of 0.149, 3.872 and 4.459 eV. Those are used from here on, along their own axes: 0.149 eV along (0.00, 0.00, 1.00), 3.872 eV along (0.02, 1.00, 0.00) and 4.459 eV along (1.00, -0.02, 0.00).

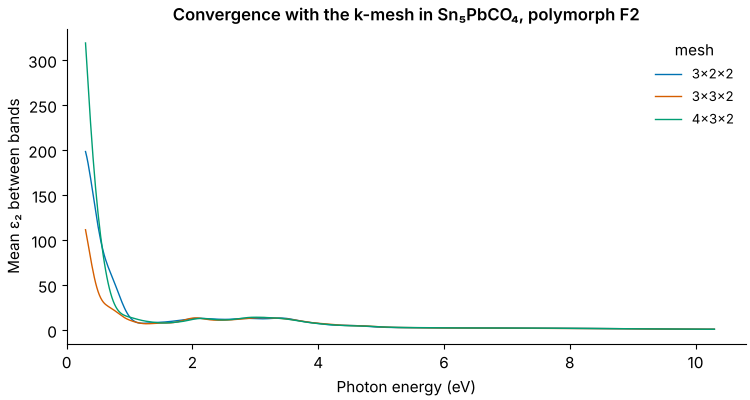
Ordering F2-1 (P1). The mean ε₂ of transitions between bands on each k-mesh, as calculated, with no shift and no further smoothing.

#### The spectrum

 These are rows of VASP's imaginary part, every 0.1 eV and then every 0.5, on the 4×3×2 mesh, which has only the transitions between bands.

```
  frequency dependent IMAGINARY DIELECTRIC FUNCTION (independent particle, no local field effects) density-density
     E(ev)      X         Y         Z
    0.100000  548.478141  356.523684    0.680119
    0.200000  724.824997  462.181171    0.838337
    0.300000  554.198022  402.946482    0.653222
    0.400000  298.402088  332.198980    0.506678
    0.500000  129.363216  257.905188    0.484474
    0.600000   57.621470  166.113848    0.501773
    0.700000   33.050147   89.088254    0.522173
    0.800000   22.899876   47.857093    0.572948
    0.900000   17.548538   33.006317    0.658152
    1.000000   14.506089   28.199119    0.785052
    1.100000   12.537418   24.079572    1.040514
    1.200000   11.423771   19.367573    1.537008
    1.300000   10.796148   15.572097    2.291986
    1.400000    9.875157   12.917426    3.157873
    1.500000    8.697389   11.578771    3.881698
    1.600000    7.948656   11.957478    4.374148
    1.700000    7.829713   12.954447    5.019870
    1.800000    8.071015   13.168353    6.656506
    1.900000    8.486366   13.201092    9.613310
    2.000000    8.951399   14.225415   12.594782
    2.100000    9.205484   15.611989   13.902275
    2.200000    9.103940   15.765375   13.641978
    2.300000    8.922783   14.291209   13.189967
    2.400000    8.924358   12.184161   13.485331
    2.500000    8.824448   10.444162   14.855833
    2.600000    8.223131    9.411411   17.403971
    2.700000    7.271554    9.037455   20.907844
    2.800000    6.459054    9.133229   24.515100
    2.900000    6.022939    9.318293   27.032378
    3.000000    5.881048    9.172677   28.050071
    3.100000    5.867887    8.634256   28.181906
    3.200000    5.837320    7.941465   28.106882
    3.300000    5.696218    7.244764   27.931421
    3.400000    5.419957    6.565621   27.322201
    3.500000    5.057952    5.958505   25.957573
    3.600000    4.719854    5.519582   23.688058
    3.700000    4.479677    5.254124   20.751234
    3.800000    4.327156    5.048584   17.792696
    3.900000    4.237703    4.813377   15.265637
    4.000000    4.204469    4.535988   13.207075
    4.100000    4.211810    4.219952   11.523858
    4.200000    4.230019    3.878314   10.109375
    4.300000    4.270561    3.557498    8.879122
    4.400000    4.464591    3.306803    7.772161
    4.500000    4.932925    3.134309    6.727702
    4.600000    5.514734    3.025204    5.775413
    4.700000    5.845200    2.967316    5.007045
    4.800000    5.733786    2.937065    4.424159
    4.900000    5.250530    2.905314    3.942863
    5.000000    4.593434    2.861468    3.519944
    5.100000    4.000176    2.817362    3.192751
    5.200000    3.584363    2.801430    2.981385
    5.300000    3.311113    2.833192    2.836998
    5.400000    3.139675    2.888996    2.721444
    5.500000    3.052522    2.918177    2.637864
    5.600000    3.006756    2.896146    2.565634
    5.700000    2.954258    2.843426    2.459749
    5.800000    2.898326    2.792903    2.324375
    5.900000    2.877683    2.749096    2.206071
    6.000000    2.892708    2.700205    2.124858
    6.100000    2.894009    2.654873    2.072070
    6.200000    2.853694    2.629504    2.043735
    6.300000    2.781385    2.620311    2.039714
    6.400000    2.672853    2.611585    2.053856
    6.500000    2.536052    2.607670    2.080030
    6.600000    2.416747    2.632268    2.095628
    6.700000    2.342054    2.681863    2.063239
    6.800000    2.293843    2.716851    1.988712
    6.900000    2.248693    2.712133    1.919599
    7.000000    2.211600    2.676208    1.881700
    7.100000    2.192481    2.622998    1.869508
    7.200000    2.181858    2.568260    1.871720
    7.300000    2.174849    2.540403    1.879236
    7.400000    2.186987    2.555933    1.889099
    7.500000    2.221104    2.580986    1.898125
    7.600000    2.243976    2.551188    1.902401
    7.700000    2.227212    2.450872    1.910162
    7.800000    2.177976    2.325179    1.929633
    7.900000    2.115042    2.211744    1.956813
    8.000000    2.051077    2.132759    1.980633
    8.100000    1.987488    2.107332    1.987071
    8.200000    1.910459    2.111701    1.969367
    8.300000    1.813759    2.087381    1.924982
    8.400000    1.721571    2.016327    1.848816
    8.500000    1.666950    1.945002    1.748663
    8.600000    1.649670    1.910192    1.643067
    8.700000    1.628179    1.885000    1.538592
    8.800000    1.568723    1.828616    1.433747
    8.900000    1.483610    1.743401    1.339626
    9.000000    1.400946    1.655565    1.271786
    9.100000    1.331948    1.578026    1.228225
    9.200000    1.280761    1.512601    1.196110
    9.300000    1.245388    1.456595    1.168461
    9.400000    1.212922    1.402826    1.142893
    9.500000    1.176976    1.347723    1.116958
    9.600000    1.144620    1.292762    1.093045
    9.700000    1.122204    1.241152    1.075102
    9.800000    1.103458    1.191492    1.059384
    9.900000    1.075967    1.136736    1.043944
   10.000000    1.040102    1.075992    1.034795
   10.100000    1.008226    1.021097    1.035562
   10.200000    0.984836    0.986161    1.043081
   10.300000    0.964696    0.970649    1.048776
   10.500000    0.937620    0.943945    1.020169
   11.000000    0.977813    0.861944    0.961911
   11.500000    0.912118    0.785927    0.853697
   12.000000    0.910013    0.754346    0.802251
   12.500000    0.866331    0.744237    0.788813
   13.000000    0.784355    0.689041    0.769926
   13.500000    0.752922    0.689808    0.683359
   14.000000    0.756759    0.669085    0.690668
   14.500000    0.750261    0.666226    0.655989
   15.000000    0.777103    0.663363    0.672731
   15.500000    0.699654    0.637254    0.639511
   16.000000    0.676445    0.618288    0.654738
   16.500000    0.612919    0.604884    0.658152
   17.000000    0.576494    0.611845    0.626799
   17.500000    0.553279    0.628046    0.641170
   18.000000    0.521171    0.615332    0.617266
   18.500000    0.526047    0.639859    0.627039
   19.000000    0.533952    0.630274    0.608638
   19.500000    0.550317    0.620793    0.605052
   20.000000    0.494249    0.565023    0.563457
   20.500000    0.438625    0.496535    0.503408
   21.000000    0.419779    0.462481    0.467950
   21.500000    0.397853    0.415757    0.426749
   22.000000    0.404942    0.416849    0.440246
```

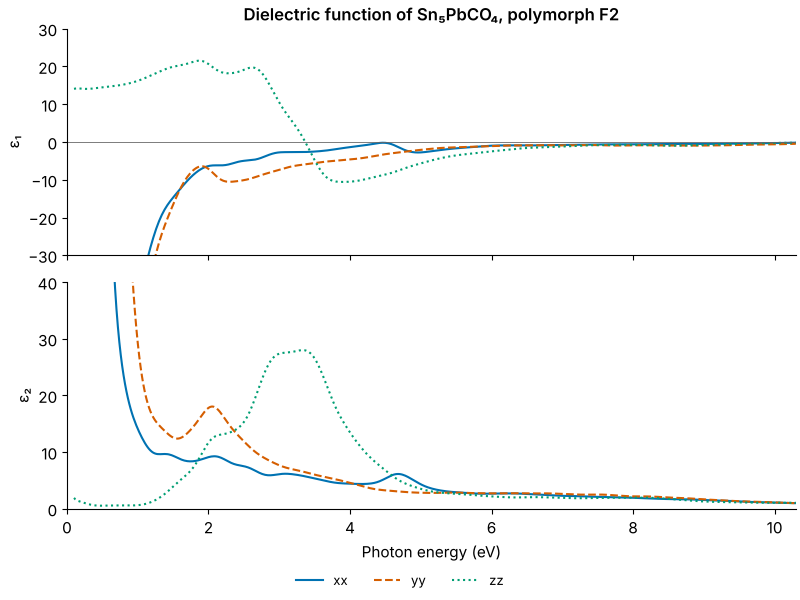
Ordering F2-1 (P1). The real (top) and imaginary (bottom) diagonal parts of the dielectric tensor from independent transitions in r²SCAN+rVV10, with the free electrons' term. It is drawn from 0.1 eV, with the scales cut.

The table gives the tensor that results, in the axes above, each value as a mean over 0.02 eV. The complex index is n + ik = √ε, the absorption coefficient is α = 4πk/λ, and the reflectance face on is |(√ε − 1)/(√ε + 1)|². In the table n, k and α are those of the mean of the tensor's diagonal, and R is the mean over its three principal polarisations.

| Energy (eV) | ε₁ xx | ε₁ yy | ε₁ zz | ε₂ xx | ε₂ yy | ε₂ zz | n | k | α (1/µm) | R (%) |
| --- | --- | --- | --- | --- | --- | --- | --- | --- | --- | --- |
| 0.2 | -191.79 | -109.08 | 14.12 | 579.26 | 499.28 | 1.20 | 11.764 | 15.297 | 31.01 | 71.4 |
| 0.3 | -198.06 | -103.00 | 14.06 | 410.64 | 334.24 | 0.82 | 9.238 | 13.454 | 40.91 | 70.7 |
| 0.4 | -223.39 | -96.44 | 14.22 | 254.89 | 238.82 | 0.58 | 6.777 | 12.157 | 49.29 | 70.7 |
| 0.5 | -194.89 | -94.04 | 14.46 | 130.97 | 182.68 | 0.53 | 4.877 | 10.737 | 54.41 | 71.1 |
| 0.6 | -143.17 | -94.61 | 14.68 | 63.31 | 139.32 | 0.56 | 3.621 | 9.353 | 56.88 | 71.5 |
| 0.7 | -100.73 | -92.23 | 14.90 | 35.20 | 102.97 | 0.58 | 2.819 | 8.204 | 58.20 | 71.8 |
| 0.8 | -73.13 | -86.12 | 15.20 | 23.55 | 71.75 | 0.57 | 2.198 | 7.270 | 58.94 | 72.1 |
| 0.9 | -55.14 | -74.32 | 15.61 | 17.63 | 46.08 | 0.57 | 1.678 | 6.385 | 58.24 | 72.3 |
| 1.0 | -42.81 | -59.00 | 16.18 | 14.12 | 29.33 | 0.63 | 1.334 | 5.507 | 55.81 | 72.3 |
| 1.1 | -33.80 | -45.06 | 16.90 | 11.63 | 20.65 | 0.82 | 1.175 | 4.694 | 52.34 | 71.9 |
| 1.2 | -26.60 | -34.36 | 17.72 | 10.06 | 16.60 | 1.23 | 1.170 | 3.973 | 48.32 | 70.9 |
| 1.3 | -21.03 | -26.73 | 18.56 | 9.63 | 14.76 | 1.88 | 1.296 | 3.378 | 44.51 | 69.1 |
| 1.4 | -17.28 | -21.22 | 19.34 | 9.65 | 13.51 | 2.79 | 1.478 | 2.928 | 41.55 | 67.0 |
| 1.5 | -14.71 | -16.59 | 19.91 | 9.34 | 12.56 | 3.91 | 1.675 | 2.570 | 39.07 | 64.9 |
| 1.6 | -12.45 | -12.46 | 20.28 | 8.76 | 12.47 | 5.02 | 1.916 | 2.284 | 37.03 | 62.2 |
| 1.7 | -10.30 | -9.28 | 20.72 | 8.40 | 13.32 | 6.10 | 2.198 | 2.110 | 36.35 | 59.1 |
| 1.8 | -8.47 | -7.26 | 21.31 | 8.41 | 14.69 | 7.54 | 2.474 | 2.064 | 37.66 | 56.6 |
| 1.9 | -7.12 | -6.43 | 21.47 | 8.70 | 16.38 | 9.61 | 2.693 | 2.147 | 41.35 | 55.2 |
| 2.0 | -6.37 | -7.14 | 20.63 | 9.10 | 17.80 | 11.67 | 2.779 | 2.313 | 46.89 | 55.0 |
| 2.1 | -6.19 | -8.86 | 19.26 | 9.25 | 17.85 | 12.80 | 2.718 | 2.447 | 52.07 | 55.6 |
| 2.2 | -6.18 | -10.19 | 18.36 | 8.87 | 16.45 | 13.13 | 2.598 | 2.467 | 55.02 | 56.3 |
| 2.3 | -5.88 | -10.55 | 18.18 | 8.21 | 14.68 | 13.44 | 2.521 | 2.402 | 56.00 | 56.5 |
| 2.4 | -5.35 | -10.39 | 18.45 | 7.75 | 13.20 | 14.08 | 2.511 | 2.324 | 56.54 | 56.3 |
| 2.5 | -4.99 | -10.11 | 19.11 | 7.50 | 11.90 | 15.30 | 2.547 | 2.270 | 57.53 | 56.3 |
| 2.6 | -4.82 | -9.67 | 19.69 | 7.09 | 10.68 | 17.62 | 2.613 | 2.257 | 59.49 | 56.8 |
| 2.7 | -4.48 | -9.07 | 19.20 | 6.46 | 9.67 | 20.93 | 2.682 | 2.303 | 63.03 | 57.0 |
| 2.8 | -3.81 | -8.46 | 17.11 | 5.98 | 8.89 | 24.22 | 2.715 | 2.400 | 68.10 | 56.5 |
| 2.9 | -3.12 | -7.91 | 13.85 | 5.92 | 8.24 | 26.44 | 2.693 | 2.513 | 73.85 | 55.6 |
| 3.0 | -2.76 | -7.36 | 10.44 | 6.10 | 7.67 | 27.36 | 2.628 | 2.608 | 79.30 | 55.0 |
| 3.1 | -2.69 | -6.83 | 7.54 | 6.17 | 7.24 | 27.56 | 2.550 | 2.677 | 84.11 | 54.8 |
| 3.2 | -2.70 | -6.39 | 4.99 | 6.07 | 6.94 | 27.71 | 2.478 | 2.739 | 88.84 | 54.8 |
| 3.3 | -2.68 | -6.09 | 2.22 | 5.88 | 6.66 | 27.97 | 2.397 | 2.816 | 94.19 | 55.0 |
| 3.4 | -2.64 | -5.84 | -1.15 | 5.63 | 6.34 | 27.80 | 2.283 | 2.902 | 100.01 | 55.4 |
| 3.5 | -2.54 | -5.57 | -4.81 | 5.34 | 6.01 | 26.53 | 2.126 | 2.971 | 105.39 | 55.7 |
| 3.6 | -2.39 | -5.32 | -7.93 | 5.06 | 5.74 | 24.00 | 1.937 | 2.994 | 109.25 | 55.8 |
| 3.7 | -2.18 | -5.13 | -9.80 | 4.79 | 5.48 | 20.80 | 1.749 | 2.960 | 111.00 | 55.7 |
| 3.8 | -1.90 | -4.96 | -10.48 | 4.58 | 5.19 | 17.82 | 1.594 | 2.885 | 111.10 | 55.3 |
| 3.9 | -1.62 | -4.80 | -10.58 | 4.47 | 4.89 | 15.44 | 1.476 | 2.800 | 110.70 | 54.8 |
| 4.0 | -1.38 | -4.62 | -10.51 | 4.42 | 4.57 | 13.46 | 1.376 | 2.720 | 110.27 | 54.4 |
| 4.1 | -1.15 | -4.44 | -10.31 | 4.38 | 4.24 | 11.71 | 1.285 | 2.636 | 109.54 | 54.1 |
| 4.2 | -0.89 | -4.20 | -9.94 | 4.37 | 3.89 | 10.17 | 1.208 | 2.543 | 108.27 | 53.6 |
| 4.3 | -0.59 | -3.88 | -9.49 | 4.46 | 3.58 | 8.88 | 1.153 | 2.446 | 106.61 | 52.9 |
| 4.4 | -0.30 | -3.54 | -9.05 | 4.76 | 3.37 | 7.79 | 1.126 | 2.358 | 105.16 | 52.2 |
| 4.5 | -0.23 | -3.23 | -8.62 | 5.34 | 3.24 | 6.77 | 1.115 | 2.296 | 104.72 | 52.3 |
| 4.6 | -0.67 | -2.98 | -8.11 | 5.95 | 3.13 | 5.79 | 1.095 | 2.263 | 105.50 | 53.1 |
| 4.7 | -1.52 | -2.75 | -7.47 | 6.12 | 3.03 | 4.96 | 1.050 | 2.239 | 106.66 | 54.1 |
| 4.8 | -2.31 | -2.52 | -6.80 | 5.72 | 2.93 | 4.35 | 0.985 | 2.201 | 107.09 | 54.6 |
| 4.9 | -2.72 | -2.29 | -6.21 | 5.02 | 2.86 | 3.90 | 0.917 | 2.141 | 106.31 | 54.6 |
| 5.0 | -2.77 | -2.08 | -5.67 | 4.32 | 2.82 | 3.51 | 0.861 | 2.061 | 104.45 | 54.0 |
| 5.1 | -2.58 | -1.89 | -5.15 | 3.78 | 2.80 | 3.19 | 0.825 | 1.972 | 101.93 | 52.9 |
| 5.2 | -2.33 | -1.72 | -4.65 | 3.42 | 2.79 | 2.96 | 0.811 | 1.886 | 99.40 | 51.3 |
| 5.3 | -2.09 | -1.57 | -4.22 | 3.18 | 2.82 | 2.82 | 0.811 | 1.812 | 97.33 | 49.6 |
| 5.4 | -1.87 | -1.48 | -3.85 | 3.02 | 2.86 | 2.71 | 0.817 | 1.752 | 95.86 | 48.0 |
| 5.5 | -1.68 | -1.43 | -3.55 | 2.91 | 2.85 | 2.64 | 0.823 | 1.702 | 94.89 | 46.6 |
| 5.6 | -1.53 | -1.38 | -3.31 | 2.82 | 2.81 | 2.57 | 0.824 | 1.659 | 94.14 | 45.4 |
| 5.7 | -1.38 | -1.30 | -3.11 | 2.74 | 2.77 | 2.47 | 0.823 | 1.615 | 93.28 | 44.3 |
| 5.8 | -1.24 | -1.21 | -2.90 | 2.67 | 2.74 | 2.35 | 0.824 | 1.569 | 92.24 | 43.0 |
| 5.9 | -1.09 | -1.13 | -2.68 | 2.65 | 2.73 | 2.25 | 0.833 | 1.526 | 91.26 | 41.7 |
| 6.0 | -0.98 | -1.06 | -2.48 | 2.67 | 2.71 | 2.17 | 0.845 | 1.491 | 90.64 | 40.5 |
| 6.1 | -0.92 | -1.00 | -2.29 | 2.69 | 2.71 | 2.10 | 0.856 | 1.462 | 90.36 | 39.4 |
| 6.2 | -0.90 | -0.95 | -2.10 | 2.70 | 2.73 | 2.04 | 0.866 | 1.437 | 90.29 | 38.5 |
| 6.3 | -0.90 | -0.92 | -1.91 | 2.70 | 2.73 | 2.00 | 0.874 | 1.417 | 90.47 | 37.7 |
| 6.4 | -0.92 | -0.91 | -1.73 | 2.67 | 2.72 | 2.00 | 0.879 | 1.400 | 90.80 | 36.9 |
| 6.5 | -0.93 | -0.88 | -1.59 | 2.60 | 2.69 | 2.03 | 0.882 | 1.383 | 91.10 | 36.1 |
| 6.6 | -0.91 | -0.84 | -1.51 | 2.53 | 2.69 | 2.05 | 0.885 | 1.368 | 91.50 | 35.4 |
| 6.7 | -0.88 | -0.83 | -1.45 | 2.47 | 2.71 | 2.03 | 0.886 | 1.357 | 92.16 | 35.0 |
| 6.8 | -0.87 | -0.86 | -1.39 | 2.42 | 2.71 | 1.99 | 0.880 | 1.347 | 92.85 | 34.8 |
| 6.9 | -0.84 | -0.90 | -1.31 | 2.34 | 2.67 | 1.94 | 0.870 | 1.332 | 93.17 | 34.5 |
| 7.0 | -0.80 | -0.90 | -1.22 | 2.28 | 2.61 | 1.90 | 0.863 | 1.311 | 93.04 | 34.0 |
| 7.1 | -0.75 | -0.89 | -1.13 | 2.25 | 2.55 | 1.87 | 0.861 | 1.290 | 92.80 | 33.2 |
| 7.2 | -0.73 | -0.86 | -1.03 | 2.23 | 2.50 | 1.85 | 0.863 | 1.271 | 92.76 | 32.5 |
| 7.3 | -0.72 | -0.82 | -0.94 | 2.18 | 2.48 | 1.86 | 0.866 | 1.256 | 92.92 | 31.8 |
| 7.4 | -0.70 | -0.81 | -0.87 | 2.13 | 2.49 | 1.88 | 0.871 | 1.244 | 93.33 | 31.2 |
| 7.5 | -0.66 | -0.83 | -0.82 | 2.09 | 2.50 | 1.91 | 0.875 | 1.240 | 94.25 | 30.9 |
| 7.6 | -0.64 | -0.89 | -0.79 | 2.07 | 2.48 | 1.93 | 0.871 | 1.239 | 95.43 | 30.8 |
| 7.7 | -0.63 | -0.94 | -0.77 | 2.04 | 2.41 | 1.94 | 0.862 | 1.234 | 96.34 | 30.9 |
| 7.8 | -0.62 | -0.95 | -0.76 | 2.01 | 2.31 | 1.95 | 0.852 | 1.226 | 96.93 | 30.9 |
| 7.9 | -0.61 | -0.93 | -0.76 | 1.97 | 2.23 | 1.95 | 0.844 | 1.216 | 97.38 | 30.8 |
| 8.0 | -0.62 | -0.89 | -0.76 | 1.94 | 2.18 | 1.96 | 0.839 | 1.208 | 97.92 | 30.6 |
| 8.1 | -0.61 | -0.86 | -0.79 | 1.89 | 2.17 | 1.96 | 0.834 | 1.203 | 98.77 | 30.6 |
| 8.2 | -0.60 | -0.87 | -0.83 | 1.83 | 2.17 | 1.95 | 0.825 | 1.203 | 99.98 | 30.9 |
| 8.3 | -0.58 | -0.92 | -0.88 | 1.78 | 2.13 | 1.91 | 0.808 | 1.202 | 101.14 | 31.4 |
| 8.4 | -0.56 | -0.95 | -0.93 | 1.74 | 2.06 | 1.84 | 0.786 | 1.195 | 101.75 | 31.9 |
| 8.5 | -0.53 | -0.94 | -0.95 | 1.70 | 1.98 | 1.74 | 0.766 | 1.181 | 101.73 | 32.1 |
| 8.6 | -0.50 | -0.93 | -0.96 | 1.68 | 1.93 | 1.64 | 0.751 | 1.166 | 101.66 | 32.2 |
| 8.7 | -0.49 | -0.94 | -0.94 | 1.67 | 1.89 | 1.53 | 0.735 | 1.155 | 101.82 | 32.4 |
| 8.8 | -0.51 | -0.97 | -0.90 | 1.65 | 1.82 | 1.43 | 0.715 | 1.141 | 101.76 | 32.8 |
| 8.9 | -0.52 | -0.97 | -0.83 | 1.60 | 1.73 | 1.34 | 0.695 | 1.121 | 101.12 | 32.9 |
| 9.0 | -0.52 | -0.94 | -0.76 | 1.54 | 1.65 | 1.28 | 0.679 | 1.097 | 100.09 | 32.6 |
| 9.1 | -0.51 | -0.91 | -0.69 | 1.49 | 1.58 | 1.23 | 0.668 | 1.073 | 99.00 | 32.2 |
| 9.2 | -0.49 | -0.89 | -0.63 | 1.45 | 1.52 | 1.20 | 0.660 | 1.052 | 98.09 | 31.7 |
| 9.3 | -0.48 | -0.88 | -0.58 | 1.41 | 1.46 | 1.17 | 0.651 | 1.033 | 97.39 | 31.4 |
| 9.4 | -0.48 | -0.84 | -0.53 | 1.36 | 1.38 | 1.15 | 0.640 | 1.013 | 96.55 | 31.1 |
| 9.5 | -0.47 | -0.80 | -0.48 | 1.29 | 1.32 | 1.12 | 0.628 | 0.988 | 95.18 | 30.7 |
| 9.6 | -0.43 | -0.74 | -0.44 | 1.23 | 1.27 | 1.10 | 0.624 | 0.961 | 93.55 | 29.9 |
| 9.7 | -0.38 | -0.71 | -0.39 | 1.19 | 1.24 | 1.08 | 0.624 | 0.938 | 92.27 | 29.0 |
| 9.8 | -0.35 | -0.69 | -0.35 | 1.16 | 1.21 | 1.06 | 0.622 | 0.920 | 91.41 | 28.4 |
| 9.9 | -0.33 | -0.67 | -0.30 | 1.13 | 1.16 | 1.05 | 0.618 | 0.902 | 90.50 | 27.9 |
| 10.0 | -0.30 | -0.63 | -0.27 | 1.09 | 1.10 | 1.05 | 0.614 | 0.881 | 89.27 | 27.4 |
| 10.1 | -0.26 | -0.59 | -0.24 | 1.05 | 1.05 | 1.05 | 0.612 | 0.859 | 87.89 | 26.7 |
| 10.2 | -0.23 | -0.53 | -0.22 | 1.02 | 1.01 | 1.05 | 0.613 | 0.838 | 86.60 | 25.9 |
| 10.5 | -0.08 | -0.40 | -0.18 | 0.93 | 0.94 | 1.01 | 0.619 | 0.777 | 82.67 | 23.3 |
| 11.0 | 0.05 | -0.24 | -0.08 | 0.96 | 0.86 | 0.95 | 0.647 | 0.713 | 79.52 | 20.0 |
| 11.5 | 0.10 | -0.11 | 0.00 | 0.91 | 0.79 | 0.85 | 0.651 | 0.653 | 76.06 | 17.6 |
| 12.0 | 0.21 | 0.02 | 0.12 | 0.85 | 0.75 | 0.79 | 0.679 | 0.586 | 71.25 | 14.3 |
| 12.5 | 0.22 | 0.12 | 0.20 | 0.84 | 0.73 | 0.80 | 0.704 | 0.562 | 71.23 | 12.6 |
| 13.0 | 0.28 | 0.19 | 0.22 | 0.78 | 0.70 | 0.77 | 0.713 | 0.527 | 69.47 | 11.3 |
| 13.5 | 0.35 | 0.25 | 0.28 | 0.74 | 0.69 | 0.69 | 0.728 | 0.486 | 66.47 | 9.7 |
| 14.0 | 0.41 | 0.31 | 0.36 | 0.75 | 0.67 | 0.69 | 0.758 | 0.464 | 65.87 | 8.3 |
| 14.5 | 0.42 | 0.36 | 0.42 | 0.77 | 0.66 | 0.66 | 0.775 | 0.450 | 66.16 | 7.6 |
| 15.0 | 0.41 | 0.40 | 0.44 | 0.79 | 0.66 | 0.66 | 0.786 | 0.448 | 68.07 | 7.3 |
| 15.5 | 0.38 | 0.42 | 0.48 | 0.71 | 0.64 | 0.64 | 0.781 | 0.427 | 67.04 | 6.9 |
| 16.0 | 0.39 | 0.45 | 0.50 | 0.68 | 0.63 | 0.65 | 0.786 | 0.415 | 67.33 | 6.5 |
| 16.5 | 0.40 | 0.48 | 0.52 | 0.61 | 0.60 | 0.65 | 0.789 | 0.392 | 65.62 | 6.0 |
| 17.0 | 0.44 | 0.51 | 0.52 | 0.58 | 0.61 | 0.63 | 0.796 | 0.381 | 65.59 | 5.6 |
| 17.5 | 0.48 | 0.53 | 0.54 | 0.55 | 0.62 | 0.64 | 0.809 | 0.372 | 66.04 | 5.2 |
| 18.0 | 0.51 | 0.54 | 0.55 | 0.53 | 0.62 | 0.63 | 0.814 | 0.365 | 66.53 | 4.9 |
| 18.5 | 0.54 | 0.53 | 0.54 | 0.53 | 0.64 | 0.62 | 0.819 | 0.366 | 68.57 | 4.8 |
| 19.0 | 0.54 | 0.49 | 0.53 | 0.53 | 0.63 | 0.61 | 0.809 | 0.364 | 70.15 | 5.0 |
| 19.5 | 0.52 | 0.46 | 0.50 | 0.54 | 0.62 | 0.60 | 0.793 | 0.371 | 73.23 | 5.4 |
| 20.0 | 0.50 | 0.43 | 0.49 | 0.50 | 0.57 | 0.57 | 0.774 | 0.351 | 71.15 | 5.4 |
| 20.5 | 0.52 | 0.43 | 0.48 | 0.44 | 0.50 | 0.51 | 0.760 | 0.318 | 66.15 | 5.0 |
| 21.0 | 0.54 | 0.46 | 0.50 | 0.42 | 0.46 | 0.47 | 0.766 | 0.293 | 62.30 | 4.4 |
| 21.5 | 0.56 | 0.48 | 0.53 | 0.40 | 0.41 | 0.42 | 0.771 | 0.267 | 58.28 | 3.9 |
| 22.0 | 0.61 | 0.53 | 0.57 | 0.39 | 0.41 | 0.43 | 0.797 | 0.259 | 57.75 | 3.3 |

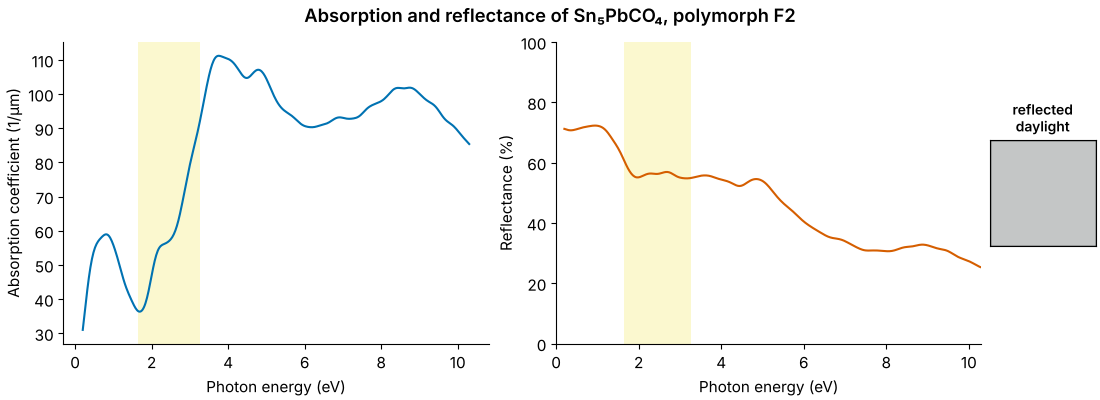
Ordering F2-1 (P1). The absorption coefficient of the mean permittivity (left), and the reflectance face on as a mean over polarisations, smoothed by 0.05 eV (middle). Yellow marks the visible range. The square is the colour of reflected daylight.

Reflected daylight has the CIELAB coordinates L* 80, a* -1, b* 0, which is light grey.

These are the most prominent peaks of the mean ε₂ between bands below 10 eV, after smoothing by 0.1 eV.

| Energy (eV) | ε₂ |
| --- | --- |
| 3.08 | 13.59 |

#### Energy loss and films

A fast electron loses energy in proportion to −Im(1/ε), which peaks at a plasmon, where ε₁ passes through zero. A peak at which ε₁ stays far from zero comes from transitions between bands, and the main plasmon can lie above the range shown. Local fields, which are left out, move such peaks.

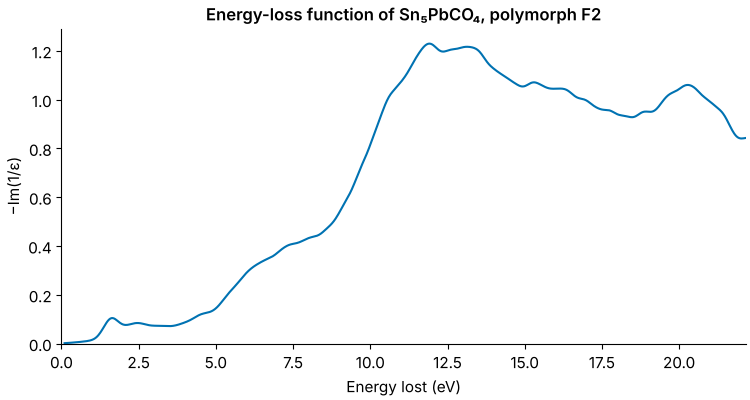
Ordering F2-1 (P1). The loss function of the mean permittivity, as fast electrons would see it at small angles, smoothed by 0.1 eV.

| Peak (eV) | −Im(1/ε) | ε₁ there | ε₂ there |
| --- | --- | --- | --- |
| 11.92 | 1.23 | 0.10 | 0.80 |
| 20.28 | 1.06 | 0.47 | 0.51 |

A free-standing film of thickness d passes the share |(1 − r²) e^(iδ) / (1 − r² e^(2iδ))|² of the light, with r = (√ε − 1)/(√ε + 1) and δ = 2π √ε d/λ. The table gives it in %, for the mean permittivity.

| Wavelength (nm) | 5 nm | 20 nm | 50 nm |
| --- | --- | --- | --- |
| 193 | 67.6 | 21.0 | 1.5 |
| 248 | 62.7 | 14.9 | 0.7 |
| 355 | 39.8 | 6.8 | 0.3 |
| 405 | 42.5 | 9.4 | 0.9 |
| 486 | 52.8 | 15.8 | 3.1 |
| 589 | 54.5 | 17.0 | 3.8 |
| 656 | 61.6 | 22.9 | 6.7 |
| 1064 | 72.7 | 26.7 | 5.0 |
| 1550 | 49.8 | 9.9 | 1.2 |
| 2500 | 31.8 | 4.9 | 0.6 |

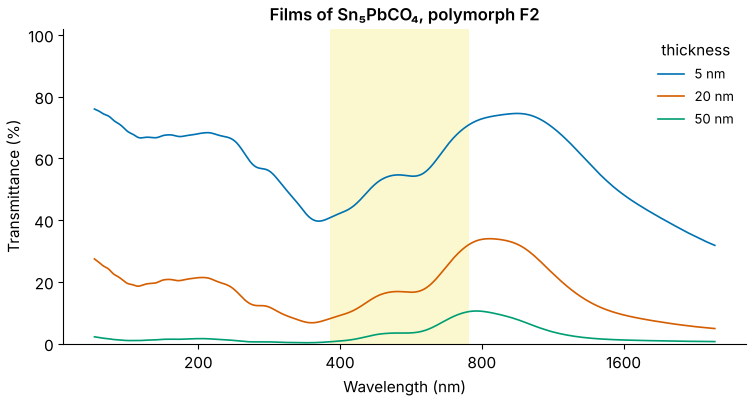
Ordering F2-1 (P1). The transmittance of free-standing films of fine grains. Yellow marks the visible range.

#### Error bars

Each value was found again on each mesh alone. Its error bar is their standard deviation. The meshes are close to each other, and all have the same count along a₃, so that covers only part of the sampling's error, and not the smearing, the functional or the assumed damping. Every mesh has the carriers' plasma energies, whose own error is left out.

|  | Value | 3×2×2 | 3×3×2 | 4×3×2 | ± |
| --- | --- | --- | --- | --- | --- |
| Plasma edge along x, where ε₁ first rises through zero (eV) | 10.70 | 10.63 | 4.28 | 11.44 | 3.92 |
| Plasma edge along y, where ε₁ first rises through zero (eV) | 11.92 | 12.34 | 1.74 | 12.08 | 6.04 |
| Reflectance at 193 nm (%) | 36.7 | 36.9 | 33.9 | 39.5 | 2.8 |
| Reflectance at 450 nm (%) | 56.8 | 58.2 | 50.7 | 59.7 | 4.8 |
| Reflectance at 589 nm (%) | 55.7 | 56.5 | 51.8 | 58.4 | 3.4 |
| Reflectance at 1550 nm (%) | 72.1 | 72.0 | 68.8 | 74.2 | 2.7 |

### Means over the orderings

The weights are scaled to add to one: 0.608 and 0.392. The spread is the weighted standard deviation, and the error bar is the weighted mean of the orderings' own.

|  | F2-15 (P1) | F2-1 (P1) | Weighted mean | Spread |
| --- | --- | --- | --- | --- |
| Plasma energy of the free electrons, as a root mean square (eV) | 3.79 | 3.41 | 3.64 | 0.19 |
| Greatest principal plasma energy (eV) | 5.67 | 4.46 | 5.20 | 0.59 |
| Plasma edge along x, where ε₁ first rises through zero (eV) | 11.49 | 10.70 | 11.18 ± 4.27 | 0.39 |
| Reflectance at 193 nm (%) | 37.9 | 36.7 | 37.4 ± 4.1 | 0.6 |
| Reflectance at 450 nm (%) | 59.7 | 56.8 | 58.6 ± 6.6 | 1.4 |
| Reflectance at 589 nm (%) | 58.1 | 55.7 | 57.2 ± 5.5 | 1.2 |
| Reflectance at 1550 nm (%) | 72.4 | 72.1 | 72.3 ± 3.8 | 0.2 |

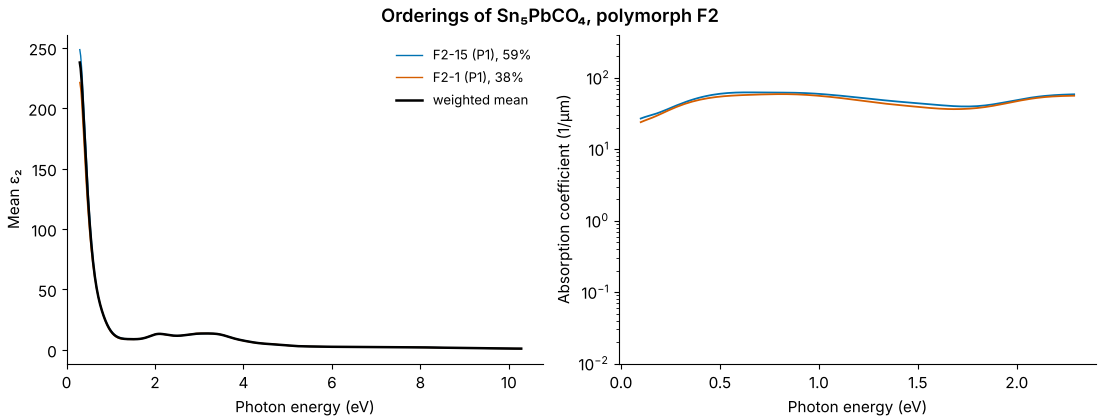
The mean ε₂ of each ordering, with the weight that it stands for at 300 K, and their weighted mean, smoothed by 0.05 eV (left), and each one's absorption near its edge (right). Any shift is each ordering's own.

### Limits

The means and the spread mix two methods: the principal plasma energies are BoltzTraP2's in F2-1 (P1) (0.149, 3.872 and 4.459 eV, from a separate interpolation of the bands), and VASP's rougher ones in F2-15 (P1).

Plasma edge along y, where ε₁ first rises through zero (eV), by ordering: 0.14, 11.92; no mean, as edges so far apart may be different crossings.

The filling is smeared by 0.2 eV, which lowers the plasma energy of a band not much wider than that. The error bars don't cover it.

Along an axis with only two k-points symmetry can cancel the velocity, so VASP's plasma energy along it is probably too low, and a value near zero isn't a result.

n, k, α, the loss function and the films use the plain mean of ε, which is rough wherever ε₁ has unlike signs along the axes.





Further known sources of error: the limited number of empty bands.

## Fermi surface and conduction of Sn5PbCO4 (F2)

The bands are VASP's, in r²SCAN, with a Hubbard U where the polymorph has one.

The values are those of state F2-1, which stands for 38% of the polymorph at 300 K. The other orderings are left out.

The cell, in Å, is the one relaxed in r²SCAN+rVV10, with 44 atoms. Tensors are in its Cartesian frame.

```
    7.7201     0.0014    -0.0071
    0.0084     8.5663    -0.0056
    2.5314     2.1292    14.0834
```

The density was found in r²SCAN without spin polarisation or U, in VASP, with plane waves to 500 eV on a 4×4×3 mesh. The levels were then calculated on a 10×8×6 mesh, at 244 distinct points, and BoltzTraP2's Fourier series carried them to a 63×63×35 one. All that took 21273 s on 16 CPUs (AMD EPYC). These are the levels of the 8 bands that come nearest to the Fermi level, in eV from VASP's value of it, at the 120 points where one is nearest.

| k | Band 225 | Band 226 | Band 227 | Band 228 | Band 229 | Band 230 | Band 231 | Band 232 |
| --- | --- | --- | --- | --- | --- | --- | --- | --- |
| (0.4, 0.25, 0) | −0.870 | −0.800 | −0.473 | −0.246 | −0.154 | 0.000 | 0.473 | 0.949 |
| (−0.4, 0.25, 0.5) | −0.932 | −0.801 | −0.512 | −0.252 | −0.134 | 0.001 | 0.492 | 0.952 |
| (0.4, −0.25, 0.167) | −0.904 | −0.784 | −0.488 | −0.265 | −0.133 | −0.003 | 0.508 | 0.962 |
| (0, 0.5, 0.333) | −0.347 | −0.241 | 0.003 | 0.017 | 0.048 | 0.121 | 0.313 | 0.431 |
| (−0.4, −0.25, 0.333) | −0.861 | −0.842 | −0.470 | −0.290 | −0.152 | −0.005 | 0.488 | 0.935 |
| (−0.3, 0.5, 0.167) | −0.952 | −0.861 | −0.776 | −0.716 | 0.006 | 0.053 | 0.857 | 1.026 |
| (0, 0.5, 0.5) | −0.348 | −0.242 | 0.006 | 0.028 | 0.044 | 0.115 | 0.309 | 0.398 |
| (−0.4, 0.25, 0) | −0.913 | −0.766 | −0.465 | −0.281 | −0.145 | 0.007 | 0.516 | 0.965 |
| (−0.3, 0.5, 0.333) | −0.960 | −0.862 | −0.779 | −0.714 | 0.007 | 0.063 | 0.850 | 1.034 |
| (0.3, 0.5, 0) | −0.949 | −0.860 | −0.771 | −0.716 | 0.008 | 0.047 | 0.850 | 1.009 |
| (0.4, −0.25, 0.333) | −0.911 | −0.803 | −0.509 | −0.252 | −0.128 | −0.008 | 0.496 | 0.954 |
| (0.4, 0.25, 0.5) | −0.883 | −0.850 | −0.451 | −0.276 | −0.151 | 0.008 | 0.484 | 0.940 |
| (0.3, 0.25, 0.167) | −1.011 | −0.666 | −0.262 | −0.009 | 0.090 | 0.615 | 0.693 | 0.802 |
| (−0.4, −0.25, 0.167) | −0.856 | −0.812 | −0.483 | −0.274 | −0.154 | −0.009 | 0.483 | 0.938 |
| (0.3, 0.5, 0.5) | −0.965 | −0.862 | −0.772 | −0.713 | 0.010 | 0.066 | 0.833 | 1.020 |
| (0.3, 0.5, 0.167) | −0.956 | −0.861 | −0.766 | −0.715 | 0.012 | 0.049 | 0.837 | 0.992 |
| (−0.4, 0.25, 0.333) | −0.941 | −0.780 | −0.494 | −0.265 | −0.144 | 0.012 | 0.501 | 0.952 |
| (0.3, 0.5, 0.333) | −0.966 | −0.861 | −0.764 | −0.715 | 0.013 | 0.058 | 0.827 | 0.995 |
| (−0.4, 0.25, 0.167) | −0.930 | −0.764 | −0.468 | −0.283 | −0.149 | 0.014 | 0.513 | 0.958 |
| (0.4, 0.25, 0.167) | −0.880 | −0.819 | −0.456 | −0.230 | −0.153 | 0.015 | 0.469 | 0.956 |
| (0.3, 0.25, 0.333) | −1.028 | −0.693 | −0.259 | −0.016 | 0.097 | 0.614 | 0.691 | 0.799 |
| (0.4, 0.25, 0.333) | −0.878 | −0.849 | −0.446 | −0.244 | −0.153 | 0.019 | 0.475 | 0.951 |
| (0.3, 0.25, 0) | −0.994 | −0.670 | −0.268 | −0.020 | 0.088 | 0.613 | 0.685 | 0.801 |
| (0.5, 0, 0) | −0.988 | −0.858 | −0.313 | −0.254 | −0.022 | 0.026 | 0.109 | 0.134 |
| (−0.4, 0.125, 0) | −0.914 | −0.785 | −0.609 | −0.326 | −0.022 | 0.188 | 0.318 | 0.526 |
| (0.4, −0.125, 0.167) | −0.918 | −0.804 | −0.607 | −0.328 | −0.023 | 0.186 | 0.318 | 0.518 |
| (0.5, 0, 0.167) | −1.001 | −0.871 | −0.315 | −0.257 | −0.024 | 0.027 | 0.108 | 0.133 |
| (−0.4, 0.125, 0.167) | −0.919 | −0.780 | −0.639 | −0.327 | −0.024 | 0.194 | 0.321 | 0.522 |
| (0, 0.5, 0.167) | −0.346 | −0.238 | −0.025 | 0.025 | 0.055 | 0.128 | 0.328 | 0.487 |
| (0.3, −0.25, 0.333) | −0.996 | −0.749 | −0.274 | −0.025 | 0.110 | 0.623 | 0.692 | 0.780 |
| (0.5, 0, 0.333) | −1.020 | −0.909 | −0.318 | −0.264 | −0.026 | 0.028 | 0.104 | 0.131 |
| (0.3, 0.375, 0.333) | −0.961 | −0.754 | −0.557 | −0.154 | −0.026 | 0.298 | 0.559 | 0.987 |
| (0.3, −0.25, 0.167) | −0.994 | −0.705 | −0.269 | −0.027 | 0.116 | 0.621 | 0.698 | 0.779 |
| (−0.4, 0.125, 0.333) | −0.928 | −0.798 | −0.667 | −0.328 | −0.027 | 0.199 | 0.323 | 0.511 |
| (0.4, −0.125, 0.333) | −0.924 | −0.825 | −0.636 | −0.328 | −0.027 | 0.190 | 0.320 | 0.506 |
| (0.5, 0, 0.5) | −1.024 | −0.936 | −0.320 | −0.268 | −0.027 | 0.028 | 0.101 | 0.130 |
| (0.3, 0.375, 0.5) | −0.969 | −0.756 | −0.591 | −0.151 | −0.027 | 0.297 | 0.573 | 0.975 |
| (0.3, 0.375, 0.167) | −0.946 | −0.756 | −0.556 | −0.160 | −0.028 | 0.295 | 0.547 | 1.032 |
| (−0.3, −0.375, 0.333) | −0.955 | −0.762 | −0.623 | −0.154 | −0.028 | 0.291 | 0.575 | 1.001 |
| (0.3, 0.375, 0) | −0.934 | −0.761 | −0.586 | −0.163 | −0.029 | 0.290 | 0.549 | 1.057 |
| (0, 0.5, 0) | −0.346 | −0.236 | −0.039 | 0.029 | 0.060 | 0.131 | 0.336 | 0.512 |
| (−0.3, −0.375, 0.167) | −0.936 | −0.766 | −0.619 | −0.161 | −0.029 | 0.288 | 0.563 | 1.041 |
| (0, 0, 0.5) | −0.565 | 0.029 | 0.078 | 0.688 | 0.748 | 0.779 | 0.858 | 0.880 |
| (−0.4, 0.125, 0.5) | −0.930 | −0.825 | −0.665 | −0.328 | −0.029 | 0.197 | 0.323 | 0.502 |
| (0, 0.125, 0) | −0.525 | −0.130 | −0.066 | −0.032 | 0.741 | 0.913 | 1.025 | 1.144 |
| (0, 0.125, 0.167) | −0.525 | −0.126 | −0.068 | −0.032 | 0.714 | 0.881 | 1.040 | 1.158 |
| (0, 0, 0.333) | −0.563 | 0.033 | 0.094 | 0.691 | 0.748 | 0.782 | 0.850 | 0.895 |
| (0.3, 0.25, 0.5) | −1.033 | −0.727 | −0.261 | −0.033 | 0.102 | 0.611 | 0.685 | 0.795 |
| (−0.3, 0.25, 0.5) | −0.983 | −0.779 | −0.274 | −0.033 | 0.107 | 0.618 | 0.701 | 0.779 |
| (0, 0, 0) | −0.540 | 0.034 | 0.162 | 0.716 | 0.747 | 0.800 | 0.831 | 0.922 |
| (0, −0.125, 0.167) | −0.526 | −0.187 | −0.064 | −0.034 | 0.735 | 0.940 | 0.991 | 1.147 |
| (0, 0.125, 0.333) | −0.526 | −0.178 | −0.067 | −0.034 | 0.680 | 0.878 | 1.032 | 1.166 |
| (0, 0, 0.167) | −0.553 | 0.035 | 0.137 | 0.705 | 0.748 | 0.790 | 0.844 | 0.910 |
| (−0.3, 0, 0.167) | −0.799 | −0.648 | −0.594 | −0.516 | −0.194 | −0.035 | 0.417 | 1.058 |
| (0.5, −0.125, 0.333) | −0.872 | −0.763 | −0.474 | −0.416 | −0.062 | −0.035 | 0.445 | 0.522 |
| (0.5, 0.125, 0.5) | −0.868 | −0.805 | −0.470 | −0.413 | −0.057 | −0.036 | 0.444 | 0.521 |
| (−0.3, −0.25, 0.167) | −0.988 | −0.707 | −0.271 | −0.037 | 0.095 | 0.609 | 0.675 | 0.796 |
| (0.5, −0.125, 0.167) | −0.868 | −0.701 | −0.473 | −0.419 | −0.064 | −0.037 | 0.444 | 0.527 |
| (0, −0.125, 0.333) | −0.527 | −0.240 | −0.062 | −0.037 | 0.704 | 0.932 | 0.983 | 1.161 |
| (0, 0.125, 0.5) | −0.527 | −0.234 | −0.064 | −0.037 | 0.676 | 0.899 | 1.011 | 1.164 |
| (−0.3, 0.25, 0) | −0.984 | −0.688 | −0.265 | −0.038 | 0.119 | 0.614 | 0.712 | 0.778 |
| (0.5, 0.125, 0) | −0.869 | −0.675 | −0.471 | −0.416 | −0.061 | −0.040 | 0.442 | 0.530 |
| (−0.4, −0.125, 0.167) | −0.842 | −0.788 | −0.636 | −0.323 | −0.040 | 0.201 | 0.292 | 0.498 |
| (−0.4, −0.125, 0.333) | −0.848 | −0.813 | −0.653 | −0.321 | −0.040 | 0.192 | 0.291 | 0.501 |
| (0.3, 0, 0) | −0.791 | −0.653 | −0.592 | −0.511 | −0.183 | −0.041 | 0.459 | 1.061 |
| (−0.3, 0, 0.333) | −0.800 | −0.643 | −0.594 | −0.520 | −0.202 | −0.041 | 0.386 | 1.036 |
| (0.5, 0.125, 0.333) | −0.889 | −0.757 | −0.467 | −0.410 | −0.052 | −0.041 | 0.442 | 0.524 |
| (0.5, 0.125, 0.167) | −0.884 | −0.698 | −0.469 | −0.410 | −0.054 | −0.043 | 0.442 | 0.528 |
| (−0.3, 0.25, 0.333) | −0.971 | −0.756 | −0.272 | −0.043 | 0.111 | 0.611 | 0.715 | 0.778 |
| (−0.3, −0.25, 0.333) | −1.009 | −0.737 | −0.267 | −0.043 | 0.102 | 0.608 | 0.676 | 0.793 |
| (0.3, −0.375, 0.167) | −0.904 | −0.799 | −0.576 | −0.172 | −0.045 | 0.300 | 0.565 | 1.094 |
| (0.3, −0.375, 0.333) | −0.917 | −0.804 | −0.572 | −0.173 | −0.045 | 0.304 | 0.549 | 1.103 |
| (−0.3, 0.375, 0) | −0.890 | −0.794 | −0.596 | −0.172 | −0.046 | 0.299 | 0.581 | 1.103 |
| (−0.3, 0.25, 0.167) | −0.974 | −0.710 | −0.267 | −0.046 | 0.116 | 0.609 | 0.719 | 0.778 |
| (0.4, 0.125, 0.5) | −0.882 | −0.818 | −0.644 | −0.320 | −0.047 | 0.188 | 0.296 | 0.515 |
| (−0.3, 0.375, 0.5) | −0.915 | −0.805 | −0.588 | −0.173 | −0.047 | 0.310 | 0.550 | 1.091 |
| (0.4, 0.125, 0) | −0.859 | −0.781 | −0.605 | −0.325 | −0.048 | 0.204 | 0.299 | 0.511 |
| (−0.3, 0.375, 0.167) | −0.890 | −0.787 | −0.616 | −0.173 | −0.048 | 0.303 | 0.582 | 1.085 |
| (−0.1, −0.375, 0.167) | −0.824 | −0.583 | −0.210 | −0.153 | 0.048 | 0.510 | 0.782 | 0.949 |
| (−0.3, 0.375, 0.333) | −0.901 | −0.793 | −0.611 | −0.174 | −0.048 | 0.310 | 0.567 | 1.063 |
| (0.3, 0, 0.167) | −0.788 | −0.654 | −0.590 | −0.510 | −0.181 | −0.052 | 0.470 | 1.039 |
| (0.3, 0, 0.5) | −0.796 | −0.644 | −0.592 | −0.520 | −0.200 | −0.052 | 0.393 | 1.011 |
| (0.1, 0.375, 0) | −0.811 | −0.574 | −0.217 | −0.158 | 0.054 | 0.521 | 0.775 | 0.964 |
| (0.4, 0.125, 0.333) | −0.884 | −0.809 | −0.623 | −0.321 | −0.055 | 0.191 | 0.302 | 0.526 |
| (0.4, 0.125, 0.167) | −0.875 | −0.790 | −0.602 | −0.324 | −0.056 | 0.199 | 0.303 | 0.525 |
| (0.3, 0, 0.333) | −0.791 | −0.649 | −0.589 | −0.516 | −0.189 | −0.057 | 0.434 | 1.011 |
| (−0.1, 0.125, 0) | −0.583 | −0.455 | −0.063 | 0.443 | 0.540 | 0.642 | 0.968 | 1.039 |
| (−0.1, 0.125, 0.167) | −0.591 | −0.459 | −0.063 | 0.436 | 0.514 | 0.635 | 0.983 | 1.055 |
| (−0.1, −0.375, 0.333) | −0.842 | −0.595 | −0.206 | −0.159 | 0.067 | 0.498 | 0.759 | 0.903 |
| (−0.2, 0.125, 0) | −0.736 | −0.491 | −0.254 | −0.071 | 0.376 | 0.754 | 0.872 | 0.965 |
| (0.2, −0.125, 0.167) | −0.751 | −0.493 | −0.254 | −0.072 | 0.364 | 0.737 | 0.847 | 0.964 |
| (0.1, 0.125, 0.167) | −0.596 | −0.475 | −0.075 | 0.453 | 0.557 | 0.639 | 0.950 | 1.018 |
| (0, 0.375, 0.5) | −0.546 | −0.473 | −0.206 | 0.075 | 0.395 | 0.427 | 0.458 | 0.578 |
| (−0.2, 0.125, 0.167) | −0.759 | −0.499 | −0.255 | −0.076 | 0.365 | 0.774 | 0.860 | 0.968 |
| (0.1, 0.375, 0.167) | −0.813 | −0.579 | −0.220 | −0.170 | 0.077 | 0.521 | 0.746 | 0.926 |
| (0, −0.375, 0.333) | −0.544 | −0.466 | −0.206 | 0.077 | 0.388 | 0.426 | 0.470 | 0.629 |
| (0.2, −0.125, 0.333) | −0.795 | −0.506 | −0.255 | −0.078 | 0.341 | 0.736 | 0.821 | 0.963 |
| (−0.3, 0.125, 0.5) | −0.993 | −0.839 | −0.397 | −0.349 | 0.078 | 0.419 | 0.493 | 0.744 |
| (−0.3, 0.125, 0.333) | −0.995 | −0.830 | −0.397 | −0.347 | 0.079 | 0.435 | 0.496 | 0.761 |
| (0.2, 0.125, 0) | −0.698 | −0.529 | −0.261 | −0.080 | 0.385 | 0.800 | 0.831 | 0.923 |
| (0.2, 0.125, 0.167) | −0.700 | −0.529 | −0.261 | −0.080 | 0.397 | 0.770 | 0.858 | 0.918 |
| (0.3, −0.125, 0.333) | −0.998 | −0.788 | −0.393 | −0.349 | 0.080 | 0.424 | 0.490 | 0.744 |
| (−0.3, 0.125, 0.167) | −1.007 | −0.773 | −0.394 | −0.345 | 0.082 | 0.459 | 0.490 | 0.779 |
| (0.3, −0.125, 0.167) | −1.005 | −0.739 | −0.389 | −0.347 | 0.082 | 0.445 | 0.490 | 0.761 |
| (−0.2, 0.125, 0.333) | −0.801 | −0.511 | −0.255 | −0.082 | 0.343 | 0.773 | 0.833 | 0.967 |
| (0, 0.375, 0.333) | −0.545 | −0.481 | −0.204 | 0.082 | 0.387 | 0.429 | 0.452 | 0.578 |
| (−0.2, −0.125, 0.167) | −0.733 | −0.517 | −0.263 | −0.083 | 0.363 | 0.784 | 0.824 | 0.919 |
| (−0.2, 0.125, 0.5) | −0.824 | −0.515 | −0.254 | −0.083 | 0.332 | 0.752 | 0.818 | 0.964 |
| (−0.3, 0.125, 0) | −1.011 | −0.733 | −0.390 | −0.345 | 0.084 | 0.465 | 0.487 | 0.779 |
| (0.2, 0.125, 0.333) | −0.733 | −0.519 | −0.263 | −0.085 | 0.384 | 0.758 | 0.848 | 0.902 |
| (0, −0.375, 0.167) | −0.546 | −0.461 | −0.205 | 0.086 | 0.373 | 0.427 | 0.476 | 0.681 |
| (−0.3, −0.125, 0.167) | −1.000 | −0.747 | −0.398 | −0.347 | 0.087 | 0.418 | 0.513 | 0.745 |
| (−0.3, −0.125, 0.333) | −1.009 | −0.793 | −0.394 | −0.346 | 0.088 | 0.411 | 0.500 | 0.739 |
| (−0.2, −0.125, 0.333) | −0.774 | −0.506 | −0.265 | −0.088 | 0.352 | 0.767 | 0.822 | 0.906 |
| (0.3, 0.125, 0) | −1.008 | −0.706 | −0.409 | −0.349 | 0.089 | 0.436 | 0.523 | 0.746 |
| (0.2, 0.125, 0.5) | −0.770 | −0.508 | −0.265 | −0.089 | 0.361 | 0.768 | 0.820 | 0.897 |
| (0.1, 0.125, 0) | −0.594 | −0.473 | −0.090 | 0.448 | 0.573 | 0.643 | 0.950 | 1.046 |
| (0, 0.375, 0.167) | −0.551 | −0.474 | −0.203 | 0.091 | 0.374 | 0.428 | 0.460 | 0.625 |
| (0.1, 0.375, 0.5) | −0.846 | −0.597 | −0.209 | −0.171 | 0.091 | 0.498 | 0.733 | 0.867 |
| (0, 0.375, 0) | −0.553 | −0.462 | −0.203 | 0.093 | 0.367 | 0.428 | 0.472 | 0.676 |

For the density VASP printed:

```
       N       E                     dE             d eps       ncg     rms          rms(c)
DAV:   1    -0.889483850975E+03   -0.88948E+03   -0.10432E+01 25536   0.319E+01    0.283E+00
DAV:   2    -0.889407226534E+03    0.76624E-01   -0.18678E+00 28112   0.216E+01    0.183E+00
DAV:   3    -0.889421090940E+03   -0.13864E-01   -0.71420E-01 27664   0.146E+01    0.916E-01
DAV:   4    -0.889459131483E+03   -0.38041E-01   -0.29634E-01 28320   0.508E+00    0.551E-01
DAV:   5    -0.889464459556E+03   -0.53281E-02   -0.45249E-02 27264   0.264E+00    0.236E-01
DAV:   6    -0.889465394884E+03   -0.93533E-03   -0.15389E-02 27816   0.156E+00    0.108E-01
DAV:   7    -0.889465204993E+03    0.18989E-03   -0.37954E-03 25840   0.788E-01    0.760E-02
DAV:   8    -0.889464682121E+03    0.52287E-03   -0.10898E-03 19752   0.348E-01    0.370E-02
DAV:   9    -0.889464585622E+03    0.96499E-04   -0.11875E-04 11048   0.236E-01    0.220E-02
DAV:  10    -0.889464394010E+03    0.19161E-03   -0.65267E-05 10856   0.195E-01    0.552E-03
DAV:  11    -0.889464409554E+03   -0.15544E-04   -0.54750E-05 10512   0.148E-01    0.513E-03
DAV:  12    -0.889464416276E+03   -0.67221E-05   -0.53367E-05 10400   0.992E-02
   1 F= -.88946442E+03 E0= -.88943900E+03  d E =-.508328E-01
```

### The Fermi surface

Counting the electrons on the fine mesh at 300 K puts the Fermi level −38 meV from VASP's. The sheets are:

| Band | Share of the zone filled | States per eV and cell | Speed (10⁶ m/s) | Width (eV) |
| --- | --- | --- | --- | --- |
| 226 | 0.985 | 0.332 | 0.53 | 1.04 |
| 227 | 0.932 | 0.710 | 0.64 | 1.02 |
| 228 | 0.673 | 2.29 | 0.75 | 1.46 |
| 229 | 0.300 | 2.19 | 0.73 | 1.20 |
| 230 | 0.109 | 1.26 | 1.0 | 1.28 |

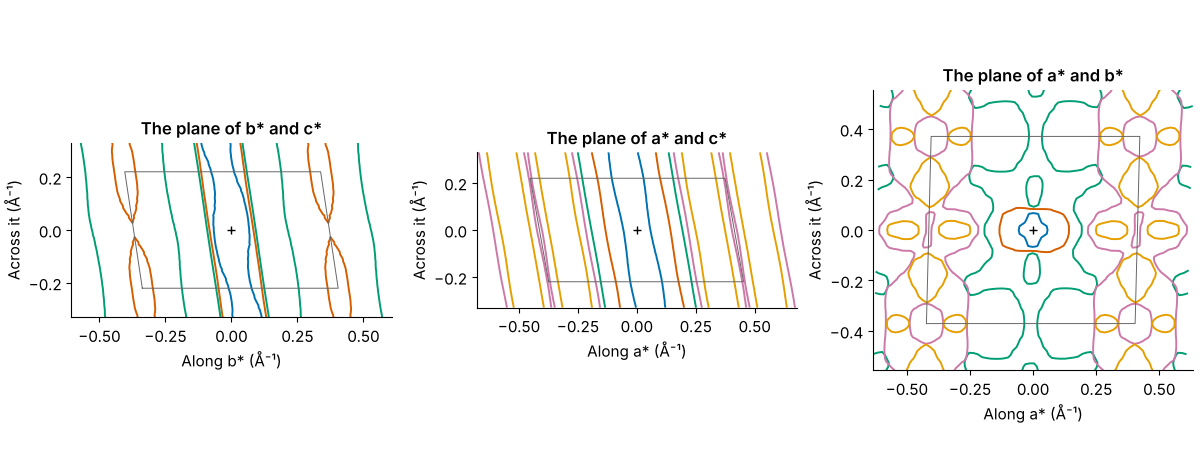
The Fermi surface of Sn5PbCO4 (F2), cut by three planes through Γ, which the cross marks. The grey outline is one cell of the reciprocal lattice, whose a*, b* and c* lie along the Cartesian directions (0.98, 0.00, −0.18), (0.00, 0.99, −0.15) and (0.00, 0.00, 1.00). Colours tell the bands apart.

### Conduction

With one time τ between collisions, σ/τ = e² ∑ vv (−∂f/∂E) over a unit volume. At 300 K, in 10¹⁹ S/(m s), it is:

```
   40.638    -0.157    -0.037
   -0.157    30.639    -0.022
   -0.037    -0.022     0.046
```

Each principal value gives a plasma energy ħ√(σ/τε₀). With one free path λ instead, σ/λ is the same sum with each term over its speed. In 10¹⁴ S/m² it is:

```
    4.315    -0.046    -0.004
   -0.046     3.619    -0.002
   -0.004    -0.002     0.009
```

5 bands cross the Fermi level, with 0.15 states per eV and atom and a root mean square speed of 0.78×10⁶ m/s. The unscreened plasma energies along the principal axes are 0.15, 3.9 and 4.5 eV. The product of the resistivity and the free path is 38×10⁻¹⁶ Ω m², the inverse of the mean σ/λ, which is for grains side by side.

| T (K) | Fermi level (meV) | States per eV and atom | σ/τ (S/(m s)) | σ/τ on the coarser mesh | S (μV/K) | S on the coarser mesh |
| --- | --- | --- | --- | --- | --- | --- |
| 300 | −38 | 0.154 | 2.38×10²⁰ | 1.02×10²⁰ | −1.1 | +4.8 |
| 600 | −39 | 0.150 | 2.33×10²⁰ | 1.00×10²⁰ | −3.1 | +6.7 |
| 900 | −38 | 0.149 | 2.30×10²⁰ | 9.91×10¹⁹ | −7.2 | +5.5 |

### Limits

The crystal conducts over twenty times worse along (0.00, 0.00, 1.00) than across it, so band transport hardly applies that way. Two bands touch within 0.1 eV of the Fermi level. The Fourier series rounds that crossing, which tends to make the density of states too high and the speeds too low. Spin–orbit coupling, which is strong on Pb, may split bands and reshape the sheets. A mesh twice as coarse, on the same density, changes the mean σ/τ by 57%, and a Fourier series smooths the places where bands cross. Spin–orbit coupling is left out. The time between collisions wasn't calculated, since that needs the coupling to phonons, so no resistivity is predicted. One time for all carriers often gives a metal's Seebeck coefficient the wrong sign.
